# Simulated properties of Au5I4Cl, polymorph F2

The nominal charges in Au5I4Cl are Au +1, I -1 and Cl -1. A structure search gave the polymorphs and their orderings their names. “The learned potential” is the interatomic potential of that search. Our DFT code, like VASP, is a plane-wave DFT code. These logs supplement a report on the compound, whose other calculations supply the inputs that aren't derived here.

F2-19, an ordering of polymorph F2, as relaxed in r²SCAN+rVV10 with no U, in fractional coordinates:
P1; a 10.981, b 11.079, c 11.683, α 95.4, β 99.9, γ 116.0
Au 0.452 0.653 0.699
Au 0.602 0.202 0.101
Au 0.347 0.948 0.102
Au 0.502 0.501 0.501
Au 0.753 0.750 0.502
Au 0.402 0.801 0.903
Au 0.651 0.048 0.904
Au 0.297 0.100 0.298
Au 0.551 0.350 0.301
Au 0.701 0.899 0.702
Au 0.950 0.148 0.698
Au 0.102 0.701 0.099
Au 0.848 0.448 0.101
Au 0.999 0.997 0.500
Au 0.253 0.253 0.498
Au 0.897 0.299 0.898
Au 0.148 0.551 0.897
Au 0.803 0.601 0.301
Au 0.048 0.851 0.298
Au 0.196 0.399 0.696
I 0.949 0.967 0.830
I 0.350 0.134 0.980
I 0.250 0.063 0.618
I 0.647 0.876 0.046
I 0.645 0.222 0.766
I 0.550 0.150 0.407
I 0.041 0.044 0.188
I 0.448 0.472 0.826
I 0.945 0.323 0.562
I 0.852 0.633 0.977
I 0.755 0.563 0.621
I 0.253 0.446 0.381
I 0.145 0.374 0.033
I 0.157 0.732 0.763
I 0.058 0.660 0.411
I 0.550 0.544 0.186
Cl 0.471 0.829 0.586
Cl 0.334 0.769 0.210
Cl 0.762 0.927 0.397
Cl 0.836 0.273 0.210
Au has 2 I/Cl at 2.39–2.65 Å.
By those neighbours, the Au polyhedra share corners with one another and form chains. All the bonds between cations and anions together form chains.

F2-64, an ordering of polymorph F2, as relaxed in r²SCAN+rVV10 with no U, in fractional coordinates:
P1; a 10.960, b 11.117, c 11.735, α 95.5, β 99.7, γ 116.2
Au 0.449 0.650 0.700
Au 0.600 0.199 0.099
Au 0.350 0.948 0.102
Au 0.501 0.499 0.499
Au 0.748 0.752 0.497
Au 0.402 0.802 0.901
Au 0.649 0.054 0.895
Au 0.297 0.100 0.299
Au 0.549 0.354 0.296
Au 0.698 0.902 0.696
Au 0.949 0.151 0.698
Au 0.101 0.698 0.102
Au 0.849 0.449 0.102
Au 0.000 0.000 0.500
Au 0.250 0.247 0.503
Au 0.899 0.301 0.899
Au 0.150 0.547 0.902
Au 0.794 0.601 0.297
Au 0.051 0.852 0.297
Au 0.200 0.399 0.701
I 0.448 0.831 0.571
I 0.355 0.759 0.220
I 0.344 0.136 0.984
I 0.246 0.065 0.633
I 0.753 0.932 0.364
I 0.660 0.872 0.017
I 0.651 0.240 0.771
I 0.549 0.173 0.422
I 0.448 0.468 0.830
I 0.851 0.264 0.227
I 0.848 0.640 0.986
I 0.753 0.577 0.632
I 0.248 0.425 0.372
I 0.147 0.357 0.023
I 0.148 0.729 0.776
I 0.044 0.668 0.420
Cl 0.933 0.978 0.806
Cl 0.064 0.028 0.188
Cl 0.965 0.322 0.589
Cl 0.560 0.529 0.186
Au has 2 I/Cl at 2.36–2.64 Å.
By those neighbours, the Au polyhedra share corners with one another and form chains. All the bonds between cations and anions together form chains.

F2-1, one ordering of polymorph F2, as relaxed in r²SCAN+rVV10 with no U, in fractional coordinates:
C2/m; a 23.016, b 5.822, c 9.298, α 90.0, β 92.6, γ 90.0
Au 8j 0.150 0.746 0.198
Au 8j 0.450 0.750 0.601
Au 4e 0.250 0.750 0.000
I 4i 0.091 0.000 0.014
I 4i 0.380 0.500 0.431
I 4i 0.016 0.500 0.778
I 4i 0.197 0.500 0.796
Cl 4i 0.204 0.500 0.363
Au has 2 I/Cl at 2.40–2.64 Å.
By those neighbours, the Au polyhedra share corners with one another and form chains. All the bonds between cations and anions together form chains.

F2-186, an ordering of polymorph F2, as relaxed in r²SCAN+rVV10 with no U, in fractional coordinates:
P1; a 10.978, b 11.089, c 11.731, α 95.4, β 99.8, γ 116.1
Au 0.447 0.649 0.697
Au 0.601 0.199 0.101
Au 0.354 0.950 0.103
Au 0.500 0.497 0.501
Au 0.748 0.751 0.497
Au 0.403 0.801 0.902
Au 0.648 0.049 0.897
Au 0.298 0.098 0.299
Au 0.550 0.348 0.301
Au 0.699 0.900 0.697
Au 0.947 0.148 0.702
Au 0.106 0.703 0.102
Au 0.853 0.452 0.098
Au 0.998 0.999 0.500
Au 0.249 0.245 0.504
Au 0.897 0.299 0.898
Au 0.150 0.551 0.902
Au 0.799 0.599 0.298
Au 0.050 0.854 0.296
Au 0.199 0.401 0.700
I 0.451 0.833 0.569
I 0.242 0.066 0.640
I 0.752 0.931 0.364
I 0.656 0.868 0.022
I 0.643 0.239 0.782
I 0.544 0.160 0.424
I 0.451 0.469 0.826
I 0.946 0.330 0.577
I 0.851 0.266 0.223
I 0.858 0.647 0.983
I 0.753 0.574 0.628
I 0.248 0.422 0.371
I 0.149 0.360 0.020
I 0.152 0.740 0.781
I 0.054 0.672 0.419
I 0.546 0.527 0.171
Cl 0.931 0.972 0.811
Cl 0.341 0.775 0.208
Cl 0.364 0.123 0.997
Cl 0.067 0.030 0.185
Au has 2 I/Cl at 2.36–2.64 Å.
By those neighbours, the Au polyhedra share corners with one another and form chains. All the bonds between cations and anions together form chains.

A calculation below may use another cell or other axes, or relax the structure again.

## Charges and bonding of Au5I4Cl in polymorph F2

Values are weighted means over 3 orderings of this polymorph, ordering F2-19 (P1) (34%), ordering F2-64 (P1) (29%) and ordering F2-1 (C2/m) (24%), which together stand for 87% of its weight at 300 K. Each one's share includes the orderings that it stands for, which have no DFT of their own.

Bader's analysis divides space at the surfaces across which the electron density has no gradient, so that each nucleus has a basin. The basins were found in the density of all electrons, rebuilt from the projector-augmented waves, with the weights of Yu and Trinkle in critic2. The smooth valence density was then added up in them, since a grid can't resolve the cusps at the nuclei.

### Ordering F2-19 (P1)

The cell has 40 atoms, and these vectors in Å, which fix the axes x, y and z and all fractional coordinates: a₁ = (11.0774, -0.0934, -0.1504); a₂ = (-4.7352, 9.9060, 0.1512); a₃ = (-0.9700, -2.8574, 11.2864). The density is that of r²SCAN+rVV10 in VASP at 600 eV, on a 2×2×2 mesh of k-points, and is tabulated on a grid of 160×160×180 points.

```
       N       E                     dE             d eps       ncg     rms          rms(c)
DAV:   1    -0.140452340572E+04   -0.14045E+04   -0.13540E+01  6592   0.186E+01    0.178E+01
DAV:   2    -0.140445296068E+04    0.70445E-01   -0.77519E-01  8992   0.519E+00    0.121E+01
DAV:   3    -0.140444860780E+04    0.43529E-02   -0.41821E-01  8216   0.258E+00    0.172E+00
DAV:   4    -0.140443361728E+04    0.14991E-01   -0.87802E-02  8640   0.197E+00    0.477E-01
DAV:   5    -0.140443427769E+04   -0.66041E-03   -0.13703E-02  7664   0.474E-01    0.300E-01
DAV:   6    -0.140443443478E+04   -0.15709E-03   -0.16036E-03  8136   0.324E-01    0.174E-01
DAV:   7    -0.140443443255E+04    0.22323E-05   -0.27672E-04  6960   0.852E-02    0.938E-02
DAV:   8    -0.140443442028E+04    0.12269E-04   -0.36792E-05  3600   0.559E-02    0.401E-02
DAV:   9    -0.140443443392E+04   -0.13640E-04   -0.22899E-04  5168   0.450E-02    0.303E-02
DAV:  10    -0.140443443504E+04   -0.11147E-05   -0.11797E-05  2592   0.249E-02
   1 F= -.14044344E+04 E0= -.14044344E+04  d E =-.172349E-22
```

This is critic2's table, with the atoms in order of atomic number. Volumes are in bohr³, each of 0.14818 Å³. The last column has the valence electrons in each basin, and the columns cp, ncp and mult, which label the sites, aren't used. Nor are Pop and Lap, the sums of the whole density and its Laplacian, which the cusps spoil.

```
* Integrated atomic properties
# Integrable properties 1 to 4
# Id   cp   ncp   Name  Z   mult     Volume            Pop             Lap          electrons
  1    1    1      Cl   17  --   2.08057040E+02  1.69150101E+01  6.44939086E+00  7.38914590E+00
  2    2    2      Cl   17  --   2.06530021E+02  1.72051334E+01 -5.44181386E+00  7.39229824E+00
  3    3    3      Cl   17  --   2.06827982E+02  1.71185001E+01  2.89145897E+00  7.38543184E+00
  4    4    4      Cl   17  --   1.99063312E+02  1.77878017E+01  1.61257813E+00  7.39758221E+00
  5    5    5      I    53  --   2.67474512E+02  5.14070967E+01 -6.59854745E+00  7.01812586E+00
  6    6    6      I    53  --   2.66891889E+02  5.11707193E+01 -8.44182991E+00  6.99890861E+00
  7    7    7      I    53  --   2.70283521E+02  5.43915091E+01  4.08076087E+00  7.01150711E+00
  8    8    8      I    53  --   2.75707475E+02  5.14622435E+01 -5.30088721E+00  7.01735324E+00
  9    9    9      I    53  --   2.70432759E+02  5.14202493E+01  1.43284090E+00  7.03610855E+00
  10   10   10     I    53  --   2.80820766E+02  5.90856459E+01 -1.11247260E+01  7.00778257E+00
  11   11   11     I    53  --   2.71991526E+02  5.13571478E+01 -1.45862621E+01  7.02938141E+00
  12   12   12     I    53  --   2.68965310E+02  5.11656307E+01 -1.68058510E+00  7.01761877E+00
  13   13   13     I    53  --   2.70654661E+02  5.13254875E+01  6.34449630E+00  7.02630392E+00
  14   14   14     I    53  --   2.65744389E+02  5.25385649E+01 -2.34592364E+00  6.99301539E+00
  15   15   15     I    53  --   2.65416718E+02  5.27409420E+01 -5.60798385E-01  7.01728794E+00
  16   16   16     I    53  --   2.69945088E+02  5.11548576E+01  1.15578002E+01  7.01713217E+00
  17   17   17     I    53  --   2.68361648E+02  5.29393797E+01  2.22545762E+01  7.02368393E+00
  18   18   18     I    53  --   2.68376245E+02  5.19040590E+01  4.79938395E+00  7.03206580E+00
  19   19   19     I    53  --   2.70600622E+02  5.13887578E+01 -1.71127482E+00  7.01629936E+00
  20   20   20     I    53  --   2.72532729E+02  5.17710897E+01  7.99661795E+00  7.03054676E+00
  21   21   21     Au   79  --   1.59003809E+02  7.40549060E+01 -4.82479880E+00  1.88388300E+01
  22   22   22     Au   79  --   1.55760636E+02  8.28440754E+01  2.99232887E-01  1.88264110E+01
  23   23   23     Au   79  --   1.56902382E+02  7.32904734E+01  3.76818352E-01  1.88352382E+01
  24   24   24     Au   79  --   1.59491220E+02  7.87358056E+01  1.71605394E+00  1.89532603E+01
  25   25   25     Au   79  --   1.58894100E+02  7.33795393E+01 -1.54205387E+00  1.88334252E+01
  26   26   26     Au   79  --   1.60263742E+02  7.58487256E+01  2.95290197E+00  1.89501801E+01
  27   27   27     Au   79  --   1.61799836E+02  7.75629746E+01  8.56955625E+00  1.89611063E+01
  28   28   28     Au   79  --   1.59825313E+02  7.34772320E+01 -3.58902400E+00  1.89523055E+01
  29   29   29     Au   79  --   1.61406111E+02  8.62097428E+01 -3.81447397E+00  1.89606225E+01
  30   30   30     Au   79  --   1.58164175E+02  7.57720526E+01 -6.55901062E+00  1.88244241E+01
  31   31   31     Au   79  --   1.61302187E+02  7.80222322E+01 -9.60013361E-01  1.89611857E+01
  32   32   32     Au   79  --   1.56577751E+02  8.33879929E+01 -8.30604334E+00  1.88296477E+01
  33   33   33     Au   79  --   1.57640783E+02  7.72233614E+01 -8.70028376E+00  1.88380499E+01
  34   34   34     Au   79  --   1.57027598E+02  7.75832576E+01 -4.47731684E+00  1.88307809E+01
  35   35   35     Au   79  --   1.60472311E+02  7.35988650E+01  6.26831119E+00  1.89631171E+01
  36   36   36     Au   79  --   1.60694415E+02  7.39295671E+01  3.58375646E+00  1.89526679E+01
  37   37   37     Au   79  --   1.62155626E+02  7.34797077E+01  2.70495678E+00  1.89660948E+01
  38   38   38     Au   79  --   1.60000388E+02  7.77893822E+01  4.03511076E+00  1.89525154E+01
  39   39   39     Au   79  --   1.61177267E+02  7.52401377E+01  3.49232674E+00  1.89617166E+01
  40   40   40     Au   79  --   1.59669215E+02  7.38762206E+01 -2.85326258E+00  1.89508440E+01
------------------------------------------------------------------------------------------------
  Sum                            8.33290708E+03  2.44155608E+03 -3.78177489E-11  5.20000003E+02
```

critic2 took 22.8 s, reading the grids included, with 16 threads (AMD EPYC).

The basins hold 520.000 of the cell's 520 valence electrons, and fill 1234.81 of its 1234.81 Å³. An atom's charge is the valence count that the calculation gives it, less the electrons N in its basin. Its radius is that of a sphere of the basin's volume.

| Site | Atoms | Fractional position | Valence | N | Charge (e) | Volume (Å³) | Radius (Å) |
| --- | --- | --- | --- | --- | --- | --- | --- |
| Au1 | 1 | 0.347 0.548 0.301 | 19 | 18.839 | +0.161 | 23.56 | 1.78 |
| Au2 | 1 | 0.798 0.398 0.899 | 19 | 18.826 | +0.174 | 23.08 | 1.77 |
| Au3 | 1 | 0.052 0.653 0.898 | 19 | 18.835 | +0.165 | 23.25 | 1.77 |
| Au4 | 1 | 0.499 0.498 0.499 | 19 | 18.953 | +0.047 | 23.63 | 1.78 |
| Au5 | 1 | 0.250 0.247 0.498 | 19 | 18.833 | +0.167 | 23.55 | 1.78 |
| Au6 | 1 | 0.199 0.598 0.097 | 19 | 18.950 | +0.050 | 23.75 | 1.78 |
| Au7 | 1 | 0.952 0.349 0.096 | 19 | 18.961 | +0.039 | 23.98 | 1.79 |
| Au8 | 1 | 0.900 0.703 0.702 | 19 | 18.952 | +0.048 | 23.68 | 1.78 |
| Au9 | 1 | 0.650 0.449 0.699 | 19 | 18.961 | +0.039 | 23.92 | 1.79 |
| Au10 | 1 | 0.101 0.299 0.298 | 19 | 18.824 | +0.176 | 23.44 | 1.78 |
| Au11 | 1 | 0.852 0.050 0.302 | 19 | 18.961 | +0.039 | 23.90 | 1.79 |
| Au12 | 1 | 0.299 0.898 0.901 | 19 | 18.830 | +0.170 | 23.20 | 1.77 |
| Au13 | 1 | 0.552 0.152 0.899 | 19 | 18.838 | +0.162 | 23.36 | 1.77 |
| Au14 | 1 | 0.003 0.001 0.500 | 19 | 18.831 | +0.169 | 23.27 | 1.77 |
| Au15 | 1 | 0.747 0.747 0.502 | 19 | 18.963 | +0.037 | 23.78 | 1.78 |
| Au16 | 1 | 0.701 0.103 0.102 | 19 | 18.953 | +0.047 | 23.81 | 1.78 |
| Au17 | 1 | 0.449 0.852 0.103 | 19 | 18.966 | +0.034 | 24.03 | 1.79 |
| Au18 | 1 | 0.399 0.197 0.699 | 19 | 18.953 | +0.047 | 23.71 | 1.78 |
| Au19 | 1 | 0.149 0.952 0.702 | 19 | 18.962 | +0.038 | 23.88 | 1.79 |
| Au20 | 1 | 0.601 0.804 0.304 | 19 | 18.951 | +0.049 | 23.66 | 1.78 |
| I1 | 1 | 0.033 0.051 0.170 | 7 | 7.018 | -0.018 | 39.64 | 2.12 |
| I2 | 1 | 0.866 0.650 0.020 | 7 | 6.999 | +0.001 | 39.55 | 2.11 |
| I3 | 1 | 0.937 0.750 0.382 | 7 | 7.011 | -0.011 | 40.05 | 2.12 |
| I4 | 1 | 0.124 0.353 0.954 | 7 | 7.017 | -0.017 | 40.86 | 2.14 |
| I5 | 1 | 0.778 0.355 0.234 | 7 | 7.036 | -0.036 | 40.07 | 2.12 |
| I6 | 1 | 0.850 0.450 0.593 | 7 | 7.008 | -0.008 | 41.61 | 2.15 |
| I7 | 1 | 0.956 0.959 0.812 | 7 | 7.029 | -0.029 | 40.31 | 2.13 |
| I8 | 1 | 0.528 0.552 0.174 | 7 | 7.018 | -0.018 | 39.86 | 2.12 |
| I9 | 1 | 0.677 0.055 0.438 | 7 | 7.026 | -0.026 | 40.11 | 2.12 |
| I10 | 1 | 0.367 0.148 0.023 | 7 | 6.993 | +0.007 | 39.38 | 2.11 |
| I11 | 1 | 0.437 0.245 0.379 | 7 | 7.017 | -0.017 | 39.33 | 2.11 |
| I12 | 1 | 0.554 0.747 0.619 | 7 | 7.017 | -0.017 | 40.00 | 2.12 |
| I13 | 1 | 0.626 0.855 0.967 | 7 | 7.024 | -0.024 | 39.77 | 2.12 |
| I14 | 1 | 0.268 0.843 0.237 | 7 | 7.032 | -0.032 | 39.77 | 2.12 |
| I15 | 1 | 0.340 0.942 0.589 | 7 | 7.016 | -0.016 | 40.10 | 2.12 |
| I16 | 1 | 0.456 0.450 0.814 | 7 | 7.030 | -0.030 | 40.39 | 2.13 |
| Cl1 | 1 | 0.171 0.529 0.414 | 7 | 7.389 | -0.389 | 30.83 | 1.95 |
| Cl2 | 1 | 0.231 0.666 0.790 | 7 | 7.392 | -0.392 | 30.60 | 1.94 |
| Cl3 | 1 | 0.073 0.238 0.603 | 7 | 7.385 | -0.385 | 30.65 | 1.94 |
| Cl4 | 1 | 0.727 0.164 0.790 | 7 | 7.398 | -0.398 | 29.50 | 1.92 |

For an error bar the charges were found again in r²SCAN with lighter settings: 500 eV, a 1×1×1 mesh, a grid of 144×144×144 points and no rVV10.

```
* Integrated atomic properties
# Integrable properties 1 to 4
# Id   cp   ncp   Name  Z   mult     Volume            Pop             Lap          electrons
  1    1    1      Cl   17  --   2.08333609E+02  1.67461661E+01  1.07803319E+01  7.39276498E+00
  2    2    2      Cl   17  --   2.06652146E+02  1.74235049E+01  2.63922127E+00  7.39491921E+00
  3    3    3      Cl   17  --   2.06743698E+02  1.71050767E+01  3.20319425E-02  7.38887262E+00
  4    4    4      Cl   17  --   1.98993032E+02  1.70798826E+01 -1.70260482E+00  7.39951520E+00
  5    5    5      I    53  --   2.67425345E+02  5.00468490E+01  1.80757828E+01  7.02144998E+00
  6    6    6      I    53  --   2.66743971E+02  5.21424532E+01  3.11365746E+00  6.99996857E+00
  7    7    7      I    53  --   2.70122517E+02  1.77535102E+02 -1.92720251E+01  7.01419280E+00
  8    8    8      I    53  --   2.75965884E+02  5.11048539E+01 -2.04684582E-01  7.02336250E+00
  9    9    9      I    53  --   2.70491780E+02  5.20146851E+01  1.37437870E+00  7.04143246E+00
  10   10   10     I    53  --   2.80653343E+02  5.00895673E+01  1.74713649E+01  7.01464150E+00
  11   11   11     I    53  --   2.71925766E+02  5.21878900E+01  3.28332215E+00  7.03519715E+00
  12   12   12     I    53  --   2.68921996E+02  5.20649840E+01  1.11954105E+01  7.02065361E+00
  13   13   13     I    53  --   2.70863449E+02  5.20915129E+01  1.29102645E+00  7.03214212E+00
  14   14   14     I    53  --   2.65586642E+02  5.07016234E+01  1.19438846E+01  6.99351802E+00
  15   15   15     I    53  --   2.65304252E+02  5.03649357E+01 -1.12405117E+01  7.01977400E+00
  16   16   16     I    53  --   2.69799788E+02  5.23730374E+01  3.05634568E+00  7.02334956E+00
  17   17   17     I    53  --   2.68495468E+02  5.99486377E+01 -1.58225454E+01  7.03076987E+00
  18   18   18     I    53  --   2.68448519E+02  5.16456148E+01  1.35369737E+00  7.03732772E+00
  19   19   19     I    53  --   2.70446988E+02  5.17722759E+01 -2.41871768E+00  7.02258527E+00
  20   20   20     I    53  --   2.72408352E+02  5.13996634E+01 -2.29076298E+00  7.03482060E+00
  21   21   21     Au   79  --   1.58815488E+02  7.78274606E+01  1.15803354E+01  1.88330929E+01
  22   22   22     Au   79  --   1.55925894E+02  7.22577799E+01  7.86561524E-01  1.88233890E+01
  23   23   23     Au   79  --   1.56755983E+02  7.31008172E+01  2.73063285E+00  1.88301666E+01
  24   24   24     Au   79  --   1.59670887E+02  8.25058549E+01  1.66316131E+00  1.89503316E+01
  25   25   25     Au   79  --   1.58699025E+02  7.33113919E+01 -2.00959478E+00  1.88278508E+01
  26   26   26     Au   79  --   1.60483747E+02  7.69316857E+01  2.95859053E-01  1.89471002E+01
  27   27   27     Au   79  --   1.61576102E+02  7.87909261E+01  1.65128773E+00  1.89560989E+01
  28   28   28     Au   79  --   1.60114772E+02  7.46773856E+01 -2.39027991E+01  1.89506560E+01
  29   29   29     Au   79  --   1.61350673E+02  7.55139563E+01  5.04973857E+00  1.89554351E+01
  30   30   30     Au   79  --   1.58435826E+02  7.54485703E+01  4.80988789E-01  1.88207688E+01
  31   31   31     Au   79  --   1.61125145E+02  7.19795861E+01 -2.12324072E+01  1.89569273E+01
  32   32   32     Au   79  --   1.56720235E+02  7.32855796E+01  7.08763395E-01  1.88253494E+01
  33   33   33     Au   79  --   1.57465359E+02  7.17220276E+01  3.31937467E+00  1.88327866E+01
  34   34   34     Au   79  --   1.57159968E+02  8.00865994E+01  1.84370509E+01  1.88261096E+01
  35   35   35     Au   79  --   1.60304384E+02  7.27974153E+01 -6.76797870E+00  1.89574822E+01
  36   36   36     Au   79  --   1.60891800E+02  8.26363161E+01 -1.42555786E+01  1.89493199E+01
  37   37   37     Au   79  --   1.61923744E+02  8.26117480E+01 -1.49710743E+01  1.89609978E+01
  38   38   38     Au   79  --   1.60219894E+02  7.22089242E+01 -7.17177562E-01  1.89493857E+01
  39   39   39     Au   79  --   1.61068779E+02  7.65917327E+01 -1.51699825E+00  1.89561977E+01
  40   40   40     Au   79  --   1.59872828E+02  7.68158431E+01  6.01125094E+00  1.89492987E+01
------------------------------------------------------------------------------------------------
  Sum                            8.33290708E+03  2.54693992E+03 -8.57713900E-12  5.20000003E+02
```

critic2 took 9.3 s, reading the grids included, with 16 threads (AMD EPYC).

Then they were found with those settings in the hybrid HSE06.

```
       N       E                     dE             d eps       ncg     rms          rms(c)
DAV:   1    -0.696257366934E+02   -0.69626E+02   -0.83501E+00   976   0.227E+01    0.185E+01
DAV:   2    -0.697703290121E+02   -0.14459E+00   -0.79666E-01  1008   0.276E+00    0.151E+01
DAV:   3    -0.697742748564E+02   -0.39458E-02   -0.66922E-02  1120   0.105E+00    0.111E+01
DAV:   4    -0.697731192351E+02    0.11556E-02   -0.56463E-03   592   0.478E-01    0.794E+00
DAV:   5    -0.697743261956E+02   -0.12070E-02   -0.13588E-02   640   0.347E-01    0.615E+00
DAV:   6    -0.697756551908E+02   -0.13290E-02   -0.21364E-03   416   0.253E-01    0.469E+00
DAV:   7    -0.697764365472E+02   -0.78136E-03   -0.11867E-03   352   0.235E-01    0.363E+00
DAV:   8    -0.697769554587E+02   -0.51891E-03   -0.10060E-03   352   0.235E-01    0.270E+00
DAV:   9    -0.697772972382E+02   -0.34178E-03   -0.83566E-04   352   0.217E-01    0.216E+00
DAV:  10    -0.697775357119E+02   -0.23847E-03   -0.69267E-04   352   0.188E-01    0.157E+00
DAV:  11    -0.697776921249E+02   -0.15641E-03   -0.52358E-04   352   0.184E-01    0.128E+00
DAV:  12    -0.697778016316E+02   -0.10951E-03   -0.41014E-04   352   0.140E-01    0.946E-01
DAV:  13    -0.697778733634E+02   -0.71732E-04   -0.29216E-04   352   0.142E-01    0.767E-01
DAV:  14    -0.697779228520E+02   -0.49489E-04   -0.21784E-04   352   0.101E-01
   1 F= -.69777923E+02 E0= -.69777923E+02  d E =-.447161E-20
```

```
* Integrated atomic properties
# Integrable properties 1 to 4
# Id   cp   ncp   Name  Z   mult     Volume            Pop             Lap          electrons
  1    1    1      Cl   17  --   2.08832902E+02  1.67509190E+01  1.89282231E+01  7.39792357E+00
  2    2    2      Cl   17  --   2.07100829E+02  1.74278447E+01  1.73885642E+00  7.39950406E+00
  3    3    3      Cl   17  --   2.07327197E+02  1.71101553E+01 -5.47305743E-01  7.39431541E+00
  4    4    4      Cl   17  --   1.99461068E+02  1.70842763E+01 -1.95520527E+00  7.40413557E+00
  5    5    5      I    53  --   2.67874984E+02  5.00566372E+01  1.43806307E+01  7.03127323E+00
  6    6    6      I    53  --   2.67236424E+02  5.21538382E+01  4.51398036E+00  7.01127007E+00
  7    7    7      I    53  --   2.70536263E+02  1.77545376E+02 -2.80107173E+01  7.02468032E+00
  8    8    8      I    53  --   2.76311824E+02  5.11137328E+01  5.97891999E-01  7.03232934E+00
  9    9    9      I    53  --   2.70889059E+02  5.20232226E+01  4.98186152E-01  7.04998116E+00
  10   10   10     I    53  --   2.80999614E+02  5.00981046E+01  1.53893381E+01  7.02327302E+00
  11   11   11     I    53  --   2.72275923E+02  5.21961570E+01  3.55689554E+00  7.04352951E+00
  12   12   12     I    53  --   2.69391472E+02  5.20750436E+01  9.30270042E+00  7.03086371E+00
  13   13   13     I    53  --   2.71174920E+02  5.20996837E+01  7.28048118E-01  7.04040259E+00
  14   14   14     I    53  --   2.66117244E+02  5.07133432E+01  1.06697840E+01  7.00524324E+00
  15   15   15     I    53  --   2.65758009E+02  5.03746661E+01 -1.05361825E+01  7.02956851E+00
  16   16   16     I    53  --   2.70159101E+02  5.23811931E+01  3.39330883E+00  7.03156965E+00
  17   17   17     I    53  --   2.68930850E+02  5.99575852E+01 -1.52032971E+01  7.03981566E+00
  18   18   18     I    53  --   2.68896507E+02  5.16546541E+01  2.48868953E-01  7.04644357E+00
  19   19   19     I    53  --   2.70863314E+02  5.17809266E+01 -3.28693798E+00  7.03137295E+00
  20   20   20     I    53  --   2.72756794E+02  5.14081812E+01 -2.09780525E+00  7.04341990E+00
  21   21   21     Au   79  --   1.58350216E+02  7.78194118E+01  1.14386340E+01  1.88251284E+01
  22   22   22     Au   79  --   1.55440577E+02  7.22495601E+01  6.05048422E-01  1.88148893E+01
  23   23   23     Au   79  --   1.56299455E+02  7.30933433E+01  2.46448956E+00  1.88223528E+01
  24   24   24     Au   79  --   1.59281645E+02  8.24973635E+01  1.93320756E+00  1.89420462E+01
  25   25   25     Au   79  --   1.58211373E+02  7.33039329E+01 -2.11582433E+00  1.88202065E+01
  26   26   26     Au   79  --   1.60057318E+02  7.69225730E+01 -1.54851165E-01  1.89379539E+01
  27   27   27     Au   79  --   1.61200431E+02  7.87822051E+01  1.62049206E+00  1.89475031E+01
  28   28   28     Au   79  --   1.59702093E+02  7.46685445E+01 -1.74742283E+01  1.89416380E+01
  29   29   29     Au   79  --   1.60960967E+02  7.55052875E+01  4.91805674E+00  1.89467278E+01
  30   30   30     Au   79  --   1.57935843E+02  7.54405684E+01  9.55121953E-01  1.88126183E+01
  31   31   31     Au   79  --   1.60746991E+02  7.19714087E+01 -2.09354797E+01  1.89484292E+01
  32   32   32     Au   79  --   1.56262846E+02  7.32779293E+01 -3.89714992E-01  1.88174470E+01
  33   33   33     Au   79  --   1.57013238E+02  7.17144726E+01  3.20268783E+00  1.88248149E+01
  34   34   34     Au   79  --   1.56665730E+02  8.00782469E+01  1.83127443E+01  1.88178246E+01
  35   35   35     Au   79  --   1.59909211E+02  7.27890364E+01 -7.06342071E+00  1.89488396E+01
  36   36   36     Au   79  --   1.60459290E+02  8.26264914E+01 -1.15613251E+01  1.89398944E+01
  37   37   37     Au   79  --   1.61534008E+02  8.26026180E+01 -1.27247282E+01  1.89521702E+01
  38   38   38     Au   79  --   1.59849739E+02  7.22005912E+01 -4.48424553E-01  1.89408633E+01
  39   39   39     Au   79  --   1.60689352E+02  7.65836240E+01 -6.08359257E-01  1.89480115E+01
  40   40   40     Au   79  --   1.59442459E+02  7.68062714E+01  5.71661231E+00  1.89397285E+01
------------------------------------------------------------------------------------------------
  Sum                            8.33290708E+03  2.54693902E+03  1.45421453E-11  5.20000003E+02
```

The error bar is the root of the sum of the squares of the two changes in each element's mean. It covers the settings and the choice between these two functionals, and not the choice of how to divide space.

| Element | First run (e) | Lighter settings (e) | HSE06 (e) | ± |
| --- | --- | --- | --- | --- |
| Au | +0.093 | +0.097 | +0.106 | 0.009 |
| I | -0.018 | -0.023 | -0.032 | 0.010 |
| Cl | -0.391 | -0.394 | -0.399 | 0.006 |

Hirshfeld's rule divides space otherwise. It shares the density at each point among the atoms in proportion to their free, neutral densities, and usually gives smaller charges. Here it was applied to the smooth valence density of the first run.

```
* Integrated atomic properties
# Integrable properties 1 to 4
# Id   cp   ncp   Name  Z   mult     Volume            Pop             Lap          electrons
  1    1    1      Cl   17  --   1.87936623E+02  1.66744169E+01 -1.90350773E-01  7.14895405E+00
  2    2    2      Cl   17  --   1.87125204E+02  1.69639737E+01 -2.01327988E-01  7.15149185E+00
  3    3    3      Cl   17  --   1.87542545E+02  1.68783335E+01 -1.91300403E-01  7.14565444E+00
  4    4    4      Cl   17  --   1.79662704E+02  1.75427851E+01 -2.22545646E-01  7.15289803E+00
  5    5    5      I    53  --   2.65973278E+02  5.14230249E+01  5.55810052E-01  7.05295066E+00
  6    6    6      I    53  --   2.65984311E+02  5.11967894E+01  5.80947925E-01  7.04455276E+00
  7    7    7      I    53  --   2.69317393E+02  5.44100914E+01  5.74754410E-01  7.04910913E+00
  8    8    8      I    53  --   2.75342668E+02  5.14761422E+01  5.68966632E-01  7.04948298E+00
  9    9    9      I    53  --   2.68295970E+02  5.14260171E+01  5.31603406E-01  7.06005226E+00
  10   10   10     I    53  --   2.82203202E+02  5.91008465E+01  5.96304501E-01  7.04126431E+00
  11   11   11     I    53  --   2.70701574E+02  5.13649768E+01  5.47028635E-01  7.05538802E+00
  12   12   12     I    53  --   2.67401084E+02  5.11810760E+01  5.55110079E-01  7.05198617E+00
  13   13   13     I    53  --   2.69698937E+02  5.13362568E+01  5.47480051E-01  7.05516773E+00
  14   14   14     I    53  --   2.65307210E+02  5.25678551E+01  5.92336151E-01  7.04209651E+00
  15   15   15     I    53  --   2.64024743E+02  5.27579641E+01  5.58449618E-01  7.05332242E+00
  16   16   16     I    53  --   2.70491296E+02  5.11683957E+01  5.64879980E-01  7.04897430E+00
  17   17   17     I    53  --   2.66780327E+02  5.29501869E+01  5.57330158E-01  7.05296651E+00
  18   18   18     I    53  --   2.66432860E+02  5.19115363E+01  5.41209590E-01  7.05788262E+00
  19   19   19     I    53  --   2.70373493E+02  5.14016998E+01  5.68709365E-01  7.04768400E+00
  20   20   20     I    53  --   2.71153419E+02  5.17784740E+01  5.45030271E-01  7.05612522E+00
  21   21   21     Au   79  --   1.65374826E+02  7.41452504E+01 -2.67247313E-01  1.89186483E+01
  22   22   22     Au   79  --   1.64006298E+02  8.29464768E+01 -2.51241369E-01  1.89184026E+01
  23   23   23     Au   79  --   1.63918449E+02  7.33834477E+01 -2.62989701E-01  1.89176755E+01
  24   24   24     Au   79  --   1.63333299E+02  7.87363726E+01 -5.13157644E-01  1.89355339E+01
  25   25   25     Au   79  --   1.66506970E+02  7.34734959E+01 -2.53770267E-01  1.89171101E+01
  26   26   26     Au   79  --   1.64172554E+02  7.58522684E+01 -4.99902766E-01  1.89357815E+01
  27   27   27     Au   79  --   1.63696149E+02  7.75542513E+01 -4.95062574E-01  1.89345374E+01
  28   28   28     Au   79  --   1.63424601E+02  7.34793291E+01 -5.05944867E-01  1.89367727E+01
  29   29   29     Au   79  --   1.63406061E+02  8.62038396E+01 -5.08122669E-01  1.89368888E+01
  30   30   30     Au   79  --   1.66621076E+02  7.58748282E+01 -2.49222828E-01  1.89170082E+01
  31   31   31     Au   79  --   1.63188664E+02  7.80140059E+01 -5.05581658E-01  1.89348678E+01
  32   32   32     Au   79  --   1.64178072E+02  8.34892339E+01 -2.63049690E-01  1.89204010E+01
  33   33   33     Au   79  --   1.63999163E+02  7.73160472E+01 -2.66346225E-01  1.89201898E+01
  34   34   34     Au   79  --   1.64969138E+02  7.76823201E+01 -2.63633904E-01  1.89194101E+01
  35   35   35     Au   79  --   1.62497486E+02  7.35909636E+01 -5.22829788E-01  1.89370782E+01
  36   36   36     Au   79  --   1.64086737E+02  7.39317070E+01 -5.12198464E-01  1.89367846E+01
  37   37   37     Au   79  --   1.63693160E+02  7.34683944E+01 -5.18214554E-01  1.89366120E+01
  38   38   38     Au   79  --   1.63402465E+02  7.77907684E+01 -5.02924282E-01  1.89358960E+01
  39   39   39     Au   79  --   1.63657473E+02  7.52309972E+01 -5.09533206E-01  1.89343247E+01
  40   40   40     Au   79  --   1.63025596E+02  7.38812375E+01 -5.09452243E-01  1.89380756E+01
------------------------------------------------------------------------------------------------
  Sum                            8.33290708E+03  2.44155608E+03 -3.71677689E-10  5.20000003E+02
```

critic2 took 24.3 s, reading the grids included, with 16 threads (AMD EPYC).

| Element | Valence | Mean N | Hirshfeld charge (e) | Bader charge (e) |
| --- | --- | --- | --- | --- |
| Au | 19 | 18.929 | +0.071 | +0.093 |
| I | 7 | 7.051 | -0.051 | -0.018 |
| Cl | 7 | 7.150 | -0.150 | -0.391 |

The nominal charges are oxidation states that were assumed with the composition, and not calculated, so they need not be this structure's. Against them the mean Bader charges are Au +0.09 for +1 (9%), I -0.02 for -1 (2%) and Cl -0.39 for -1 (39%).

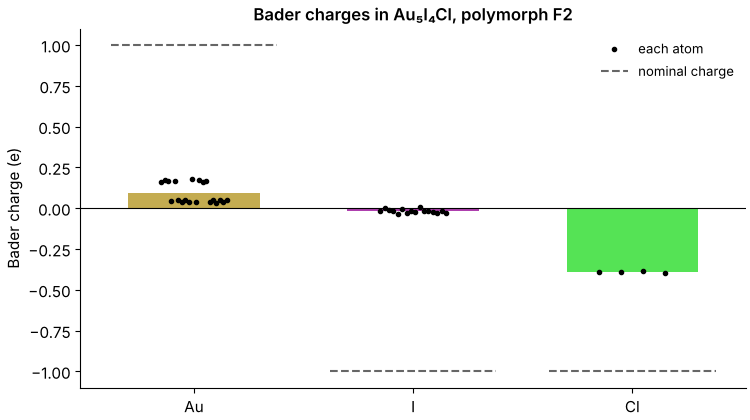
Ordering F2-19 (P1). The Bader charge of each atom (dots) and each element's mean (bars), with the assumed nominal charges (dashed).

Neighbours are pairs with no third atom in the sphere that they span, and within 1.2 times either atom's nearest distance, with each distance scaled by the two covalent radii. A contact with under a fifth of the density of the densest one between the same elements is left out, as is one whose line dips twice. Along each pair's straight line the density of all electrons was interpolated, and its least value found. That lies close to the bond critical point of an unbent bond. It is low where closed shells touch, and higher where electrons are shared. Its place divides the distance into two radii.

| Pair | Distance (Å) | In the cell | Least density (e/Å³) | First radius (Å) | Second radius (Å) |
| --- | --- | --- | --- | --- | --- |
| Au5–Cl3 | 2.389 | 1 | 0.579 | 1.19 | 1.19 |
| Au10–Cl1 | 2.394 | 1 | 0.573 | 1.20 | 1.20 |
| Au13–Cl4 | 2.396 | 1 | 0.571 | 1.20 | 1.20 |
| Au12–Cl2 | 2.397 | 1 | 0.569 | 1.20 | 1.20 |
| Au1–Cl1 | 2.404 | 1 | 0.561 | 1.20 | 1.20 |
| Au3–Cl2 | 2.407 | 1 | 0.558 | 1.20 | 1.20 |
| Au2–Cl4 | 2.409 | 1 | 0.555 | 1.20 | 1.20 |
| Au14–Cl3 | 2.409 | 1 | 0.556 | 1.20 | 1.20 |
| Au1–I8 | 2.602 | 1 | 0.543 | 1.27 | 1.33 |
| Au13–I10 | 2.603 | 1 | 0.542 | 1.28 | 1.33 |
| Au5–I11 | 2.605 | 1 | 0.540 | 1.28 | 1.33 |
| Au12–I10 | 2.605 | 1 | 0.540 | 1.28 | 1.33 |
| Au3–I2 | 2.606 | 1 | 0.539 | 1.28 | 1.33 |
| Au10–I1 | 2.606 | 1 | 0.539 | 1.28 | 1.33 |
| Au14–I3 | 2.608 | 1 | 0.538 | 1.28 | 1.33 |
| Au2–I2 | 2.611 | 1 | 0.534 | 1.28 | 1.33 |
| Au4–I12 | 2.627 | 1 | 0.516 | 1.29 | 1.34 |
| Au19–I7 | 2.627 | 1 | 0.515 | 1.29 | 1.34 |
| Au11–I9 | 2.630 | 1 | 0.513 | 1.29 | 1.34 |
| Au15–I3 | 2.630 | 1 | 0.512 | 1.29 | 1.34 |
| Au17–I13 | 2.630 | 1 | 0.513 | 1.29 | 1.34 |
| Au19–I15 | 2.630 | 1 | 0.513 | 1.29 | 1.34 |
| Au4–I11 | 2.631 | 1 | 0.511 | 1.29 | 1.34 |
| Au18–I16 | 2.631 | 1 | 0.511 | 1.29 | 1.34 |
| Au6–I14 | 2.632 | 1 | 0.511 | 1.29 | 1.34 |
| Au16–I13 | 2.632 | 1 | 0.511 | 1.29 | 1.34 |
| Au17–I14 | 2.633 | 1 | 0.510 | 1.29 | 1.34 |
| Au7–I5 | 2.634 | 1 | 0.509 | 1.29 | 1.34 |
| Au11–I1 | 2.635 | 1 | 0.507 | 1.29 | 1.34 |
| Au6–I4 | 2.636 | 1 | 0.508 | 1.29 | 1.34 |
| Au18–I15 | 2.636 | 1 | 0.508 | 1.29 | 1.34 |
| Au7–I4 | 2.637 | 1 | 0.508 | 1.29 | 1.34 |
| Au9–I6 | 2.637 | 1 | 0.508 | 1.29 | 1.34 |
| Au16–I5 | 2.637 | 1 | 0.507 | 1.29 | 1.34 |
| Au8–I6 | 2.641 | 1 | 0.504 | 1.29 | 1.35 |
| Au20–I8 | 2.641 | 1 | 0.502 | 1.29 | 1.35 |
| Au9–I16 | 2.642 | 1 | 0.503 | 1.29 | 1.35 |
| Au15–I12 | 2.642 | 1 | 0.503 | 1.29 | 1.35 |
| Au20–I9 | 2.645 | 1 | 0.500 | 1.30 | 1.35 |
| Au8–I7 | 2.647 | 1 | 0.498 | 1.30 | 1.35 |
| Au12–Au3 | 2.868 | 1 | 0.274 | 1.43 | 1.43 |
| Au13–Au2 | 2.876 | 1 | 0.270 | 1.44 | 1.44 |
| Au1–Au10 | 2.882 | 1 | 0.267 | 1.44 | 1.44 |
| Au14–Au5 | 2.888 | 1 | 0.265 | 1.44 | 1.44 |
| Au15–Au4 | 2.897 | 1 | 0.272 | 1.45 | 1.45 |
| Au6–Au7 | 2.898 | 1 | 0.271 | 1.45 | 1.45 |
| Au18–Au19 | 2.906 | 1 | 0.268 | 1.45 | 1.45 |
| Au11–Au20 | 2.907 | 1 | 0.267 | 1.45 | 1.45 |
| Au19–Au8 | 2.912 | 1 | 0.265 | 1.46 | 1.46 |
| Au4–Au5 | 2.915 | 1 | 0.265 | 1.46 | 1.46 |
| Au16–Au7 | 2.919 | 1 | 0.262 | 1.46 | 1.46 |
| Au10–Au11 | 2.920 | 1 | 0.262 | 1.46 | 1.46 |
| Au17–Au6 | 2.925 | 1 | 0.259 | 1.46 | 1.46 |
| Au18–Au9 | 2.931 | 1 | 0.256 | 1.47 | 1.47 |
| Au8–Au9 | 2.936 | 1 | 0.254 | 1.47 | 1.47 |
| Au16–Au17 | 2.943 | 1 | 0.251 | 1.47 | 1.47 |
| Au12–Au13 | 2.964 | 1 | 0.243 | 1.48 | 1.48 |
| Au1–Au20 | 2.975 | 1 | 0.238 | 1.49 | 1.49 |
| Au2–Au3 | 2.975 | 1 | 0.238 | 1.49 | 1.49 |
| Au3–Au8 | 2.982 | 1 | 0.227 | 1.49 | 1.49 |
| Au14–Au15 | 2.985 | 1 | 0.234 | 1.49 | 1.49 |
| Au11–Au14 | 2.989 | 1 | 0.224 | 1.49 | 1.49 |
| Au15–Au8 | 2.989 | 1 | 0.225 | 1.49 | 1.49 |
| Au2–Au7 | 2.990 | 1 | 0.224 | 1.50 | 1.50 |
| Au2–Au9 | 2.995 | 1 | 0.222 | 1.50 | 1.50 |
| Au14–Au19 | 2.998 | 1 | 0.221 | 1.50 | 1.50 |
| Au13–Au18 | 3.002 | 1 | 0.219 | 1.50 | 1.50 |
| Au18–Au5 | 3.003 | 1 | 0.218 | 1.50 | 1.50 |
| Au1–Au4 | 3.005 | 1 | 0.218 | 1.50 | 1.50 |
| Au3–Au6 | 3.006 | 1 | 0.217 | 1.50 | 1.50 |
| Au12–Au17 | 3.007 | 1 | 0.217 | 1.50 | 1.50 |
| Au17–Au20 | 3.010 | 1 | 0.215 | 1.50 | 1.50 |
| Au15–Au20 | 3.011 | 1 | 0.215 | 1.51 | 1.51 |
| Au4–Au9 | 3.012 | 1 | 0.215 | 1.51 | 1.51 |
| Au10–Au5 | 3.012 | 1 | 0.214 | 1.51 | 1.51 |
| Au12–Au19 | 3.014 | 1 | 0.214 | 1.51 | 1.51 |
| Au13–Au16 | 3.015 | 1 | 0.214 | 1.51 | 1.51 |
| Au10–Au7 | 3.021 | 1 | 0.211 | 1.51 | 1.51 |
| Au1–Au6 | 3.027 | 1 | 0.208 | 1.51 | 1.51 |
| Au11–Au16 | 3.029 | 1 | 0.208 | 1.51 | 1.51 |

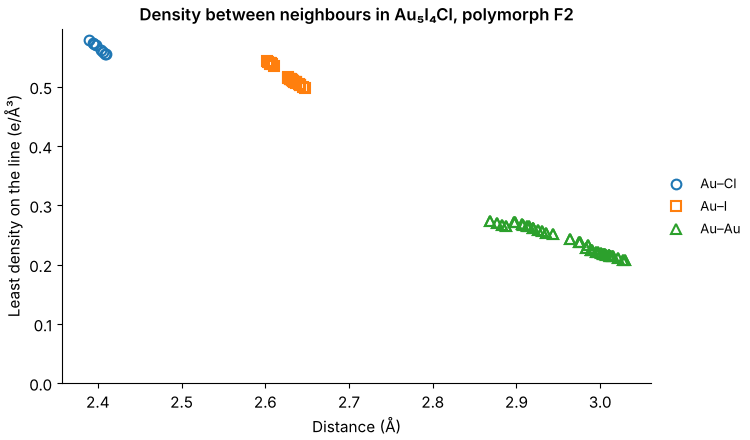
Ordering F2-19 (P1). The least electron density on the straight line between each pair of neighbours, against their distance.

This is the density in e/Å³ along the densest contact of each pair of elements, against the share of the way from the first atom to the second.

| Share | Au–Cl, 2.39 Å | Au–I, 2.60 Å | Au–Au, 2.87 Å |
| --- | --- | --- | --- |
| 0.15 | 37.4 | 26.9 | 19.5 |
| 0.20 | 14.4 | 11.1 | 8.3 |
| 0.25 | 7.01 | 5.04 | 3.59 |
| 0.30 | 3.35 | 2.33 | 1.61 |
| 0.35 | 1.67 | 1.19 | 0.793 |
| 0.40 | 0.938 | 0.738 | 0.45 |
| 0.45 | 0.649 | 0.573 | 0.311 |
| 0.50 | 0.579 | 0.545 | 0.274 |
| 0.55 | 0.64 | 0.597 | 0.311 |
| 0.60 | 0.805 | 0.722 | 0.45 |
| 0.65 | 1.07 | 0.959 | 0.792 |
| 0.70 | 1.43 | 1.53 | 1.61 |
| 0.75 | 1.81 | 3.4 | 3.59 |
| 0.80 | 2.38 | 10.1 | 8.3 |
| 0.85 | 6.51 | 27.7 | 19.5 |

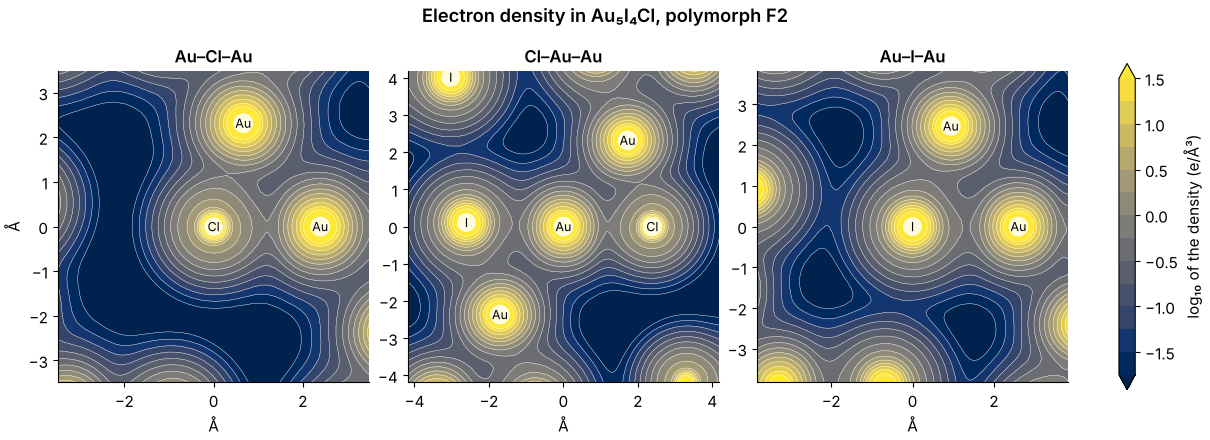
Ordering F2-19 (P1). The density of all electrons in planes through Au–Cl–Au, Cl–Au–Au and Au–I–Au, with contours a quarter of a decade apart. Atoms within 0.35 Å of a plane are labelled.

The electron localisation function, ELF, is near 1 where electrons pair, 0.5 in a uniform gas, and near 0 between closed shells. It was found from the smooth valence orbitals on a grid of 70×70×70 points, so it is only qualitative near a nucleus, and means nothing inside the cores. These are its values along the same lines.

| Share | Au–Cl | Au–I | Au–Au |
| --- | --- | --- | --- |
| 0.25 | 0.58 | 0.53 | 0.55 |
| 0.30 | 0.47 | 0.41 | 0.45 |
| 0.35 | 0.34 | 0.30 | 0.34 |
| 0.40 | 0.23 | 0.25 | 0.25 |
| 0.45 | 0.19 | 0.32 | 0.19 |
| 0.50 | 0.29 | 0.50 | 0.17 |
| 0.55 | 0.52 | 0.68 | 0.19 |
| 0.60 | 0.72 | 0.77 | 0.25 |
| 0.65 | 0.81 | 0.80 | 0.34 |
| 0.70 | 0.83 | 0.79 | 0.45 |
| 0.75 | 0.79 | 0.74 | 0.55 |

| Pair | Mean ELF where the density is least |
| --- | --- |
| Au–Cl | 0.29 |
| Au–I | 0.45 |
| Au–Au | 0.16 |

Its maxima above 0.6 that lie over 0.45 Å from every nucleus mark bonding pairs, lone pairs, or the closed outer shell of an anion or a cation. One this close to a heavy atom can lie inside its core. In a void with almost no density the function is unreliable. Those over 0.5 Å beyond the nearest atom's covalent radius aren't listed. This is the highest beside each site.

| Nearest site | ELF | Fractional position | Distance (Å) | Next nearest | Its distance (Å) |
| --- | --- | --- | --- | --- | --- |
| I2 | 0.94 | 0.900 0.643 0.100 | 1.00 | Au2 | 2.94 |
| I10 | 0.94 | 0.400 0.143 0.100 | 0.96 | Au12 | 2.94 |
| I3 | 0.94 | 0.986 0.714 0.429 | 0.97 | Au15 | 3.00 |
| I8 | 0.93 | 0.486 0.557 0.100 | 0.96 | Au1 | 2.92 |
| I9 | 0.93 | 0.714 0.043 0.514 | 1.00 | Au20 | 2.97 |
| I1 | 0.93 | 0.086 0.014 0.214 | 1.00 | Au11 | 3.03 |
| I16 | 0.93 | 0.400 0.471 0.757 | 1.00 | Au18 | 2.96 |
| I11 | 0.93 | 0.486 0.214 0.429 | 0.96 | Au5 | 2.95 |
| I4 | 0.93 | 0.086 0.371 0.886 | 0.97 | Au6 | 2.90 |
| I7 | 0.93 | 0.900 0.986 0.757 | 1.02 | Au19 | 3.05 |
| I6 | 0.93 | 0.900 0.429 0.657 | 1.01 | Au9 | 2.95 |
| I14 | 0.93 | 0.314 0.843 0.314 | 1.00 | Au17 | 2.99 |
| I5 | 0.93 | 0.829 0.357 0.314 | 1.04 | Au7 | 3.01 |
| I13 | 0.93 | 0.686 0.829 0.014 | 0.99 | Au16 | 2.94 |
| I15 | 0.93 | 0.386 0.914 0.643 | 0.94 | Au19 | 2.95 |
| I12 | 0.93 | 0.586 0.743 0.700 | 1.00 | Au4 | 2.97 |
| Cl3 | 0.92 | 0.100 0.243 0.671 | 0.81 | Au14 | 2.74 |
| Cl1 | 0.92 | 0.129 0.557 0.386 | 0.75 | Au10 | 2.71 |
| Cl2 | 0.92 | 0.271 0.643 0.829 | 0.76 | Au12 | 2.66 |
| Cl4 | 0.92 | 0.771 0.143 0.829 | 0.77 | Au2 | 2.66 |
| Au5 | 0.64 | 0.200 0.229 0.486 | 0.50 | Cl3 | 2.08 |
| Au2 | 0.64 | 0.757 0.357 0.871 | 0.51 | Cl4 | 2.04 |
| Au10 | 0.64 | 0.114 0.343 0.286 | 0.49 | Cl1 | 2.11 |
| Au14 | 0.64 | 0.043 0.043 0.529 | 0.51 | Cl3 | 2.04 |
| Au12 | 0.64 | 0.257 0.857 0.871 | 0.52 | Cl2 | 2.03 |
| Au18 | 0.64 | 0.357 0.157 0.671 | 0.51 | I15 | 2.31 |
| Au4 | 0.64 | 0.457 0.457 0.471 | 0.51 | I11 | 2.29 |
| Au13 | 0.64 | 0.500 0.129 0.886 | 0.51 | I10 | 2.32 |
| Au17 | 0.64 | 0.500 0.871 0.114 | 0.50 | I13 | 2.35 |
| Au3 | 0.64 | 0.100 0.671 0.900 | 0.47 | Cl2 | 2.04 |
| Au19 | 0.64 | 0.200 0.971 0.714 | 0.50 | I15 | 2.32 |
| Au8 | 0.64 | 0.943 0.743 0.729 | 0.51 | I7 | 2.34 |
| Au1 | 0.64 | 0.329 0.514 0.329 | 0.52 | Cl1 | 2.14 |
| Au7 | 0.64 | 0.900 0.329 0.086 | 0.51 | I5 | 2.35 |
| Au9 | 0.64 | 0.600 0.429 0.686 | 0.50 | I16 | 2.35 |
| Au16 | 0.64 | 0.686 0.057 0.114 | 0.51 | I13 | 2.35 |
| Au20 | 0.64 | 0.586 0.757 0.314 | 0.51 | I8 | 2.33 |
| Au15 | 0.64 | 0.771 0.771 0.471 | 0.51 | I3 | 2.28 |
| Au6 | 0.64 | 0.157 0.557 0.071 | 0.50 | I4 | 2.27 |
| Au11 | 0.64 | 0.900 0.057 0.314 | 0.51 | I1 | 2.35 |

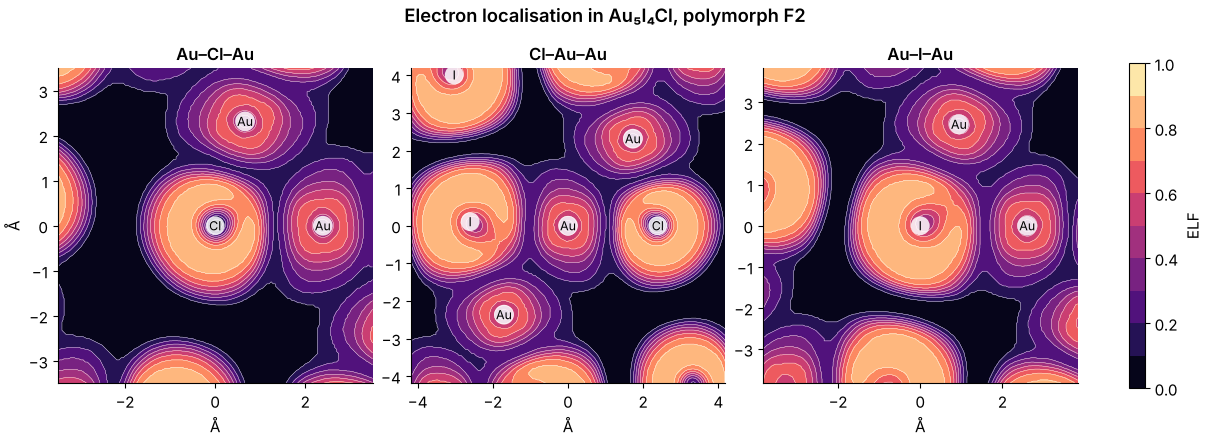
Ordering F2-19 (P1). The electron localisation function of the valence electrons in planes through Au–Cl–Au, Cl–Au–Au and Au–I–Au. Atoms within 0.35 Å of a plane are labelled, and values inside their cores mean nothing. Any specks or ragged edges where the density is low are numerical noise.

VASP averages an electron's electrostatic energy in the smooth density over a small sphere round each nucleus. Between atoms of one element, a lower energy tends to bind the core electrons more tightly. It isn't a core level, which also feels exchange and correlation, and the true shape of the atom's own shells inside its sphere. So calculated core levels can split by more or less. These are VASP's values in eV, with the atoms in order of atomic number.

```
 average (electrostatic) potential at core
       1-150.6739       2-150.5961       3-150.6388       4-150.6351       5 -97.6156
       6 -97.6675       7 -97.5998       8 -97.5330       9 -97.5452      10 -97.5155
      11 -97.5214      12 -97.6248      13 -97.5009      14 -97.6790      15 -97.5988
      16 -97.4708      17 -97.5722      18 -97.5668      19 -97.5242      20 -97.5100
      21 -95.6200      22 -95.5781      23 -95.5889      24 -95.6309      25 -95.6154
      26 -95.6416      27 -95.6524      28 -95.6103      29 -95.6198      30 -95.6354
      31 -95.6467      32 -95.6028      33 -95.6070      34 -95.5799      35 -95.6086
      36 -95.6460      37 -95.6544      38 -95.6292      39 -95.6336      40 -95.6159
```

| Site | Energy at the core (eV) | Below the element's mean (eV) | Madelung potential of the Bader charges (V) | Of the nominal charges (V) |
| --- | --- | --- | --- | --- |
| Au1 | -95.620 | 0.00 | -1.04 | -3.89 |
| Au2 | -95.578 | -0.04 | -1.12 | -3.98 |
| Au3 | -95.589 | -0.03 | -1.09 | -3.96 |
| Au4 | -95.631 | +0.01 | +0.01 | -3.45 |
| Au5 | -95.615 | -0.01 | -1.31 | -3.98 |
| Au6 | -95.642 | +0.02 | +0.06 | -3.56 |
| Au7 | -95.652 | +0.03 | +0.12 | -3.52 |
| Au8 | -95.610 | -0.01 | -0.10 | -3.42 |
| Au9 | -95.620 | 0.00 | +0.02 | -3.50 |
| Au10 | -95.635 | +0.01 | -1.25 | -3.92 |
| Au11 | -95.647 | +0.03 | +0.20 | -3.45 |
| Au12 | -95.603 | -0.02 | -1.06 | -4.00 |
| Au13 | -95.607 | -0.01 | -0.96 | -4.04 |
| Au14 | -95.580 | -0.04 | -1.30 | -3.93 |
| Au15 | -95.609 | -0.01 | +0.11 | -3.42 |
| Au16 | -95.646 | +0.03 | +0.16 | -3.48 |
| Au17 | -95.654 | +0.03 | +0.29 | -3.48 |
| Au18 | -95.629 | +0.01 | -0.08 | -3.63 |
| Au19 | -95.634 | +0.01 | -0.07 | -3.60 |
| Au20 | -95.616 | 0.00 | +0.21 | -3.40 |
| I1 | -97.616 | +0.05 | +0.90 | +7.04 |
| I2 | -97.668 | +0.10 | +0.89 | +7.13 |
| I3 | -97.600 | +0.03 | +0.46 | +7.00 |
| I4 | -97.533 | -0.03 | -0.09 | +6.52 |
| I5 | -97.545 | -0.02 | +0.53 | +6.86 |
| I6 | -97.516 | -0.05 | -0.50 | +6.64 |
| I7 | -97.521 | -0.04 | +0.13 | +6.65 |
| I8 | -97.625 | +0.06 | +0.86 | +7.18 |
| I9 | -97.501 | -0.06 | -0.06 | +6.53 |
| I10 | -97.679 | +0.11 | +0.92 | +7.17 |
| I11 | -97.599 | +0.03 | +0.75 | +7.01 |
| I12 | -97.471 | -0.09 | -0.36 | +6.41 |
| I13 | -97.572 | +0.01 | +0.20 | +6.71 |
| I14 | -97.567 | 0.00 | +0.61 | +6.87 |
| I15 | -97.524 | -0.04 | -0.18 | +6.50 |
| I16 | -97.510 | -0.06 | +0.13 | +6.67 |
| Cl1 | -150.674 | +0.04 | +1.99 | +7.80 |
| Cl2 | -150.596 | -0.04 | +1.90 | +7.61 |
| Cl3 | -150.639 | 0.00 | +1.72 | +7.76 |
| Cl4 | -150.635 | 0.00 | +2.16 | +7.64 |

The Madelung potentials are Ewald sums over point charges at the other nuclei. A higher one binds electrons more tightly, but it leaves out the atom's own charge and the shapes of its neighbours, so it need not follow small shifts. Their energy, E = ½ Σ qV, is -0.06 eV per atom with the Bader charges and -2.67 with the nominal ones.

### Ordering F2-64 (P1)

The cell has 40 atoms, and these vectors in Å, which fix the axes x, y and z and all fractional coordinates: a₁ = (10.9574, -0.1544, 0.1539); a₂ = (-4.7717, 10.0398, -0.1725); a₃ = (-2.1724, -2.0769, 11.3435). The density is that of r²SCAN+rVV10 in VASP at 600 eV, on a 2×2×2 mesh of k-points, and is tabulated on a grid of 160×160×180 points.

```
       N       E                     dE             d eps       ncg     rms          rms(c)
DAV:   1    -0.140449983415E+04   -0.14045E+04   -0.13588E+01  6616   0.186E+01    0.177E+01
DAV:   2    -0.140442712687E+04    0.72707E-01   -0.76901E-01  8856   0.521E+00    0.121E+01
DAV:   3    -0.140442268184E+04    0.44450E-02   -0.42921E-01  8400   0.274E+00    0.177E+00
DAV:   4    -0.140440725381E+04    0.15428E-01   -0.89199E-02  8624   0.201E+00    0.505E-01
DAV:   5    -0.140440798146E+04   -0.72765E-03   -0.13672E-02  7624   0.498E-01    0.315E-01
DAV:   6    -0.140440815298E+04   -0.17152E-03   -0.16589E-03  8184   0.332E-01    0.183E-01
DAV:   7    -0.140440815674E+04   -0.37585E-05   -0.28589E-04  7000   0.895E-02    0.964E-02
DAV:   8    -0.140440814870E+04    0.80455E-05   -0.39096E-05  3784   0.575E-02
   1 F= -.14044081E+04 E0= -.14044081E+04  d E =-.253917E-16
```

This is critic2's table, with the atoms in order of atomic number. Volumes are in bohr³, each of 0.14818 Å³. The last column has the valence electrons in each basin, and the columns cp, ncp and mult, which label the sites, aren't used. Nor are Pop and Lap, the sums of the whole density and its Laplacian, which the cusps spoil.

```
* Integrated atomic properties
# Integrable properties 1 to 4
# Id   cp   ncp   Name  Z   mult     Volume            Pop             Lap          electrons
  1    1    1      Cl   17  --   2.05478876E+02  1.71471703E+01  2.19590243E+01  7.37758693E+00
  2    2    2      Cl   17  --   2.04953299E+02  1.70523050E+01 -1.29305974E+00  7.39592531E+00
  3    3    3      Cl   17  --   2.04970415E+02  1.71268866E+01  1.10023404E+02  7.38311538E+00
  4    4    4      Cl   17  --   2.00171373E+02  1.70712443E+01 -1.30400504E+01  7.40053278E+00
  5    5    5      I    53  --   2.66293312E+02  5.29408836E+01  1.43489700E+01  7.01843645E+00
  6    6    6      I    53  --   2.71008743E+02  5.10298783E+01  4.42434036E+00  7.03545878E+00
  7    7    7      I    53  --   2.75599743E+02  5.16573076E+01  8.26155749E+00  7.01385476E+00
  8    8    8      I    53  --   2.68351594E+02  5.14862026E+01 -6.00896817E+01  7.03587715E+00
  9    9    9      I    53  --   2.71080432E+02  5.11270008E+01  3.66851984E+01  7.02072848E+00
  10   10   10     I    53  --   2.76059798E+02  5.13987251E+01  9.32588573E+00  7.01404802E+00
  11   11   11     I    53  --   2.69146306E+02  5.14231622E+01  1.37791946E+01  7.03566498E+00
  12   12   12     I    53  --   2.71422974E+02  5.33469789E+01 -5.75803363E+01  6.98167418E+00
  13   13   13     I    53  --   2.67183909E+02  5.13624560E+01 -2.45246781E+01  7.01171111E+00
  14   14   14     I    53  --   2.76527041E+02  5.18629013E+01 -9.39368496E+00  7.03473580E+00
  15   15   15     I    53  --   2.75662795E+02  5.09606832E+01  3.54508498E+00  7.01892400E+00
  16   16   16     I    53  --   2.75823495E+02  5.11834010E+01 -4.04199298E+01  7.03256915E+00
  17   17   17     I    53  --   2.71655946E+02  5.24785251E+01  1.10794456E+01  7.01699267E+00
  18   18   18     I    53  --   2.75803023E+02  5.14235182E+01  5.37628083E+00  7.01865040E+00
  19   19   19     I    53  --   2.76614129E+02  5.12138346E+01 -4.39583731E+01  7.03071539E+00
  20   20   20     I    53  --   2.71105216E+02  5.15855232E+01 -1.09287858E+02  6.98765244E+00
  21   21   21     Au   79  --   1.60632136E+02  1.66232306E+02  9.02437202E+01  1.89608297E+01
  22   22   22     Au   79  --   1.60791849E+02  9.79563110E+01  1.44781791E+00  1.89534552E+01
  23   23   23     Au   79  --   1.61967691E+02  7.47254244E+01 -9.13519388E-01  1.89638151E+01
  24   24   24     Au   79  --   1.60712652E+02  9.05553035E+01  2.50483790E+01  1.89535965E+01
  25   25   25     Au   79  --   1.61489664E+02  7.27163024E+01 -4.35843274E+00  1.89628156E+01
  26   26   26     Au   79  --   1.60397602E+02  7.97662384E+01 -1.63850558E+00  1.89540151E+01
  27   27   27     Au   79  --   1.61733056E+02  7.95523963E+01 -6.13660821E+00  1.89664412E+01
  28   28   28     Au   79  --   1.57571463E+02  7.67315425E+01 -4.73862214E+00  1.88298319E+01
  29   29   29     Au   79  --   1.58569818E+02  7.53077242E+01  4.12139822E+00  1.88360424E+01
  30   30   30     Au   79  --   1.57369996E+02  7.35925165E+01  4.84444035E+00  1.88294980E+01
  31   31   31     Au   79  --   1.56008133E+02  7.60793064E+01  1.08158066E+01  1.86886168E+01
  32   32   32     Au   79  --   1.60221059E+02  7.46871703E+01  3.26755002E-01  1.89533643E+01
  33   33   33     Au   79  --   1.61642905E+02  7.86134877E+01 -7.59664338E-01  1.89625511E+01
  34   34   34     Au   79  --   1.60386968E+02  2.71705849E+02 -3.96002818E+01  1.89495410E+01
  35   35   35     Au   79  --   1.62147864E+02  7.32091547E+01  1.31998464E+01  1.89627406E+01
  36   36   36     Au   79  --   1.60543626E+02  7.86203907E+01 -7.19961678E+00  1.89524770E+01
  37   37   37     Au   79  --   1.61455363E+02  7.30861101E+01 -2.09891409E+00  1.89635749E+01
  38   38   38     Au   79  --   1.56592669E+02  7.76231761E+01 -5.26950389E+00  1.88263503E+01
  39   39   39     Au   79  --   1.58291254E+02  7.41557782E+01  2.28676289E+01  1.88373775E+01
  40   40   40     Au   79  --   1.57520772E+02  9.60140182E+01  2.05771423E+01  1.88282085E+01
------------------------------------------------------------------------------------------------
  Sum                            8.37095896E+03  2.75580909E+03  4.01598754E-11  5.19999997E+02
```

critic2 took 16.9 s, reading the grids included, with 16 threads (AMD EPYC).

The basins hold 520.000 of the cell's 520 valence electrons, and fill 1240.45 of its 1240.45 Å³. An atom's charge is the valence count that the calculation gives it, less the electrons N in its basin. Its radius is that of a sphere of the basin's volume.

| Site | Atoms | Fractional position | Valence | N | Charge (e) | Volume (Å³) | Radius (Å) |
| --- | --- | --- | --- | --- | --- | --- | --- |
| Au1 | 1 | 0.449 0.650 0.700 | 19 | 18.961 | +0.039 | 23.80 | 1.78 |
| Au2 | 1 | 0.600 0.199 0.099 | 19 | 18.953 | +0.047 | 23.83 | 1.79 |
| Au3 | 1 | 0.350 0.948 0.102 | 19 | 18.964 | +0.036 | 24.00 | 1.79 |
| Au4 | 1 | 0.501 0.499 0.499 | 19 | 18.954 | +0.046 | 23.82 | 1.78 |
| Au5 | 1 | 0.748 0.752 0.497 | 19 | 18.963 | +0.037 | 23.93 | 1.79 |
| Au6 | 1 | 0.402 0.802 0.901 | 19 | 18.954 | +0.046 | 23.77 | 1.78 |
| Au7 | 1 | 0.649 0.054 0.895 | 19 | 18.966 | +0.034 | 23.97 | 1.79 |
| Au8 | 1 | 0.297 0.100 0.299 | 19 | 18.830 | +0.170 | 23.35 | 1.77 |
| Au9 | 1 | 0.549 0.354 0.296 | 19 | 18.836 | +0.164 | 23.50 | 1.78 |
| Au10 | 1 | 0.698 0.902 0.696 | 19 | 18.829 | +0.171 | 23.32 | 1.77 |
| Au11 | 1 | 0.949 0.151 0.698 | 19 | 18.689 | +0.311 | 23.12 | 1.77 |
| Au12 | 1 | 0.101 0.698 0.102 | 19 | 18.953 | +0.047 | 23.74 | 1.78 |
| Au13 | 1 | 0.849 0.449 0.102 | 19 | 18.963 | +0.037 | 23.95 | 1.79 |
| Au14 | 1 | 0.000 0.000 0.500 | 19 | 18.950 | +0.050 | 23.77 | 1.78 |
| Au15 | 1 | 0.249 0.247 0.503 | 19 | 18.963 | +0.037 | 24.03 | 1.79 |
| Au16 | 1 | 0.899 0.301 0.899 | 19 | 18.953 | +0.047 | 23.79 | 1.78 |
| Au17 | 1 | 0.150 0.547 0.902 | 19 | 18.964 | +0.036 | 23.93 | 1.79 |
| Au18 | 1 | 0.794 0.601 0.297 | 19 | 18.826 | +0.174 | 23.20 | 1.77 |
| Au19 | 1 | 0.051 0.852 0.297 | 19 | 18.837 | +0.163 | 23.46 | 1.78 |
| Au20 | 1 | 0.200 0.399 0.701 | 19 | 18.828 | +0.172 | 23.34 | 1.77 |
| I1 | 1 | 0.448 0.831 0.571 | 7 | 7.018 | -0.018 | 39.46 | 2.11 |
| I2 | 1 | 0.355 0.759 0.220 | 7 | 7.035 | -0.035 | 40.16 | 2.12 |
| I3 | 1 | 0.344 0.136 0.984 | 7 | 7.014 | -0.014 | 40.84 | 2.14 |
| I4 | 1 | 0.246 0.065 0.633 | 7 | 7.036 | -0.036 | 39.77 | 2.12 |
| I5 | 1 | 0.753 0.932 0.364 | 7 | 7.021 | -0.021 | 40.17 | 2.12 |
| I6 | 1 | 0.660 0.872 0.017 | 7 | 7.014 | -0.014 | 40.91 | 2.14 |
| I7 | 1 | 0.651 0.240 0.771 | 7 | 7.036 | -0.036 | 39.88 | 2.12 |
| I8 | 1 | 0.549 0.173 0.422 | 7 | 6.982 | +0.018 | 40.22 | 2.13 |
| I9 | 1 | 0.448 0.468 0.830 | 7 | 7.012 | -0.012 | 39.59 | 2.11 |
| I10 | 1 | 0.851 0.264 0.227 | 7 | 7.035 | -0.035 | 40.98 | 2.14 |
| I11 | 1 | 0.848 0.640 0.986 | 7 | 7.019 | -0.019 | 40.85 | 2.14 |
| I12 | 1 | 0.753 0.577 0.632 | 7 | 7.033 | -0.033 | 40.87 | 2.14 |
| I13 | 1 | 0.248 0.425 0.372 | 7 | 7.017 | -0.017 | 40.26 | 2.13 |
| I14 | 1 | 0.147 0.357 0.023 | 7 | 7.019 | -0.019 | 40.87 | 2.14 |
| I15 | 1 | 0.148 0.729 0.776 | 7 | 7.031 | -0.031 | 40.99 | 2.14 |
| I16 | 1 | 0.044 0.668 0.420 | 7 | 6.988 | +0.012 | 40.17 | 2.12 |
| Cl1 | 1 | 0.933 0.978 0.806 | 7 | 7.378 | -0.378 | 30.45 | 1.94 |
| Cl2 | 1 | 0.064 0.028 0.188 | 7 | 7.396 | -0.396 | 30.37 | 1.94 |
| Cl3 | 1 | 0.965 0.322 0.589 | 7 | 7.383 | -0.383 | 30.37 | 1.94 |
| Cl4 | 1 | 0.560 0.529 0.186 | 7 | 7.401 | -0.401 | 29.66 | 1.92 |

For an error bar the charges were found again in r²SCAN with lighter settings: 500 eV, a 1×1×1 mesh, a grid of 144×144×144 points and no rVV10.

```
* Integrated atomic properties
# Integrable properties 1 to 4
# Id   cp   ncp   Name  Z   mult     Volume            Pop             Lap          electrons
  1    1    1      Cl   17  --   2.05747391E+02  1.73399578E+01  3.54694591E+01  7.37944522E+00
  2    2    2      Cl   17  --   2.05163161E+02  1.92020767E+01 -7.47662670E+00  7.39804605E+00
  3    3    3      Cl   17  --   2.05082644E+02  1.70074574E+01 -1.52199818E+02  7.38433238E+00
  4    4    4      Cl   17  --   2.00172578E+02  1.71543837E+01 -2.09078499E+00  7.40242372E+00
  5    5    5      I    53  --   2.66204091E+02  5.08083997E+01  1.11837264E+02  7.02097068E+00
  6    6    6      I    53  --   2.70970301E+02  5.06184311E+01 -2.29917360E-01  7.04115264E+00
  7    7    7      I    53  --   2.75469949E+02  5.10663181E+01 -8.45934609E+00  7.02086008E+00
  8    8    8      I    53  --   2.68438869E+02  5.12767706E+01 -6.88583996E+01  7.04160276E+00
  9    9    9      I    53  --   2.71118020E+02  5.02508042E+01  1.32973392E+01  7.02683797E+00
  10   10   10     I    53  --   2.75977227E+02  5.01635766E+01  9.94948640E+00  7.02174515E+00
  11   11   11     I    53  --   2.69148255E+02  5.20147008E+01  1.06125421E+01  7.04082667E+00
  12   12   12     I    53  --   2.71206901E+02  5.29086565E+01 -2.22182985E+01  6.98322337E+00
  13   13   13     I    53  --   2.67299099E+02  5.01757666E+01  8.33478275E-01  7.01525402E+00
  14   14   14     I    53  --   2.76641391E+02  5.04973820E+01  2.95957940E+00  7.04013881E+00
  15   15   15     I    53  --   2.75573201E+02  6.58093701E+01 -1.53148104E+01  7.02666572E+00
  16   16   16     I    53  --   2.75798962E+02  5.24455109E+01  1.89395708E+01  7.03749311E+00
  17   17   17     I    53  --   2.71762994E+02  5.03158829E+01  2.46527849E+01  7.02473008E+00
  18   18   18     I    53  --   2.75688986E+02  5.09023954E+01  2.74565128E+00  7.02529335E+00
  19   19   19     I    53  --   2.76516865E+02  5.13561665E+01  6.68233792E+00  7.03548562E+00
  20   20   20     I    53  --   2.70923983E+02  5.04431516E+01  1.12739608E+02  6.98950614E+00
  21   21   21     Au   79  --   1.60422471E+02  7.75061137E+01 -1.24384457E+01  1.89564927E+01
  22   22   22     Au   79  --   1.61013131E+02  7.23400063E+01  1.62764296E+00  1.89506518E+01
  23   23   23     Au   79  --   1.61825446E+02  7.25303762E+01  4.45335398E+00  1.89579872E+01
  24   24   24     Au   79  --   1.60914324E+02  1.00785010E+02 -3.71491973E+01  1.89501441E+01
  25   25   25     Au   79  --   1.61350652E+02  7.18906731E+01  2.50996673E+01  1.89583723E+01
  26   26   26     Au   79  --   1.60560204E+02  7.31742520E+01 -2.38920257E+00  1.89500872E+01
  27   27   27     Au   79  --   1.61490473E+02  7.48173675E+01  4.46955956E+00  1.89604172E+01
  28   28   28     Au   79  --   1.57680990E+02  7.45140782E+01  1.60192817E-01  1.88248404E+01
  29   29   29     Au   79  --   1.58385532E+02  7.75239117E+01  2.32214311E+00  1.88304892E+01
  30   30   30     Au   79  --   1.57526720E+02  7.33484890E+01  5.38734366E-02  1.88262102E+01
  31   31   31     Au   79  --   1.55808631E+02  7.26070755E+01  5.57444829E+00  1.86807169E+01
  32   32   32     Au   79  --   1.60476337E+02  7.42058566E+01  4.70973691E+00  1.89513148E+01
  33   33   33     Au   79  --   1.61464858E+02  7.23331008E+01  9.64606639E+00  1.89562823E+01
  34   34   34     Au   79  --   1.60616994E+02  3.80454490E+02 -1.01752661E+02  1.89464725E+01
  35   35   35     Au   79  --   1.61910939E+02  7.19181535E+01  1.25005802E+01  1.89575604E+01
  36   36   36     Au   79  --   1.60766631E+02  7.28475483E+01 -1.50490116E+00  1.89484674E+01
  37   37   37     Au   79  --   1.61313742E+02  8.31520982E+01 -6.97972480E+00  1.89579011E+01
  38   38   38     Au   79  --   1.56762095E+02  7.24717021E+01 -1.21048399E+00  1.88230714E+01
  39   39   39     Au   79  --   1.58102643E+02  7.34794696E+01  2.26485262E+01  1.88314041E+01
  40   40   40     Au   79  --   1.57661280E+02  7.61283077E+01 -3.71227394E+00  1.88250889E+01
------------------------------------------------------------------------------------------------
  Sum                            8.37095896E+03  2.71978524E+03 -1.54785074E-10  5.20000006E+02
```

critic2 took 12.4 s, reading the grids included, with 16 threads (Intel(R) Xeon(R) Processor).

Then they were found with those settings in the hybrid HSE06.

```
       N       E                     dE             d eps       ncg     rms          rms(c)
DAV:   1    -0.696375330228E+02   -0.69638E+02   -0.83591E+00   944   0.226E+01    0.184E+01
DAV:   2    -0.697811391394E+02   -0.14361E+00   -0.79038E-01  1040   0.274E+00    0.151E+01
DAV:   3    -0.697851403209E+02   -0.40012E-02   -0.62430E-02  1120   0.106E+00    0.111E+01
DAV:   4    -0.697841397848E+02    0.10005E-02   -0.54125E-03   592   0.462E-01    0.796E+00
DAV:   5    -0.697853397252E+02   -0.11999E-02   -0.12794E-02   608   0.351E-01    0.616E+00
DAV:   6    -0.697866631184E+02   -0.13234E-02   -0.21743E-03   464   0.244E-01    0.472E+00
DAV:   7    -0.697874514332E+02   -0.78831E-03   -0.11193E-03   352   0.231E-01    0.363E+00
DAV:   8    -0.697879710186E+02   -0.51959E-03   -0.97144E-04   352   0.229E-01    0.273E+00
DAV:   9    -0.697883156481E+02   -0.34463E-03   -0.81306E-04   352   0.211E-01    0.215E+00
DAV:  10    -0.697885529859E+02   -0.23734E-03   -0.66165E-04   352   0.187E-01    0.160E+00
DAV:  11    -0.697887095391E+02   -0.15655E-03   -0.50883E-04   352   0.175E-01    0.128E+00
DAV:  12    -0.697888178981E+02   -0.10836E-03   -0.39032E-04   352   0.142E-01    0.952E-01
DAV:  13    -0.697888893066E+02   -0.71408E-04   -0.28549E-04   352   0.135E-01    0.766E-01
DAV:  14    -0.697889386674E+02   -0.49361E-04   -0.21317E-04   352   0.103E-01
   1 F= -.69788939E+02 E0= -.69788939E+02  d E =-.863847E-74
```

```
* Integrated atomic properties
# Integrable properties 1 to 4
# Id   cp   ncp   Name  Z   mult     Volume            Pop             Lap          electrons
  1    1    1      Cl   17  --   2.06274540E+02  1.73454162E+01  4.19530187E+01  7.38514065E+00
  2    2    2      Cl   17  --   2.05579449E+02  1.92065066E+01 -5.58876721E+00  7.40276755E+00
  3    3    3      Cl   17  --   2.05652814E+02  1.70131197E+01 -1.25578785E+02  7.39025013E+00
  4    4    4      Cl   17  --   2.00613030E+02  1.71588173E+01 -2.25588726E+00  7.40703830E+00
  5    5    5      I    53  --   2.66626649E+02  5.08182713E+01  1.03054384E+02  7.03060741E+00
  6    6    6      I    53  --   2.71308373E+02  5.06265895E+01 -4.69968471E-01  7.04915775E+00
  7    7    7      I    53  --   2.75932062E+02  5.10756486E+01 -7.56665803E+00  7.03016660E+00
  8    8    8      I    53  --   2.68836743E+02  5.12852226E+01 -6.48898625E+01  7.04993789E+00
  9    9    9      I    53  --   2.71592818E+02  5.02604796E+01  5.16054806E+00  7.03648065E+00
  10   10   10     I    53  --   2.76377785E+02  5.01720583E+01  1.02530328E+01  7.03022553E+00
  11   11   11     I    53  --   2.69577078E+02  5.20238366E+01  1.03388837E+01  7.04979059E+00
  12   12   12     I    53  --   2.71743538E+02  5.29202703E+01 -1.96469489E+01  6.99468418E+00
  13   13   13     I    53  --   2.67653171E+02  5.01852009E+01 -8.55594824E-01  7.02453176E+00
  14   14   14     I    53  --   2.76900341E+02  5.05056209E+01  4.34023535E+00  7.04829870E+00
  15   15   15     I    53  --   2.76012157E+02  6.58184286E+01 -1.58840816E+01  7.03563649E+00
  16   16   16     I    53  --   2.76140545E+02  5.24540251E+01  1.75503578E+01  7.04596781E+00
  17   17   17     I    53  --   2.72243787E+02  5.03255799E+01  2.14594333E+01  7.03441307E+00
  18   18   18     I    53  --   2.76092621E+02  5.09108354E+01  2.80679618E+00  7.03371353E+00
  19   19   19     I    53  --   2.76894818E+02  5.13655660E+01  5.48661432E+00  7.04485539E+00
  20   20   20     I    53  --   2.71430349E+02  5.04544464E+01  8.45673509E+01  7.00068158E+00
  21   21   21     Au   79  --   1.60033209E+02  7.74970115E+01 -1.23917145E+01  1.89474717E+01
  22   22   22     Au   79  --   1.60618788E+02  7.23314524E+01  1.81452153E+00  1.89420065E+01
  23   23   23     Au   79  --   1.61426158E+02  7.25221243E+01  4.74013690E+00  1.89496200E+01
  24   24   24     Au   79  --   1.60480247E+02  1.00774607E+02 -2.79857760E+01  1.89405869E+01
  25   25   25     Au   79  --   1.60978760E+02  7.18822140E+01  2.26515118E+01  1.89498034E+01
  26   26   26     Au   79  --   1.60129996E+02  7.31651999E+01 -2.46371088E+00  1.89409163E+01
  27   27   27     Au   79  --   1.61101866E+02  7.48092204E+01  4.75641952E+00  1.89521660E+01
  28   28   28     Au   79  --   1.57213313E+02  7.45062772E+01  3.04506030E-01  1.88168955E+01
  29   29   29     Au   79  --   1.57903452E+02  7.75155460E+01  2.19374674E+00  1.88223219E+01
  30   30   30     Au   79  --   1.57039554E+02  7.33402063E+01 -3.78491478E-01  1.88178232E+01
  31   31   31     Au   79  --   1.55322527E+02  7.26017356E+01  1.27299085E-01  1.86753381E+01
  32   32   32     Au   79  --   1.60060556E+02  7.41968907E+01  4.69222451E+00  1.89424111E+01
  33   33   33     Au   79  --   1.61083401E+02  7.23248493E+01  9.59578796E+00  1.89478310E+01
  34   34   34     Au   79  --   1.60200028E+02  3.80443069E+02 -9.06532314E+01  1.89373398E+01
  35   35   35     Au   79  --   1.61528101E+02  7.19095680E+01  9.19743011E+00  1.89487587E+01
  36   36   36     Au   79  --   1.60353210E+02  7.28391626E+01 -1.75718275E+00  1.89400267E+01
  37   37   37     Au   79  --   1.60931025E+02  8.31434368E+01 -3.39440427E+00  1.89496504E+01
  38   38   38     Au   79  --   1.56272016E+02  7.24635219E+01 -2.62941000E+00  1.88146883E+01
  39   39   39     Au   79  --   1.57640230E+02  7.34716386E+01  1.91732112E+01  1.88233770E+01
  40   40   40     Au   79  --   1.57159854E+02  7.61198389E+01 -1.82697559E+00  1.88166278E+01
------------------------------------------------------------------------------------------------
  Sum                            8.37095896E+03  2.71978351E+03  1.06414877E-11  5.20000006E+02
```

The error bar is the root of the sum of the squares of the two changes in each element's mean. It covers the settings and the choice between these two functionals, and not the choice of how to divide space.

| Element | First run (e) | Lighter settings (e) | HSE06 (e) | ± |
| --- | --- | --- | --- | --- |
| Au | +0.093 | +0.098 | +0.106 | 0.010 |
| I | -0.019 | -0.024 | -0.034 | 0.011 |
| Cl | -0.389 | -0.391 | -0.396 | 0.006 |

Hirshfeld's rule divides space otherwise. It shares the density at each point among the atoms in proportion to their free, neutral densities, and usually gives smaller charges. Here it was applied to the smooth valence density of the first run.

```
* Integrated atomic properties
# Integrable properties 1 to 4
# Id   cp   ncp   Name  Z   mult     Volume            Pop             Lap          electrons
  1    1    1      Cl   17  --   1.86248700E+02  1.69078741E+01 -1.71834955E-01  7.13865724E+00
  2    2    2      Cl   17  --   1.84583983E+02  1.68087507E+01 -2.04758003E-01  7.15270655E+00
  3    3    3      Cl   17  --   1.84796948E+02  1.68857709E+01 -1.83610327E-01  7.14238328E+00
  4    4    4      Cl   17  --   1.79803019E+02  1.68256234E+01 -2.18056156E-01  7.15524679E+00
  5    5    5      I    53  --   2.64803277E+02  5.29572940E+01  5.41783026E-01  7.05378045E+00
  6    6    6      I    53  --   2.69290666E+02  5.10362428E+01  5.33926117E-01  7.05999274E+00
  7    7    7      I    53  --   2.75493577E+02  5.16710532E+01  5.63434009E-01  7.04607679E+00
  8    8    8      I    53  --   2.66467053E+02  5.14936035E+01  4.97863093E-01  7.06154708E+00
  9    9    9      I    53  --   2.69348423E+02  5.11386983E+01  5.25677435E-01  7.05090402E+00
  10   10   10     I    53  --   2.76987454E+02  5.14144260E+01  5.72090464E-01  7.04812915E+00
  11   11   11     I    53  --   2.66986960E+02  5.14300442E+01  5.34306958E-01  7.06088181E+00
  12   12   12     I    53  --   2.72601691E+02  5.33806610E+01  6.14111627E-01  7.03514008E+00
  13   13   13     I    53  --   2.66697964E+02  5.13822978E+01  5.46118218E-01  7.05034605E+00
  14   14   14     I    53  --   2.75284766E+02  5.18705673E+01  5.35082629E-01  7.06035802E+00
  15   15   15     I    53  --   2.75115638E+02  5.09714760E+01  5.58315811E-01  7.04814202E+00
  16   16   16     I    53  --   2.73754753E+02  5.11906911E+01  5.34743369E-01  7.05802047E+00
  17   17   17     I    53  --   2.70254658E+02  5.24916992E+01  5.61049771E-01  7.04877311E+00
  18   18   18     I    53  --   2.76387063E+02  5.14379677E+01  5.65737008E-01  7.05135209E+00
  19   19   19     I    53  --   2.74495840E+02  5.12214377E+01  5.42254930E-01  7.05665710E+00
  20   20   20     I    53  --   2.71923789E+02  5.16162716E+01  6.01512958E-01  7.03807446E+00
  21   21   21     Au   79  --   1.62499575E+02  1.66225985E+02 -4.71576505E-01  1.89363596E+01
  22   22   22     Au   79  --   1.64013505E+02  9.79578179E+01 -4.95016221E-01  1.89371321E+01
  23   23   23     Au   79  --   1.64269921E+02  7.47153969E+01 -5.16748080E-01  1.89355360E+01
  24   24   24     Au   79  --   1.64046685E+02  9.05569929E+01 -5.05470600E-01  1.89373675E+01
  25   25   25     Au   79  --   1.63497456E+02  7.27065843E+01 -5.11713825E-01  1.89351118E+01
  26   26   26     Au   79  --   1.63690919E+02  7.97682907E+01 -5.11880919E-01  1.89382322E+01
  27   27   27     Au   79  --   1.63780550E+02  7.95403134E+01 -5.17900016E-01  1.89360449E+01
  28   28   28     Au   79  --   1.65302490E+02  7.68323074E+01 -2.67730932E-01  1.89201387E+01
  29   29   29     Au   79  --   1.65474848E+02  7.54004874E+01 -2.62462627E-01  1.89183780E+01
  30   30   30     Au   79  --   1.65291802E+02  7.36922958E+01 -2.69903413E-01  1.89188290E+01
  31   31   31     Au   79  --   1.67869572E+02  7.62929624E+01 -3.91720395E-03  1.89010965E+01
  32   32   32     Au   79  --   1.63962900E+02  7.46875314E+01 -5.08798136E-01  1.89357313E+01
  33   33   33     Au   79  --   1.63497875E+02  7.86049341E+01 -5.07734509E-01  1.89359660E+01
  34   34   34     Au   79  --   1.64600865E+02  2.71708785E+02 -3.88860578E-01  1.89343658E+01
  35   35   35     Au   79  --   1.64076870E+02  7.31993416E+01 -5.19213702E-01  1.89348067E+01
  36   36   36     Au   79  --   1.64697426E+02  7.86213893E+01 -5.01838623E-01  1.89353127E+01
  37   37   37     Au   79  --   1.63646211E+02  7.30765873E+01 -5.14944569E-01  1.89359408E+01
  38   38   38     Au   79  --   1.64881276E+02  7.77255121E+01 -2.56356488E-01  1.89183573E+01
  39   39   39     Au   79  --   1.64817604E+02  7.42480796E+01 -2.72213755E-01  1.89191637E+01
  40   40   40     Au   79  --   1.65714389E+02  9.61150494E+01 -2.45467289E-01  1.89189571E+01
------------------------------------------------------------------------------------------------
  Sum                            8.37095896E+03  2.75580909E+03 -9.96178678E-09  5.19999997E+02
```

critic2 took 13.9 s, reading the grids included, with 16 threads (AMD EPYC).

| Element | Valence | Mean N | Hirshfeld charge (e) | Bader charge (e) |
| --- | --- | --- | --- | --- |
| Au | 19 | 18.929 | +0.071 | +0.093 |
| I | 7 | 7.052 | -0.052 | -0.019 |
| Cl | 7 | 7.147 | -0.147 | -0.389 |

The nominal charges are oxidation states that were assumed with the composition, and not calculated, so they need not be this structure's. Against them the mean Bader charges are Au +0.09 for +1 (9%), I -0.02 for -1 (2%) and Cl -0.39 for -1 (39%).

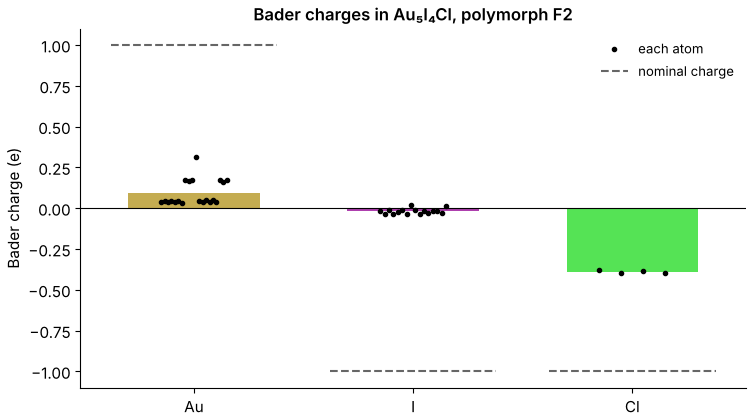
Ordering F2-64 (P1). The Bader charge of each atom (dots) and each element's mean (bars), with the assumed nominal charges (dashed).

Neighbours are pairs with no third atom in the sphere that they span, and within 1.2 times either atom's nearest distance, with each distance scaled by the two covalent radii. A contact with under a fifth of the density of the densest one between the same elements is left out, as is one whose line dips twice. Along each pair's straight line the density of all electrons was interpolated, and its least value found. That lies close to the bond critical point of an unbent bond. It is low where closed shells touch, and higher where electrons are shared. Its place divides the distance into two radii.

| Pair | Distance (Å) | In the cell | Least density (e/Å³) | First radius (Å) | Second radius (Å) |
| --- | --- | --- | --- | --- | --- |
| Au11–Cl1 | 2.356 | 1 | 0.623 | 1.18 | 1.18 |
| Au11–Cl3 | 2.359 | 1 | 0.619 | 1.18 | 1.18 |
| Au8–Cl2 | 2.397 | 1 | 0.570 | 1.20 | 1.20 |
| Au18–Cl4 | 2.401 | 1 | 0.565 | 1.20 | 1.20 |
| Au10–Cl1 | 2.402 | 1 | 0.562 | 1.20 | 1.20 |
| Au19–Cl2 | 2.402 | 1 | 0.563 | 1.20 | 1.20 |
| Au9–Cl4 | 2.404 | 1 | 0.561 | 1.20 | 1.20 |
| Au20–Cl3 | 2.406 | 1 | 0.557 | 1.20 | 1.20 |
| Au19–I16 | 2.603 | 1 | 0.542 | 1.28 | 1.33 |
| Au8–I8 | 2.604 | 1 | 0.541 | 1.28 | 1.33 |
| Au10–I1 | 2.604 | 1 | 0.541 | 1.28 | 1.33 |
| Au9–I8 | 2.605 | 1 | 0.540 | 1.28 | 1.33 |
| Au20–I9 | 2.610 | 1 | 0.536 | 1.28 | 1.33 |
| Au18–I16 | 2.611 | 1 | 0.535 | 1.28 | 1.33 |
| Au7–I6 | 2.622 | 1 | 0.521 | 1.28 | 1.34 |
| Au15–I13 | 2.623 | 1 | 0.519 | 1.29 | 1.34 |
| Au14–I5 | 2.626 | 1 | 0.517 | 1.29 | 1.34 |
| Au17–I15 | 2.626 | 1 | 0.517 | 1.29 | 1.34 |
| Au3–I3 | 2.627 | 1 | 0.516 | 1.29 | 1.34 |
| Au16–I14 | 2.627 | 1 | 0.516 | 1.29 | 1.34 |
| Au14–I4 | 2.628 | 1 | 0.514 | 1.29 | 1.34 |
| Au16–I7 | 2.628 | 1 | 0.514 | 1.29 | 1.34 |
| Au5–I12 | 2.631 | 1 | 0.512 | 1.29 | 1.34 |
| Au3–I2 | 2.632 | 1 | 0.511 | 1.29 | 1.34 |
| Au7–I7 | 2.633 | 1 | 0.510 | 1.29 | 1.34 |
| Au12–I11 | 2.633 | 1 | 0.510 | 1.29 | 1.34 |
| Au13–I11 | 2.633 | 1 | 0.511 | 1.29 | 1.34 |
| Au4–I13 | 2.634 | 1 | 0.510 | 1.29 | 1.34 |
| Au1–I9 | 2.635 | 1 | 0.507 | 1.29 | 1.34 |
| Au1–I1 | 2.635 | 1 | 0.507 | 1.29 | 1.34 |
| Au5–I5 | 2.635 | 1 | 0.509 | 1.29 | 1.34 |
| Au13–I10 | 2.636 | 1 | 0.508 | 1.29 | 1.34 |
| Au15–I4 | 2.636 | 1 | 0.507 | 1.29 | 1.34 |
| Au2–I3 | 2.637 | 1 | 0.507 | 1.29 | 1.34 |
| Au12–I2 | 2.638 | 1 | 0.505 | 1.29 | 1.35 |
| Au6–I15 | 2.639 | 1 | 0.505 | 1.29 | 1.35 |
| Au2–I10 | 2.640 | 1 | 0.504 | 1.29 | 1.35 |
| Au4–I12 | 2.640 | 1 | 0.504 | 1.29 | 1.35 |
| Au17–I14 | 2.641 | 1 | 0.504 | 1.29 | 1.35 |
| Au6–I6 | 2.644 | 1 | 0.501 | 1.30 | 1.35 |
| Au18–Au9 | 2.873 | 1 | 0.272 | 1.44 | 1.44 |
| Au19–Au8 | 2.876 | 1 | 0.271 | 1.44 | 1.44 |
| Au16–Au17 | 2.885 | 1 | 0.278 | 1.44 | 1.44 |
| Au14–Au15 | 2.888 | 1 | 0.276 | 1.44 | 1.44 |
| Au16–Au7 | 2.891 | 1 | 0.275 | 1.45 | 1.45 |
| Au11–Au20 | 2.906 | 1 | 0.257 | 1.45 | 1.45 |
| Au12–Au3 | 2.906 | 1 | 0.268 | 1.45 | 1.45 |
| Au14–Au5 | 2.906 | 1 | 0.268 | 1.45 | 1.45 |
| Au10–Au11 | 2.907 | 1 | 0.256 | 1.45 | 1.45 |
| Au13–Au2 | 2.908 | 1 | 0.267 | 1.45 | 1.45 |
| Au1–Au20 | 2.918 | 1 | 0.263 | 1.46 | 1.46 |
| Au4–Au5 | 2.921 | 1 | 0.261 | 1.46 | 1.46 |
| Au2–Au3 | 2.924 | 1 | 0.260 | 1.46 | 1.46 |
| Au12–Au13 | 2.924 | 1 | 0.259 | 1.46 | 1.46 |
| Au6–Au7 | 2.926 | 1 | 0.259 | 1.46 | 1.46 |
| Au1–Au10 | 2.932 | 1 | 0.257 | 1.47 | 1.47 |
| Au15–Au4 | 2.948 | 1 | 0.249 | 1.47 | 1.47 |
| Au8–Au9 | 2.956 | 1 | 0.247 | 1.48 | 1.48 |
| Au18–Au19 | 2.958 | 1 | 0.246 | 1.48 | 1.48 |
| Au17–Au6 | 2.961 | 1 | 0.243 | 1.48 | 1.48 |
| Au18–Au5 | 3.000 | 1 | 0.220 | 1.50 | 1.50 |
| Au10–Au5 | 3.002 | 1 | 0.219 | 1.50 | 1.50 |
| Au12–Au19 | 3.002 | 1 | 0.219 | 1.50 | 1.50 |
| Au4–Au9 | 3.007 | 1 | 0.217 | 1.50 | 1.50 |
| Au15–Au20 | 3.007 | 1 | 0.217 | 1.50 | 1.50 |
| Au3–Au6 | 3.008 | 1 | 0.216 | 1.50 | 1.50 |
| Au10–Au7 | 3.011 | 1 | 0.215 | 1.51 | 1.51 |
| Au12–Au17 | 3.011 | 1 | 0.215 | 1.51 | 1.51 |
| Au17–Au20 | 3.011 | 1 | 0.215 | 1.51 | 1.51 |
| Au11–Au14 | 3.012 | 1 | 0.214 | 1.51 | 1.51 |
| Au13–Au18 | 3.014 | 1 | 0.214 | 1.51 | 1.51 |
| Au1–Au6 | 3.015 | 1 | 0.213 | 1.51 | 1.51 |
| Au15–Au8 | 3.018 | 1 | 0.212 | 1.51 | 1.51 |
| Au11–Au16 | 3.019 | 1 | 0.212 | 1.51 | 1.51 |
| Au2–Au7 | 3.021 | 1 | 0.211 | 1.51 | 1.51 |
| Au2–Au9 | 3.021 | 1 | 0.211 | 1.51 | 1.51 |
| Au3–Au8 | 3.025 | 1 | 0.209 | 1.51 | 1.51 |
| Au14–Au19 | 3.029 | 1 | 0.208 | 1.51 | 1.51 |
| Au1–Au4 | 3.030 | 1 | 0.207 | 1.51 | 1.51 |
| Au13–Au16 | 3.030 | 1 | 0.207 | 1.51 | 1.51 |

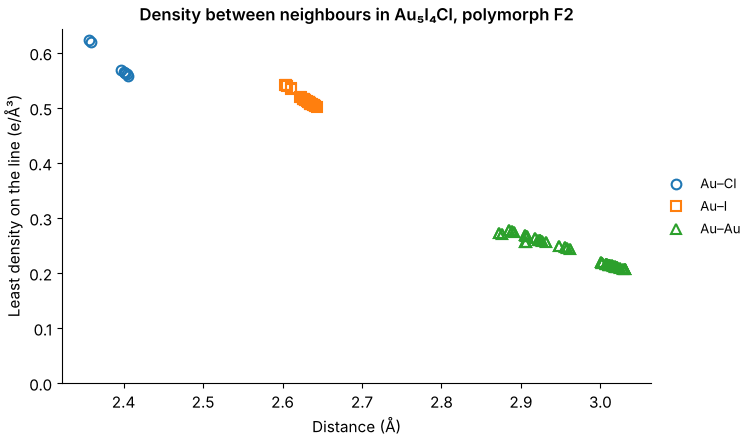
Ordering F2-64 (P1). The least electron density on the straight line between each pair of neighbours, against their distance.

This is the density in e/Å³ along the densest contact of each pair of elements, against the share of the way from the first atom to the second.

| Share | Au–Cl, 2.36 Å | Au–I, 2.60 Å | Au–Au, 2.89 Å |
| --- | --- | --- | --- |
| 0.15 | 39.5 | 26.8 | 19.2 |
| 0.20 | 14.9 | 11.1 | 8.11 |
| 0.25 | 7.3 | 5.04 | 3.49 |
| 0.30 | 3.52 | 2.33 | 1.56 |
| 0.35 | 1.76 | 1.19 | 0.776 |
| 0.40 | 0.998 | 0.738 | 0.447 |
| 0.45 | 0.697 | 0.572 | 0.313 |
| 0.50 | 0.623 | 0.544 | 0.278 |
| 0.55 | 0.685 | 0.597 | 0.314 |
| 0.60 | 0.852 | 0.722 | 0.448 |
| 0.65 | 1.12 | 0.958 | 0.778 |
| 0.70 | 1.47 | 1.53 | 1.57 |
| 0.75 | 1.84 | 3.4 | 3.49 |
| 0.80 | 2.45 | 10.1 | 8.11 |
| 0.85 | 6.96 | 27.7 | 19.2 |

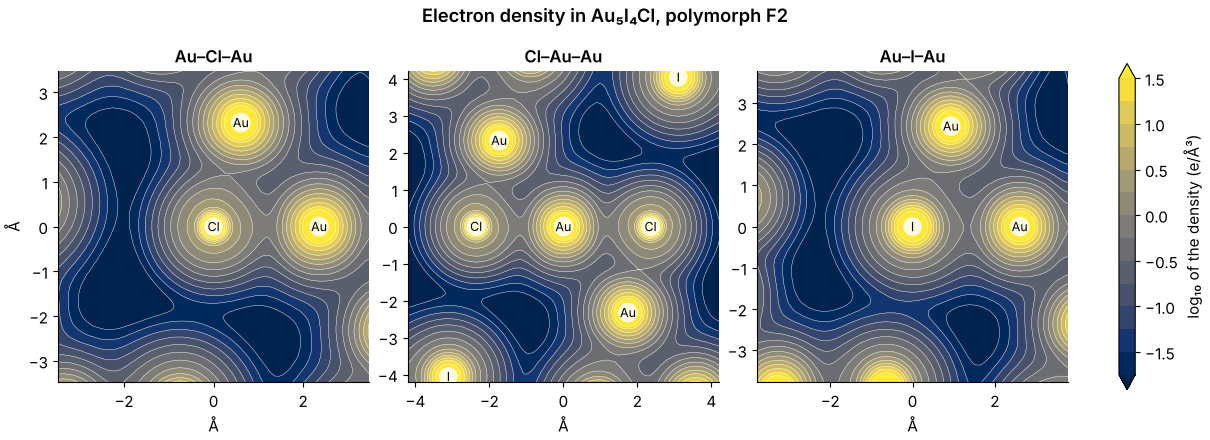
Ordering F2-64 (P1). The density of all electrons in planes through Au–Cl–Au, Cl–Au–Au and Au–I–Au, with contours a quarter of a decade apart. Atoms within 0.35 Å of a plane are labelled.

The electron localisation function, ELF, is near 1 where electrons pair, 0.5 in a uniform gas, and near 0 between closed shells. It was found from the smooth valence orbitals on a grid of 70×70×70 points, so it is only qualitative near a nucleus, and means nothing inside the cores. These are its values along the same lines.

| Share | Au–Cl | Au–I | Au–Au |
| --- | --- | --- | --- |
| 0.25 | 0.57 | 0.53 | 0.54 |
| 0.30 | 0.47 | 0.41 | 0.44 |
| 0.35 | 0.33 | 0.30 | 0.33 |
| 0.40 | 0.23 | 0.25 | 0.25 |
| 0.45 | 0.20 | 0.32 | 0.20 |
| 0.50 | 0.31 | 0.50 | 0.19 |
| 0.55 | 0.54 | 0.68 | 0.21 |
| 0.60 | 0.73 | 0.77 | 0.26 |
| 0.65 | 0.82 | 0.80 | 0.33 |
| 0.70 | 0.83 | 0.79 | 0.44 |
| 0.75 | 0.79 | 0.74 | 0.54 |

| Pair | Mean ELF where the density is least |
| --- | --- |
| Au–Cl | 0.29 |
| Au–I | 0.44 |
| Au–Au | 0.16 |

Its maxima above 0.6 that lie over 0.45 Å from every nucleus mark bonding pairs, lone pairs, or the closed outer shell of an anion or a cation. One this close to a heavy atom can lie inside its core. In a void with almost no density the function is unreliable. Those over 0.5 Å beyond the nearest atom's covalent radius aren't listed. This is the highest beside each site.

| Nearest site | ELF | Fractional position | Distance (Å) | Next nearest | Its distance (Å) |
| --- | --- | --- | --- | --- | --- |
| I16 | 0.94 | 0.071 0.614 0.371 | 0.96 | Au18 | 2.95 |
| I8 | 0.94 | 0.571 0.114 0.371 | 0.98 | Au8 | 2.91 |
| I9 | 0.94 | 0.443 0.514 0.900 | 0.95 | Au1 | 2.90 |
| I10 | 0.93 | 0.843 0.300 0.300 | 0.95 | Au2 | 2.94 |
| I1 | 0.93 | 0.414 0.886 0.614 | 0.98 | Au10 | 3.01 |
| I12 | 0.93 | 0.786 0.529 0.586 | 0.94 | Au5 | 2.95 |
| I2 | 0.93 | 0.386 0.700 0.171 | 1.03 | Au12 | 3.08 |
| I15 | 0.93 | 0.114 0.786 0.829 | 1.06 | Au17 | 3.03 |
| I13 | 0.93 | 0.257 0.386 0.300 | 0.95 | Au4 | 2.92 |
| I14 | 0.93 | 0.171 0.300 0.971 | 0.98 | Au16 | 2.97 |
| I5 | 0.93 | 0.757 0.886 0.286 | 1.03 | Au5 | 3.01 |
| I4 | 0.93 | 0.243 0.100 0.714 | 1.00 | Au14 | 3.04 |
| I11 | 0.93 | 0.829 0.700 0.043 | 1.01 | Au12 | 2.96 |
| I3 | 0.93 | 0.314 0.186 0.043 | 1.03 | Au3 | 2.97 |
| I7 | 0.93 | 0.657 0.200 0.700 | 0.93 | Au16 | 2.92 |
| I6 | 0.93 | 0.671 0.914 0.100 | 1.00 | Au7 | 3.02 |
| Cl1 | 0.92 | 0.929 0.000 0.871 | 0.80 | Au10 | 2.68 |
| Cl3 | 0.92 | 0.971 0.300 0.529 | 0.75 | Au20 | 2.64 |
| Cl4 | 0.92 | 0.529 0.571 0.214 | 0.77 | Au18 | 2.77 |
| Cl2 | 0.92 | 0.043 0.071 0.229 | 0.78 | Au8 | 2.64 |
| Au11 | 0.64 | 0.929 0.100 0.686 | 0.50 | Cl1 | 2.05 |
| Au8 | 0.64 | 0.257 0.057 0.271 | 0.51 | Cl2 | 2.04 |
| Au18 | 0.64 | 0.757 0.557 0.271 | 0.50 | Cl4 | 2.09 |
| Au10 | 0.64 | 0.743 0.914 0.686 | 0.49 | Cl1 | 2.09 |
| Au9 | 0.64 | 0.514 0.371 0.286 | 0.50 | Cl4 | 2.12 |
| Au19 | 0.64 | 0.057 0.900 0.300 | 0.50 | Cl2 | 2.02 |
| Au20 | 0.64 | 0.186 0.400 0.657 | 0.51 | Cl3 | 2.15 |
| Au5 | 0.64 | 0.729 0.700 0.486 | 0.51 | I12 | 2.34 |
| Au12 | 0.64 | 0.057 0.686 0.114 | 0.49 | I11 | 2.33 |
| Au13 | 0.64 | 0.871 0.500 0.114 | 0.50 | I11 | 2.33 |
| Au3 | 0.64 | 0.371 0.000 0.114 | 0.52 | I3 | 2.32 |
| Au6 | 0.64 | 0.357 0.786 0.914 | 0.51 | I15 | 2.36 |
| Au16 | 0.64 | 0.943 0.314 0.886 | 0.49 | I14 | 2.35 |
| Au17 | 0.64 | 0.171 0.600 0.914 | 0.52 | I15 | 2.32 |
| Au15 | 0.64 | 0.271 0.300 0.514 | 0.52 | I13 | 2.32 |
| Au4 | 0.64 | 0.457 0.486 0.514 | 0.50 | I13 | 2.37 |
| Au2 | 0.64 | 0.557 0.157 0.071 | 0.52 | I3 | 2.28 |
| Au1 | 0.64 | 0.471 0.700 0.714 | 0.50 | I1 | 2.38 |
| Au14 | 0.64 | 0.043 0.014 0.486 | 0.49 | I4 | 2.38 |
| Au7 | 0.64 | 0.614 0.071 0.886 | 0.50 | I7 | 2.34 |

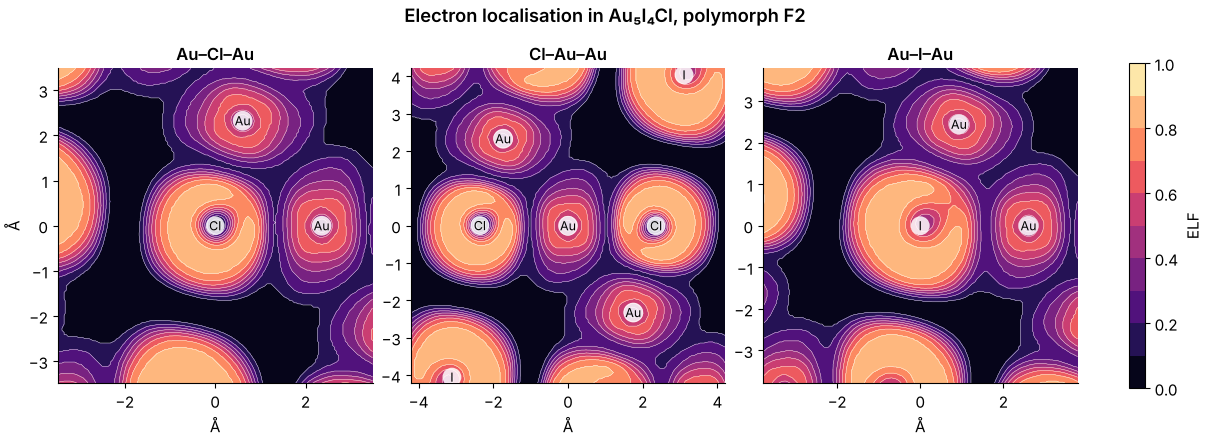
Ordering F2-64 (P1). The electron localisation function of the valence electrons in planes through Au–Cl–Au, Cl–Au–Au and Au–I–Au. Atoms within 0.35 Å of a plane are labelled, and values inside their cores mean nothing. Any specks or ragged edges where the density is low are numerical noise.

VASP averages an electron's electrostatic energy in the smooth density over a small sphere round each nucleus. Between atoms of one element, a lower energy tends to bind the core electrons more tightly. It isn't a core level, which also feels exchange and correlation, and the true shape of the atom's own shells inside its sphere. So calculated core levels can split by more or less. These are VASP's values in eV, with the atoms in order of atomic number.

```
 average (electrostatic) potential at core
       1-150.8248       2-150.6970       3-150.8574       4-150.7162       5 -97.6395
       6 -97.5529       7 -97.5876       8 -97.5633       9 -97.6139      10 -97.5275
      11 -97.5791      12 -97.6922      13 -97.5904      14 -97.5049      15 -97.5893
      16 -97.5721      17 -97.6319      18 -97.4944      19 -97.5862      20 -97.6858
      21 -95.6513      22 -95.6613      23 -95.6751      24 -95.6717      25 -95.6932
      26 -95.6335      27 -95.6771      28 -95.6456      29 -95.6341      30 -95.6496
      31 -95.6762      32 -95.6674      33 -95.6686      34 -95.6864      35 -95.6929
      36 -95.6659      37 -95.6573      38 -95.6316      39 -95.6448      40 -95.6378
```

| Site | Energy at the core (eV) | Below the element's mean (eV) | Madelung potential of the Bader charges (V) | Of the nominal charges (V) |
| --- | --- | --- | --- | --- |
| Au1 | -95.651 | -0.01 | +0.37 | -3.48 |
| Au2 | -95.661 | 0.00 | -0.07 | -3.37 |
| Au3 | -95.675 | +0.01 | -0.02 | -3.36 |
| Au4 | -95.672 | +0.01 | +0.18 | -3.54 |
| Au5 | -95.693 | +0.03 | +0.18 | -3.60 |
| Au6 | -95.633 | -0.03 | -0.05 | -3.31 |
| Au7 | -95.677 | +0.02 | +0.01 | -3.36 |
| Au8 | -95.646 | -0.02 | -1.04 | -3.98 |
| Au9 | -95.634 | -0.03 | -1.01 | -3.94 |
| Au10 | -95.650 | -0.01 | -1.01 | -3.92 |
| Au11 | -95.676 | +0.02 | -2.50 | -4.50 |
| Au12 | -95.667 | +0.01 | -0.12 | -3.34 |
| Au13 | -95.669 | +0.01 | -0.03 | -3.40 |
| Au14 | -95.686 | +0.03 | +0.04 | -3.75 |
| Au15 | -95.693 | +0.03 | +0.22 | -3.66 |
| Au16 | -95.666 | 0.00 | -0.16 | -3.44 |
| Au17 | -95.657 | 0.00 | -0.05 | -3.40 |
| Au18 | -95.632 | -0.03 | -1.12 | -3.95 |
| Au19 | -95.645 | -0.02 | -1.01 | -3.98 |
| Au20 | -95.638 | -0.02 | -1.01 | -3.92 |
| I1 | -97.639 | +0.05 | +0.77 | +6.93 |
| I2 | -97.553 | -0.04 | +0.33 | +6.80 |
| I3 | -97.588 | 0.00 | -0.14 | +6.77 |
| I4 | -97.563 | -0.02 | +0.60 | +6.59 |
| I5 | -97.614 | +0.03 | +0.12 | +6.58 |
| I6 | -97.528 | -0.06 | -0.28 | +6.72 |
| I7 | -97.579 | -0.01 | +0.47 | +6.78 |
| I8 | -97.692 | +0.10 | +0.60 | +7.11 |
| I9 | -97.590 | 0.00 | +0.29 | +6.70 |
| I10 | -97.505 | -0.08 | +0.10 | +6.62 |
| I11 | -97.589 | 0.00 | -0.16 | +6.76 |
| I12 | -97.572 | -0.02 | +0.35 | +6.71 |
| I13 | -97.632 | +0.04 | +0.07 | +6.72 |
| I14 | -97.494 | -0.09 | -0.22 | +6.55 |
| I15 | -97.586 | 0.00 | +0.21 | +6.92 |
| I16 | -97.686 | +0.10 | +0.57 | +7.04 |
| Cl1 | -150.825 | +0.05 | +2.44 | +8.07 |
| Cl2 | -150.697 | -0.08 | +2.16 | +7.74 |
| Cl3 | -150.857 | +0.08 | +2.83 | +8.17 |
| Cl4 | -150.716 | -0.06 | +2.40 | +7.77 |

The Madelung potentials are Ewald sums over point charges at the other nuclei. A higher one binds electrons more tightly, but it leaves out the atom's own charge and the shapes of its neighbours, so it need not follow small shifts. Their energy, E = ½ Σ qV, is -0.07 eV per atom with the Bader charges and -2.67 with the nominal ones.

### Ordering F2-1 (C2/m)

The cell has 20 atoms, and these vectors in Å, which fix the axes x, y and z and all fractional coordinates: a₁ = (0.0000, 5.8217, 0.0000); a₂ = (-0.5723, 0.0000, 9.2806); a₃ = (11.5061, -2.9108, 0.1961). The density is that of r²SCAN+rVV10 in VASP at 600 eV, on a 4×3×2 mesh of k-points, and is tabulated on a grid of 90×144×180 points.

```
       N       E                     dE             d eps       ncg     rms          rms(c)
DAV:   1    -0.702381930215E+03   -0.70238E+03   -0.60514E+00  5284   0.263E+01    0.150E+01
DAV:   2    -0.702291897358E+03    0.90033E-01   -0.42676E-01  6160   0.623E+00    0.797E+00
DAV:   3    -0.702275892669E+03    0.16005E-01   -0.18792E-01  6496   0.246E+00    0.154E+00
DAV:   4    -0.702275933067E+03   -0.40398E-04   -0.32708E-02  5976   0.188E+00    0.810E-01
DAV:   5    -0.702276090781E+03   -0.15771E-03   -0.36820E-03  6696   0.401E-01    0.265E-01
DAV:   6    -0.702275974058E+03    0.11672E-03   -0.71137E-04  6072   0.137E-01    0.175E-01
DAV:   7    -0.702275988655E+03   -0.14597E-04   -0.33810E-04  5288   0.104E-01    0.829E-02
DAV:   8    -0.702275980513E+03    0.81415E-05   -0.61559E-05  3920   0.573E-02    0.391E-02
DAV:   9    -0.702275983463E+03   -0.29503E-05   -0.24294E-05  2832   0.239E-02
   1 F= -.70227598E+03 E0= -.70227598E+03  d E =-.496464E-73
```

This is critic2's table, with the atoms in order of atomic number. Volumes are in bohr³, each of 0.14818 Å³. The last column has the valence electrons in each basin, and the columns cp, ncp and mult, which label the sites, aren't used. Nor are Pop and Lap, the sums of the whole density and its Laplacian, which the cusps spoil.

```
* Integrated atomic properties
# Integrable properties 1 to 4
# Id   cp   ncp   Name  Z   mult     Volume            Pop             Lap          electrons
  1    1    1      Cl   17  --   2.03220055E+02  1.71946997E+01 -1.45830095E+01  7.39149503E+00
  2    2    1      Cl   17  --   2.03220053E+02  1.71942282E+01 -1.45819736E+01  7.39149498E+00
  3    3    2      I    53  --   2.68602700E+02  5.17353250E+01 -3.42264456E+02  6.99250592E+00
  4    4    3      I    53  --   2.77690973E+02  5.47878500E+01 -2.18804002E+00  7.01642832E+00
  5    5    4      I    53  --   2.72299206E+02  5.14224952E+01  7.73410627E+00  7.03941133E+00
  6    6    5      I    53  --   2.77137353E+02  5.17219120E+01  3.53943203E+01  7.01836513E+00
  7    7    5      I    53  --   2.77137381E+02  5.17208981E+01  3.53943499E+01  7.01836624E+00
  8    8    4      I    53  --   2.72299168E+02  5.14230575E+01  7.73438940E+00  7.03940987E+00
  9    9    3      I    53  --   2.77691015E+02  5.48004957E+01 -2.18934070E+00  7.01642989E+00
  10   10   2      I    53  --   2.68602741E+02  5.17370045E+01 -3.42267042E+02  6.99250753E+00
  11   11   6      Au   79  --   1.57869471E+02  7.43366872E+01  2.23413516E+02  1.88374581E+01
  12   12   7      Au   79  --   1.61510769E+02  7.74414376E+01 -8.20371754E+00  1.89534078E+01
  13   13   7      Au   79  --   1.63028726E+02  7.74571051E+01  7.24297665E-01  1.89636349E+01
  14   14   8      Au   79  --   1.61086015E+02  3.77176672E+03 -1.49195737E+02  1.89533593E+01
  15   15   8      Au   79  --   1.61925872E+02  3.77177278E+03  3.23816876E+02  1.89594950E+01
  16   16   7      Au   79  --   1.61510767E+02  7.74459577E+01 -8.20457870E+00  1.89534077E+01
  17   17   7      Au   79  --   1.63028725E+02  7.74621910E+01  7.24220393E-01  1.89636348E+01
  18   18   6      Au   79  --   1.56929640E+02  7.43285917E+01  1.26612374E+01  1.88308638E+01
  19   19   6      Au   79  --   1.57869443E+02  7.43352376E+01  2.23416827E+02  1.88374570E+01
  20   20   6      Au   79  --   1.56929653E+02  7.43277964E+01  1.26637552E+01  1.88308644E+01
------------------------------------------------------------------------------------------------
  Sum                            4.19958973E+03  8.60441246E+03 -9.01041197E-09  2.59999997E+02
```

critic2 took 5.9 s, reading the grids included, with 16 threads (AMD EPYC).

The basins hold 260.000 of the cell's 260 valence electrons, and fill 622.32 of its 622.31 Å³. An atom's charge is the valence count that the calculation gives it, less the electrons N in its basin. Its radius is that of a sphere of the basin's volume.

| Site | Atoms | Fractional position | Valence | N | Charge (e) | Volume (Å³) | Radius (Å) |
| --- | --- | --- | --- | --- | --- | --- | --- |
| Au1 | 4 | 0.896 0.198 0.300 | 19 | 18.834 | +0.166 | 23.32 | 1.77 |
| Au2 | 4 | 0.199 0.601 0.899 | 19 | 18.959 | +0.042 | 24.05 | 1.79 |
| Au3 | 2 | 0.000 0.000 0.500 | 19 | 18.956 | +0.044 | 23.93 | 1.79 |
| I1 | 2 | 0.091 0.014 0.181 | 7 | 6.992 | +0.008 | 39.80 | 2.12 |
| I2 | 2 | 0.880 0.431 0.760 | 7 | 7.016 | -0.016 | 41.15 | 2.14 |
| I3 | 2 | 0.516 0.778 0.032 | 7 | 7.039 | -0.039 | 40.35 | 2.13 |
| I4 | 2 | 0.697 0.796 0.395 | 7 | 7.018 | -0.018 | 41.07 | 2.14 |
| Cl | 2 | 0.704 0.363 0.407 | 7 | 7.391 | -0.391 | 30.11 | 1.93 |

For an error bar the charges were found again in r²SCAN with lighter settings: 500 eV, a 2×2×1 mesh, a grid of 72×120×144 points and no rVV10.

```
* Integrated atomic properties
# Integrable properties 1 to 4
# Id   cp   ncp   Name  Z   mult     Volume            Pop             Lap          electrons
  1    1    1      Cl   17  --   2.03487874E+02  1.66564108E+01  3.24678873E+00  7.39456505E+00
  2    2    1      Cl   17  --   2.03487873E+02  1.66567268E+01  3.24783023E+00  7.39456501E+00
  3    3    2      I    53  --   2.69064525E+02  5.03512919E+01 -3.66833347E+02  6.99951730E+00
  4    4    3      I    53  --   2.78229453E+02  4.95132131E+01  1.27606942E+00  7.02483385E+00
  5    5    4      I    53  --   2.72791341E+02  5.01586899E+01 -4.08901713E+01  7.04727703E+00
  6    6    5      I    53  --   2.77480769E+02  5.12758929E+01 -3.25875268E+01  7.02547655E+00
  7    7    5      I    53  --   2.77480797E+02  5.12774715E+01 -3.25893597E+01  7.02547767E+00
  8    8    4      I    53  --   2.72791303E+02  5.01593238E+01 -4.08879385E+01  7.04727555E+00
  9    9    3      I    53  --   2.78229495E+02  4.95128820E+01  1.27564285E+00  7.02483544E+00
  10   10   2      I    53  --   2.69064566E+02  5.03503610E+01 -3.66838881E+02  6.99951892E+00
  11   11   6      Au   79  --   1.57459545E+02  7.26186877E+01 -3.02700262E+02  1.88313699E+01
  12   12   7      Au   79  --   1.61065165E+02  7.31304174E+01 -1.48276633E+01  1.89462908E+01
  13   13   7      Au   79  --   1.62564497E+02  7.26664093E+01 -1.26372757E+00  1.89561349E+01
  14   14   8      Au   79  --   1.60706353E+02  7.00935689E+03  1.73303625E+03  1.89465292E+01
  15   15   8      Au   79  --   1.61519430E+02  7.00936299E+03 -3.91050680E+02  1.89523459E+01
  16   16   7      Au   79  --   1.61065164E+02  7.31263243E+01 -1.48265981E+01  1.89462907E+01
  17   17   7      Au   79  --   1.62564496E+02  7.26636757E+01 -1.26581817E+00  1.89561349E+01
  18   18   6      Au   79  --   1.56538775E+02  8.39744541E+01  8.36011498E+01  1.88250948E+01
  19   19   6      Au   79  --   1.57459517E+02  7.26169720E+01 -3.02707638E+02  1.88313689E+01
  20   20   6      Au   79  --   1.56538788E+02  8.39921380E+01  8.35858818E+01  1.88250953E+01
------------------------------------------------------------------------------------------------
  Sum                            4.19958973E+03  1.50594212E+04  5.29850297E-09  2.59999998E+02
```

critic2 took 3.7 s, reading the grids included, with 16 threads (AMD EPYC).

Then they were found with those settings in the hybrid HSE06.

```
       N       E                     dE             d eps       ncg     rms          rms(c)
DAV:   1    -0.345967167282E+02   -0.34597E+02   -0.41433E+00  1908   0.225E+01    0.130E+01
DAV:   2    -0.346696369975E+02   -0.72920E-01   -0.41102E-01  1988   0.291E+00    0.107E+01
DAV:   3    -0.346710186429E+02   -0.13816E-02   -0.33118E-02  2168   0.108E+00    0.789E+00
DAV:   4    -0.346701508448E+02    0.86780E-03   -0.32259E-03  1160   0.493E-01    0.564E+00
DAV:   5    -0.346706431845E+02   -0.49234E-03   -0.74060E-03  1292   0.355E-01    0.433E+00
DAV:   6    -0.346712669506E+02   -0.62377E-03   -0.92120E-04   788   0.269E-01    0.334E+00
DAV:   7    -0.346716442396E+02   -0.37729E-03   -0.74617E-04   716   0.251E-01    0.251E+00
DAV:   8    -0.346719025913E+02   -0.25835E-03   -0.62511E-04   692   0.275E-01    0.193E+00
DAV:   9    -0.346720829234E+02   -0.18033E-03   -0.54636E-04   692   0.221E-01    0.150E+00
DAV:  10    -0.346722075099E+02   -0.12459E-03   -0.42062E-04   692   0.226E-01    0.112E+00
DAV:  11    -0.346722919110E+02   -0.84401E-04   -0.33304E-04   692   0.181E-01    0.900E-01
DAV:  12    -0.346723500603E+02   -0.58149E-04   -0.24173E-04   692   0.166E-01    0.667E-01
DAV:  13    -0.346723882203E+02   -0.38160E-04   -0.17737E-04   692   0.140E-01    0.547E-01
DAV:  14    -0.346724144623E+02   -0.26242E-04   -0.12569E-04   680   0.115E-01
   1 F= -.34672414E+02 E0= -.34672414E+02  d E =-.245127E-26
```

```
* Integrated atomic properties
# Integrable properties 1 to 4
# Id   cp   ncp   Name  Z   mult     Volume            Pop             Lap          electrons
  1    1    1      Cl   17  --   2.03994327E+02  1.66615262E+01  5.01115805E+00  7.39972293E+00
  2    2    1      Cl   17  --   2.03993977E+02  1.66618452E+01  4.86304886E+00  7.39973343E+00
  3    3    2      I    53  --   2.69609729E+02  5.03635554E+01 -5.25262802E+02  7.01177336E+00
  4    4    3      I    53  --   2.78612779E+02  4.95228320E+01  6.59570968E-01  7.03451525E+00
  5    5    4      I    53  --   2.73244793E+02  5.01681925E+01 -3.22754136E+01  7.05680701E+00
  6    6    5      I    53  --   2.77866985E+02  5.12852932E+01 -3.52361479E+01  7.03499911E+00
  7    7    5      I    53  --   2.77867391E+02  5.12868762E+01 -3.52956098E+01  7.03498897E+00
  8    8    4      I    53  --   2.73244345E+02  5.01688216E+01 -3.22052811E+01  7.05681648E+00
  9    9    3      I    53  --   2.78613335E+02  4.95225009E+01  6.60551471E-01  7.03450823E+00
  10   10   2      I    53  --   2.69610232E+02  5.03626288E+01 -5.25802489E+02  7.01176322E+00
  11   11   6      Au   79  --   1.56975293E+02  7.26102248E+01 -1.08960156E+02  1.88227678E+01
  12   12   7      Au   79  --   1.60608564E+02  7.31206965E+01 -1.41978329E+01  1.89364831E+01
  13   13   7      Au   79  --   1.62145449E+02  7.26569788E+01  3.51789537E-01  1.89466139E+01
  14   14   8      Au   79  --   1.60293444E+02  7.00928999E+03  1.66517239E+03  1.89370834E+01
  15   15   8      Au   79  --   1.61119554E+02  7.00929630E+03 -4.03234149E+02  1.89431133E+01
  16   16   7      Au   79  --   1.60608714E+02  7.31166073E+01 -1.42070490E+01  1.89364875E+01
  17   17   7      Au   79  --   1.62145340E+02  7.26542400E+01  3.41851001E-01  1.89466114E+01
  18   18   6      Au   79  --   1.56030093E+02  8.39651978E+01  7.88753323E+01  1.88162213E+01
  19   19   6      Au   79  --   1.56975223E+02  7.26085107E+01 -1.08157613E+02  1.88227635E+01
  20   20   6      Au   79  --   1.56030159E+02  8.39828812E+01  7.88988479E+01  1.88162245E+01
------------------------------------------------------------------------------------------------
  Sum                            4.19958973E+03  1.50593057E+04 -7.20682181E-09  2.59999998E+02
```

The error bar is the root of the sum of the squares of the two changes in each element's mean. It covers the settings and the choice between these two functionals, and not the choice of how to divide space.

| Element | First run (e) | Lighter settings (e) | HSE06 (e) | ± |
| --- | --- | --- | --- | --- |
| Au | +0.092 | +0.098 | +0.108 | 0.011 |
| I | -0.017 | -0.024 | -0.035 | 0.013 |
| Cl | -0.391 | -0.395 | -0.400 | 0.006 |

Hirshfeld's rule divides space otherwise. It shares the density at each point among the atoms in proportion to their free, neutral densities, and usually gives smaller charges. Here it was applied to the smooth valence density of the first run.

```
* Integrated atomic properties
# Integrable properties 1 to 4
# Id   cp   ncp   Name  Z   mult     Volume            Pop             Lap          electrons
  1    1    1      Cl   17  --   1.84280808E+02  1.69533639E+01 -1.97634868E-01  7.15049218E+00
  2    2    1      Cl   17  --   1.84280808E+02  1.69528596E+01 -1.97446840E-01  7.15045937E+00
  3    3    2      I    53  --   2.68258988E+02  5.17661857E+01  5.90689107E-01  7.04306880E+00
  4    4    3      I    53  --   2.77276139E+02  5.48021699E+01  5.75108446E-01  7.04900440E+00
  5    5    4      I    53  --   2.70060805E+02  5.14274826E+01  5.32986651E-01  7.06251211E+00
  6    6    5      I    53  --   2.76794626E+02  5.17349690E+01  7.80105193E-01  7.04961027E+00
  7    7    5      I    53  --   2.76794625E+02  5.17339833E+01  7.79921351E-01  7.04963949E+00
  8    8    4      I    53  --   2.70060805E+02  5.14280114E+01  5.33361698E-01  7.06247729E+00
  9    9    3      I    53  --   2.77276139E+02  5.48148522E+01  5.75181308E-01  7.04904237E+00
  10   10   2      I    53  --   2.68258988E+02  5.17678980E+01  5.90784918E-01  7.04310300E+00
  11   11   6      Au   79  --   1.64712851E+02  7.44288014E+01 -2.46054222E-01  1.89190622E+01
  12   12   7      Au   79  --   1.64753697E+02  7.74419613E+01 -5.02326118E-01  1.89360116E+01
  13   13   7      Au   79  --   1.64753701E+02  7.74474017E+01 -5.08328312E-01  1.89360115E+01
  14   14   8      Au   79  --   1.64190277E+02  3.77176623E+03 -7.62998553E-01  1.89351449E+01
  15   15   8      Au   79  --   1.64190291E+02  3.77176616E+03 -7.95046402E-01  1.89351450E+01
  16   16   7      Au   79  --   1.64753697E+02  7.74464800E+01 -5.02344777E-01  1.89360101E+01
  17   17   7      Au   79  --   1.64753701E+02  7.74524862E+01 -5.08332539E-01  1.89360102E+01
  18   18   6      Au   79  --   1.64712965E+02  7.44273021E+01 -2.45788388E-01  1.89190649E+01
  19   19   6      Au   79  --   1.64712851E+02  7.44273529E+01 -2.46083176E-01  1.89190622E+01
  20   20   6      Au   79  --   1.64712965E+02  7.44265067E+01 -2.45754477E-01  1.89190654E+01
------------------------------------------------------------------------------------------------
  Sum                            4.19958973E+03  8.60441246E+03  6.83043649E-10  2.59999997E+02
```

critic2 took 8.0 s, reading the grids included, with 16 threads (AMD EPYC).

| Element | Valence | Mean N | Hirshfeld charge (e) | Bader charge (e) |
| --- | --- | --- | --- | --- |
| Au | 19 | 18.929 | +0.071 | +0.092 |
| I | 7 | 7.051 | -0.051 | -0.017 |
| Cl | 7 | 7.151 | -0.151 | -0.391 |

The nominal charges are oxidation states that were assumed with the composition, and not calculated, so they need not be this structure's. Against them the mean Bader charges are Au +0.09 for +1 (9%), I -0.02 for -1 (2%) and Cl -0.39 for -1 (39%).

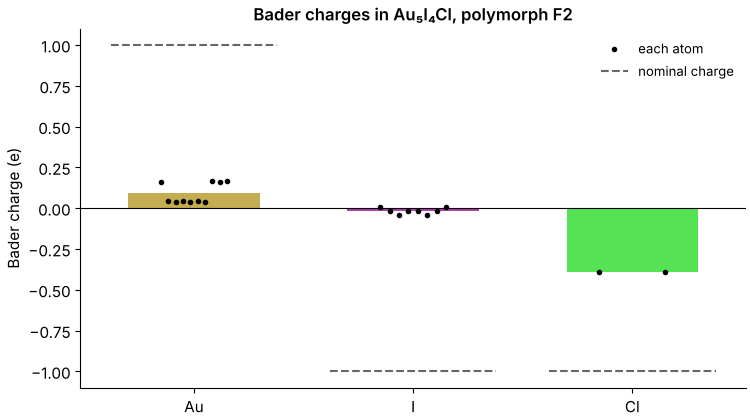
Ordering F2-1 (C2/m). The Bader charge of each atom (dots) and each element's mean (bars), with the assumed nominal charges (dashed).

Neighbours are pairs with no third atom in the sphere that they span, and within 1.2 times either atom's nearest distance, with each distance scaled by the two covalent radii. A contact with under a fifth of the density of the densest one between the same elements is left out, as is one whose line dips twice. Along each pair's straight line the density of all electrons was interpolated, and its least value found. That lies close to the bond critical point of an unbent bond. It is low where closed shells touch, and higher where electrons are shared. Its place divides the distance into two radii.

| Pair | Distance (Å) | In the cell | Least density (e/Å³) | First radius (Å) | Second radius (Å) |
| --- | --- | --- | --- | --- | --- |
| Au1–Cl | 2.400 | 4 | 0.566 | 1.20 | 1.20 |
| Au1–I1 | 2.605 | 4 | 0.540 | 1.28 | 1.33 |
| Au2–I2 | 2.635 | 4 | 0.508 | 1.29 | 1.34 |
| Au2–I3 | 2.636 | 4 | 0.507 | 1.29 | 1.34 |
| Au3–I4 | 2.638 | 4 | 0.506 | 1.29 | 1.35 |
| Au1–Au1 | 2.866 | 2 | 0.275 | 1.43 | 1.43 |
| Au2–Au2 | 2.906 | 2 | 0.268 | 1.45 | 1.45 |
| Au3–Au3 | 2.911 | 2 | 0.265 | 1.46 | 1.46 |
| Au2–Au2 | 2.916 | 2 | 0.263 | 1.46 | 1.46 |
| Au1–Au1 | 2.955 | 2 | 0.247 | 1.48 | 1.48 |
| Au1–Au3 | 3.010 | 4 | 0.215 | 1.50 | 1.50 |
| Au1–Au2 | 3.021 | 4 | 0.210 | 1.51 | 1.51 |
| Au2–Au2 | 3.051 | 2 | 0.199 | 1.53 | 1.53 |

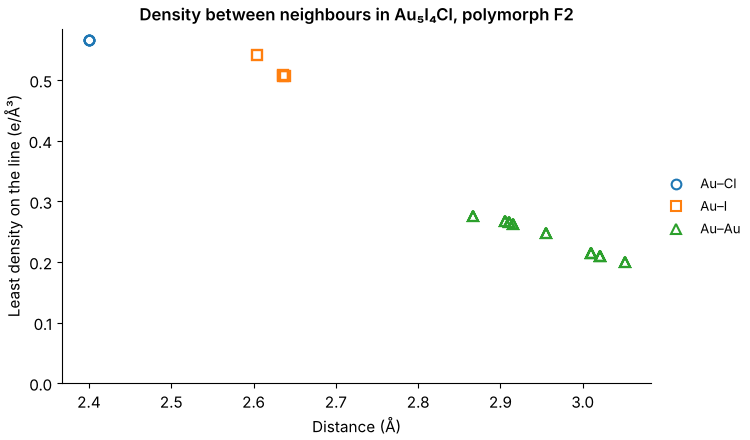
Ordering F2-1 (C2/m). The least electron density on the straight line between each pair of neighbours, against their distance.

This is the density in e/Å³ along the densest contact of each pair of elements, against the share of the way from the first atom to the second.

| Share | Au–Cl, 2.40 Å | Au–I, 2.60 Å | Au–Au, 2.87 Å |
| --- | --- | --- | --- |
| 0.15 | 36.7 | 26.8 | 19.6 |
| 0.20 | 14.2 | 11 | 8.32 |
| 0.25 | 6.91 | 5.03 | 3.6 |
| 0.30 | 3.29 | 2.32 | 1.61 |
| 0.35 | 1.64 | 1.19 | 0.795 |
| 0.40 | 0.918 | 0.735 | 0.452 |
| 0.45 | 0.635 | 0.57 | 0.312 |
| 0.50 | 0.566 | 0.542 | 0.275 |
| 0.55 | 0.627 | 0.595 | 0.312 |
| 0.60 | 0.79 | 0.72 | 0.452 |
| 0.65 | 1.05 | 0.956 | 0.795 |
| 0.70 | 1.41 | 1.52 | 1.61 |
| 0.75 | 1.8 | 3.39 | 3.6 |
| 0.80 | 2.36 | 10 | 8.32 |
| 0.85 | 6.38 | 27.6 | 19.6 |

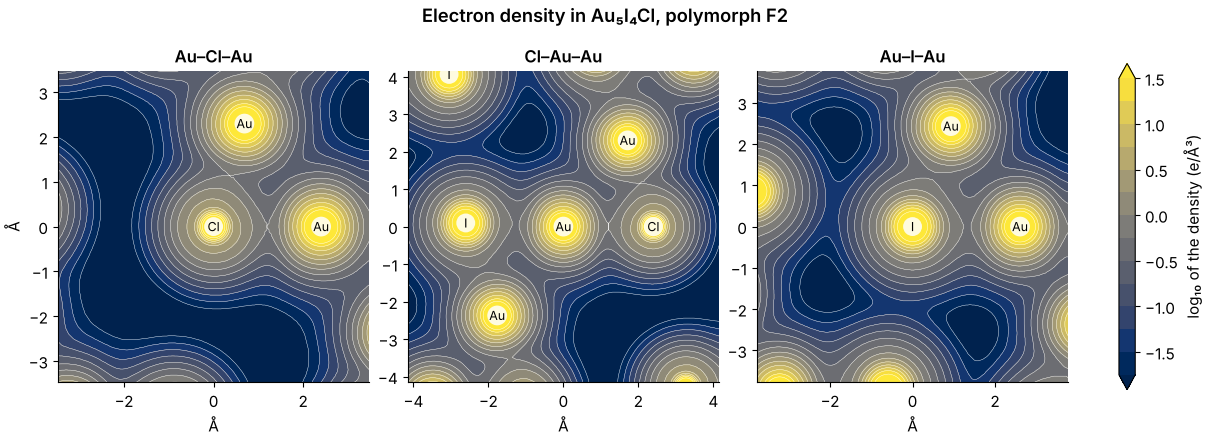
Ordering F2-1 (C2/m). The density of all electrons in planes through Au–Cl–Au, Cl–Au–Au and Au–I–Au, with contours a quarter of a decade apart. Atoms within 0.35 Å of a plane are labelled.

The electron localisation function, ELF, is near 1 where electrons pair, 0.5 in a uniform gas, and near 0 between closed shells. It was found from the smooth valence orbitals on a grid of 36×56×72 points, so it is only qualitative near a nucleus, and means nothing inside the cores. These are its values along the same lines.

| Share | Au–Cl | Au–I | Au–Au |
| --- | --- | --- | --- |
| 0.25 | 0.58 | 0.53 | 0.55 |
| 0.30 | 0.47 | 0.41 | 0.45 |
| 0.35 | 0.34 | 0.30 | 0.34 |
| 0.40 | 0.22 | 0.25 | 0.25 |
| 0.45 | 0.19 | 0.32 | 0.19 |
| 0.50 | 0.29 | 0.50 | 0.17 |
| 0.55 | 0.51 | 0.67 | 0.19 |
| 0.60 | 0.72 | 0.77 | 0.25 |
| 0.65 | 0.81 | 0.80 | 0.34 |
| 0.70 | 0.83 | 0.79 | 0.45 |
| 0.75 | 0.79 | 0.74 | 0.55 |

| Pair | Mean ELF where the density is least |
| --- | --- |
| Au–Cl | 0.29 |
| Au–I | 0.45 |
| Au–Au | 0.16 |

Its maxima above 0.6 that lie over 0.45 Å from every nucleus mark bonding pairs, lone pairs, or the closed outer shell of an anion or a cation. One this close to a heavy atom can lie inside its core. In a void with almost no density the function is unreliable. Those over 0.5 Å beyond the nearest atom's covalent radius aren't listed. This is the highest beside each site.

| Nearest site | ELF | Fractional position | Distance (Å) | Next nearest | Its distance (Å) |
| --- | --- | --- | --- | --- | --- |
| I1 | 0.94 | 0.111 0.929 0.236 | 1.03 | Au1 | 2.95 |
| I2 | 0.93 | 0.167 0.518 0.319 | 1.06 | Au2 | 3.05 |
| I4 | 0.93 | 0.722 0.714 0.444 | 0.97 | Au3 | 3.07 |
| I3 | 0.93 | 0.556 0.732 0.111 | 1.03 | Au2 | 3.05 |
| Cl | 0.92 | 0.722 0.339 0.472 | 0.80 | Au1 | 2.69 |
| Au1 | 0.64 | 0.861 0.196 0.333 | 0.49 | Cl | 2.07 |
| Au3 | 0.64 | 0.917 0.000 0.472 | 0.52 | I4 | 2.31 |
| Au2 | 0.64 | 0.250 0.643 0.889 | 0.52 | I3 | 2.32 |

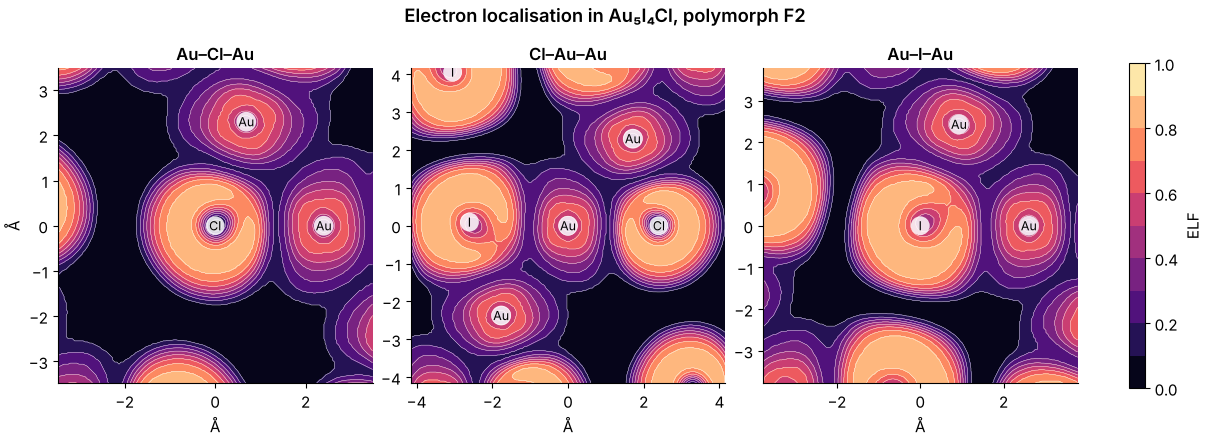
Ordering F2-1 (C2/m). The electron localisation function of the valence electrons in planes through Au–Cl–Au, Cl–Au–Au and Au–I–Au. Atoms within 0.35 Å of a plane are labelled, and values inside their cores mean nothing. Any specks or ragged edges where the density is low are numerical noise.

VASP averages an electron's electrostatic energy in the smooth density over a small sphere round each nucleus. Between atoms of one element, a lower energy tends to bind the core electrons more tightly. It isn't a core level, which also feels exchange and correlation, and the true shape of the atom's own shells inside its sphere. So calculated core levels can split by more or less. These are VASP's values in eV, with the atoms in order of atomic number.

```
 average (electrostatic) potential at core
       1-150.6836       2-150.6844       3 -97.7443       4 -97.6124       5 -97.6292
       6 -97.6016       7 -97.6009       8 -97.6299       9 -97.6117      10 -97.7436
      11 -95.6616      12 -95.7196      13 -95.7196      14 -95.6987      15 -95.6987
      16 -95.7197      17 -95.7196      18 -95.6615      19 -95.6615      20 -95.6616
```

| Site | Energy at the core (eV) | Below the element's mean (eV) | Madelung potential of the Bader charges (V) | Of the nominal charges (V) |
| --- | --- | --- | --- | --- |
| Au1 | -95.662 | -0.03 | -1.10 | -3.98 |
| Au2 | -95.720 | +0.03 | +0.12 | -3.31 |
| Au3 | -95.699 | +0.01 | -0.04 | -3.65 |
| I1 | -97.744 | +0.10 | +0.82 | +7.19 |
| I2 | -97.612 | -0.03 | -0.19 | +6.59 |
| I3 | -97.630 | -0.02 | +0.80 | +7.13 |
| I4 | -97.601 | -0.05 | -0.16 | +6.50 |
| Cl | -150.684 | 0.00 | +1.90 | +7.57 |

The Madelung potentials are Ewald sums over point charges at the other nuclei. A higher one binds electrons more tightly, but it leaves out the atom's own charge and the shapes of its neighbours, so it need not follow small shifts. Their energy, E = ½ Σ qV, is -0.06 eV per atom with the Bader charges and -2.66 with the nominal ones.

### Means over the orderings

The weights are scaled to add to one: 0.389, 0.337 and 0.273. The spread is the weighted standard deviation.

| Element | Bader charge (e) | Spread between orderings (e) | Volume (Å³) |
| --- | --- | --- | --- |
| Au | +0.093 | 0.001 | 23.67 |
| I | -0.018 | 0.001 | 40.31 |
| Cl | -0.391 | 0.001 | 30.26 |

| Pair | Distance (Å) | Least density (e/Å³) | Orderings that have it |
| --- | --- | --- | --- |
| Au–Cl | 2.397 | 0.570 | F2-19 (P1), F2-64 (P1) and F2-1 (C2/m) |
| Au–I | 2.628 | 0.516 | F2-19 (P1), F2-64 (P1) and F2-1 (C2/m) |
| Au–Au | 2.965 | 0.238 | F2-19 (P1), F2-64 (P1) and F2-1 (C2/m) |

## Thermal expansion and heat capacity of polymorph F2

The phonons here are calculated in the learned interatomic potential that was used for the structure search.

A harmonic crystal doesn't expand. A real one does because its frequencies change with strain, so that straining it can lower the phonons' free energy at the cost of some elastic energy. Two routes are taken. The first expands to first order about the static structure, which gives every direction. The second finds the least of the free energy over several volumes, which also gives the bulk modulus against temperature, but it keeps the static shape of the cell at each volume. Neither includes the change of frequency that the phonons' own amplitudes bring.

Polymorph F2 is an ensemble of orderings. The values are for ordering F2-19 (P1, 40 atoms), ordering F2-64 (P1, 40 atoms), ordering F2-1 (C2/m, 20 atoms) and ordering F2-186 (P1, 40 atoms), which stand for 34%, 29%, 24% and 13% of its weight at 300 K, each for itself and for any uncalculated orderings that are assigned to it. Its values are their averages with those weights, scaled to add up to one, at every temperature, and a spread is their weighted standard deviation. Each is a periodic ordering, so disorder within a crystal isn't included.

### Ordering F2-19

The ordering (P1, 40 atoms) was taken from DFT and relaxed again in the learned potential, since phonons need a structure at rest in the forces that are used. Its volume went from 30.870 to 30.447 Å³ per atom, a change of −1.4%, and the furthest that an atom moved within the cell was 0.057 Å. The conventional cell is then a = 10.874, b = 10.832 and c = 11.789 Å, with α = 94.1°, β = 101.4° and γ = 114.7°.

The force constants come from moving each of the 40 atoms of the primitive cell by ±0.02 Å along three axes, in a supercell of 1320 atoms whose shortest repeat is 36.2 Å. On a mesh of 8×8×6 wave vectors, which avoids Γ, the frequencies reach 9.14 THz and average 2.78 THz. The lowest is 0.08 THz, so none is imaginary.

The mesh's modes are spread as follows, per atom of the crystal. Each mode is divided among the elements by their shares of its kinetic energy.

| Frequency (THz) | All | Cl | I | Au |
| --- | --- | --- | --- | --- |
| 0.00 to 0.30 | 0.0107 | 0.0003 | 0.0036 | 0.0069 |
| 0.30 to 0.61 | 0.1070 | 0.0028 | 0.0357 | 0.0686 |
| 0.61 to 0.91 | 0.3245 | 0.0084 | 0.1088 | 0.2072 |
| 0.91 to 1.22 | 0.3160 | 0.0057 | 0.1195 | 0.1908 |
| 1.22 to 1.52 | 0.4503 | 0.0056 | 0.1668 | 0.2778 |
| 1.52 to 1.83 | 0.3081 | 0.0022 | 0.1415 | 0.1644 |
| 1.83 to 2.13 | 0.2460 | 0.0013 | 0.0469 | 0.1978 |
| 2.13 to 2.44 | 0.1375 | 0.0016 | 0.0200 | 0.1158 |
| 2.74 to 3.05 | 0.1000 | 0.0885 | 0.0064 | 0.0052 |
| 3.05 to 3.35 | 0.0469 | 0.0007 | 0.0450 | 0.0012 |
| 3.35 to 3.66 | 0.0906 | 0.0014 | 0.0842 | 0.0050 |
| 3.66 to 3.96 | 0.0469 | 0.0010 | 0.0401 | 0.0058 |
| 3.96 to 4.27 | 0.0781 | 0.0038 | 0.0611 | 0.0133 |
| 4.27 to 4.57 | 0.0688 | 0.0040 | 0.0484 | 0.0164 |
| 4.57 to 4.88 | 0.0687 | 0.0042 | 0.0436 | 0.0209 |
| 4.88 to 5.18 | 0.0661 | 0.0042 | 0.0408 | 0.0212 |
| 5.18 to 5.49 | 0.0620 | 0.0064 | 0.0378 | 0.0178 |
| 5.49 to 5.79 | 0.1117 | 0.0072 | 0.0636 | 0.0409 |
| 5.79 to 6.10 | 0.0414 | 0.0001 | 0.0216 | 0.0198 |
| 6.10 to 6.40 | 0.1187 | 0.0016 | 0.0583 | 0.0589 |
| 6.71 to 7.01 | 0.1000 | 0.0663 | 0.0061 | 0.0276 |
| 8.84 to 9.14 | 0.1000 | 0.0828 | 0.0005 | 0.0167 |

#### Heat capacity and entropy

With x = hν/kT, a mode adds k·x²eˣ/(eˣ − 1)² to the heat capacity, k[x/(eˣ − 1) − ln(1 − e⁻ˣ)] to the entropy, and hν/2 + kT ln(1 − e⁻ˣ) to the free energy. These are averaged over the mesh, and given per atom. The mean square frequency is 12.45 THz², which corresponds to a Debye temperature of (h/k)·√(5⟨ν²⟩/3) = 219 K.

| T (K) | Free energy (meV) | Energy (meV) | Entropy (k) | Cv (k) | Cv (J/(g K)) |
| --- | --- | --- | --- | --- | --- |
| 0 | 17.23 | 17.23 | 0.0000 | 0.0000 | 0.0000 |
| 30 | 16.33 | 18.80 | 0.9564 | 1.3519 | 0.0736 |
| 40 | 15.32 | 20.11 | 1.3894 | 1.6563 | 0.0901 |
| 50 | 13.95 | 21.63 | 1.7845 | 1.8838 | 0.1025 |
| 75 | 9.16 | 26.14 | 2.6281 | 2.2689 | 0.1235 |
| 100 | 2.73 | 31.30 | 3.3150 | 2.4988 | 0.1360 |
| 125 | −5.04 | 36.85 | 3.8891 | 2.6414 | 0.1437 |
| 150 | −13.96 | 42.65 | 4.3794 | 2.7335 | 0.1487 |
| 200 | −34.63 | 54.68 | 5.1820 | 2.8385 | 0.1545 |
| 250 | −58.39 | 67.03 | 5.8218 | 2.8926 | 0.1574 |
| 300 | −84.65 | 79.57 | 6.3522 | 2.9238 | 0.1591 |
| 350 | −113.01 | 92.21 | 6.8045 | 2.9432 | 0.1602 |
| 400 | −143.20 | 104.92 | 7.1984 | 2.9561 | 0.1609 |
| 450 | −174.98 | 117.68 | 7.5471 | 2.9650 | 0.1613 |
| 500 | −208.18 | 130.47 | 7.8598 | 2.9715 | 0.1617 |
| 600 | −278.32 | 156.12 | 8.4024 | 2.9799 | 0.1622 |
| 700 | −352.76 | 181.82 | 8.8622 | 2.9851 | 0.1624 |
| 800 | −430.88 | 207.56 | 9.2610 | 2.9885 | 0.1626 |
| 900 | −512.24 | 233.32 | 9.6132 | 2.9908 | 0.1628 |
| 1000 | −596.46 | 259.10 | 9.9284 | 2.9925 | 0.1628 |

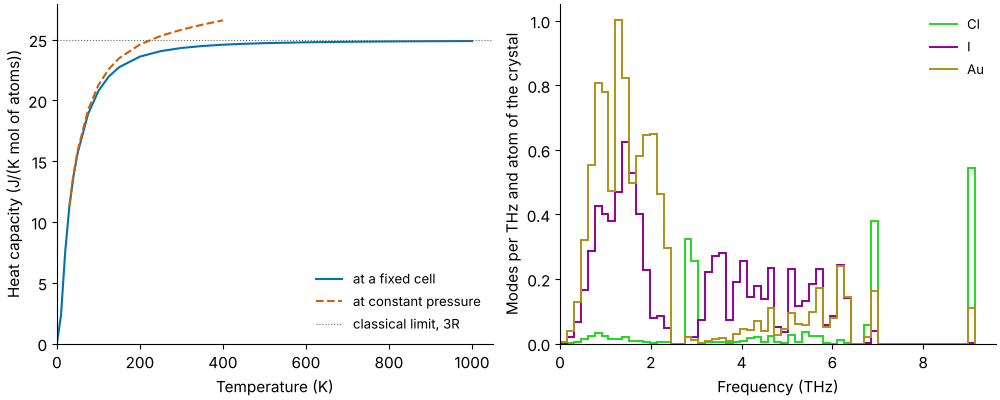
The lattice's heat capacity in ordering F2-19 (left), and the density of the phonons from which it comes, divided among the elements by their shares of each mode's kinetic energy (right). The curve at constant pressure ends before the strain from warming passes 1.7% in the mean or 3% in one direction.

#### Stiffness

The cell was strained by ±0.6% in each of the six Voigt directions, with shears as engineering strains, and its atoms were relaxed each time. x, y and z are the Cartesian axes in which the conventional cell's unit vectors are a = (0.418, −0.908, −0.001), b = (−1.000, 0.000, 0.001), c = (0.070, 0.251, −0.965). Stresses are in GPa, and positive in tension.

| Strain | xx | yy | zz | yz | xz | xy | Energy (meV/atom) | Largest shift (Å) |
| --- | --- | --- | --- | --- | --- | --- | --- | --- |
| +xx | 0.145 | 0.059 | 0.059 | −0.009 | −0.004 | 0.011 | 0.085 | 0.018 |
| −xx | −0.157 | −0.065 | −0.065 | 0.011 | 0.007 | −0.013 | 0.089 | 0.018 |
| +yy | 0.059 | 0.153 | 0.061 | 0.009 | 0.003 | 0.001 | 0.090 | 0.021 |
| −yy | −0.065 | −0.171 | −0.066 | −0.013 | −0.003 | −0.004 | 0.097 | 0.022 |
| +zz | 0.060 | 0.062 | 0.128 | −0.005 | 0.008 | 0.003 | 0.075 | 0.014 |
| −zz | −0.064 | −0.066 | −0.139 | 0.006 | −0.009 | −0.002 | 0.079 | 0.014 |
| +yz | −0.010 | 0.010 | −0.006 | 0.048 | 0.000 | −0.001 | 0.028 | 0.014 |
| −yz | 0.010 | −0.013 | 0.005 | −0.048 | −0.001 | 0.002 | 0.028 | 0.014 |
| +xz | −0.007 | 0.003 | 0.008 | 0.001 | 0.048 | −0.009 | 0.028 | 0.013 |
| −xz | 0.004 | −0.003 | −0.010 | 0.000 | −0.048 | 0.008 | 0.028 | 0.012 |
| +xy | 0.011 | 0.001 | 0.002 | −0.001 | −0.008 | 0.039 | 0.023 | 0.009 |
| −xy | −0.014 | −0.004 | −0.003 | 0.002 | 0.009 | −0.041 | 0.024 | 0.008 |

Each column of the stiffness is the difference between two such stresses over 0.012. So C₁₁ = (0.145 − (−0.157))/0.012 = 25.2 GPa. Making the matrix symmetric and giving it the relaxed structure's symmetry changes no entry by more than 0.1 GPa.

| C (GPa) | xx | yy | zz | yz | xz | xy |
| --- | --- | --- | --- | --- | --- | --- |
| xx | 25.2 | 10.4 | 10.3 | −1.7 | −0.9 | 2.0 |
| yy | 10.4 | 27.0 | 10.6 | 1.9 | 0.5 | 0.4 |
| zz | 10.3 | 10.6 | 22.3 | −0.9 | 1.5 | 0.4 |
| yz | −1.7 | 1.9 | −0.9 | 8.0 | 0.1 | −0.2 |
| xz | −0.9 | 0.5 | 1.5 | 0.1 | 8.1 | −1.4 |
| xy | 2.0 | 0.4 | 0.4 | −0.2 | −1.4 | 6.7 |

Its least eigenvalue is 5.7 GPa, so it resists every strain. Its inverse is the compliance S, and one over the sum of S's upper left nine entries is the static bulk modulus under even pressure, 14.9 GPa.

#### Grüneisen parameters

The force constants were calculated again in each of the twelve strained cells. A mode with eigenvector e and angular frequency ω then has γᵢ = −⟨e|∂D/∂εᵢ|e⟩/(2ω²) = −∂ln ω/∂εᵢ, where D is the dynamical matrix, and its volume parameter is the mean of γ along x, y and z. The optical modes at Γ are these. Modes within 0.005 THz share their mean. No separate long-range electric term is added to the phonons, so the splitting of longitudinal from transverse optical modes is missing at Γ and rough near it.

| Mode | THz | Mostly | γ xx | γ yy | γ zz | γ volume |
| --- | --- | --- | --- | --- | --- | --- |
| 4 | 0.53 | Au 56% | 1.89 | 3.51 | 1.37 | 2.25 |
| 5 | 0.63 | Au 57% | 1.91 | 4.32 | 1.47 | 2.56 |
| 6 | 0.69 | Au 77% | 2.68 | 1.57 | 1.41 | 1.89 |
| 7 | 0.73 | Au 75% | 2.60 | 1.58 | 1.74 | 1.98 |
| 8 | 0.75 | Au 52% | 1.94 | 1.02 | 0.80 | 1.25 |
| 9 | 0.77 | Au 78% | 0.88 | 0.75 | 1.30 | 0.98 |
| 10 | 0.78 | Au 84% | 1.22 | 0.79 | 1.28 | 1.10 |
| 11 | 0.80 | Au 57% | 0.85 | 1.90 | 1.17 | 1.31 |
| 12 | 0.82 | Au 58% | 2.63 | 1.65 | 1.87 | 2.05 |
| 13 | 0.83 | Au 60% | 1.75 | 2.30 | 2.06 | 2.04 |
| 14 | 0.85 | Au 54% | 1.59 | 3.16 | 1.21 | 1.99 |
| 15 | 0.86 | Au 62% | 1.55 | 1.33 | 1.21 | 1.36 |
| 16 | 0.87 | Au 62% | 1.49 | 1.53 | 1.22 | 1.41 |
| 17 | 0.89 | Au 62% | 1.85 | 1.14 | 1.72 | 1.57 |
| 18 | 0.90 | Au 52% | 1.36 | 3.22 | 1.67 | 2.08 |
| 19 | 0.91 | Au 71% | 1.99 | 1.00 | 1.71 | 1.57 |
| 20 | 0.92 | Au 55% | 2.71 | 2.40 | 1.93 | 2.35 |
| 21 | 0.96 | Au 53% | 1.34 | 3.82 | 1.37 | 2.18 |
| 22 | 0.97 | I 50% | 4.27 | 1.06 | 0.97 | 2.10 |
| 23 | 1.00 | Au 54% | 0.80 | 3.71 | 1.72 | 2.08 |
| 24 | 1.03 | Au 95% | −0.25 | −0.44 | 1.08 | 0.13 |
| 25 | 1.04 | Au 93% | 0.27 | −0.50 | 0.77 | 0.18 |
| 26 | 1.06 | I 62% | 2.24 | 1.40 | 3.36 | 2.33 |
| 27 | 1.06 | Au 76% | 1.96 | 0.39 | 1.86 | 1.41 |
| 28 | 1.09 | Au 53% | 2.43 | 1.10 | 2.34 | 1.96 |
| 29 | 1.20 | Au 62% | 2.98 | 1.88 | 3.32 | 2.72 |
| 30 | 1.22 | Au 67% | 2.98 | 2.14 | 3.25 | 2.79 |
| 31 | 1.24 | Au 50% | 1.87 | 2.01 | 3.64 | 2.51 |
| 32 | 1.27 | I 63% | 0.60 | 0.78 | 0.87 | 0.75 |
| 33 | 1.29 | Au 64% | 2.26 | 4.37 | 1.29 | 2.64 |
| 34 | 1.30 | Au 73% | 0.12 | 0.25 | −0.03 | 0.11 |
| 35 | 1.31 | Au 78% | 1.65 | 3.63 | 1.07 | 2.12 |
| 36 | 1.35 | Au 72% | 1.76 | 4.28 | 0.25 | 2.10 |
| 37 | 1.36 | Au 64% | 0.43 | 0.68 | 0.45 | 0.52 |
| 38 | 1.39 | Au 66% | 1.61 | 3.02 | 1.62 | 2.08 |
| 39 | 1.40 | I 59% | 0.69 | 0.84 | 0.55 | 0.69 |
| 40 | 1.42 | I 49% | 0.34 | 0.55 | 0.30 | 0.40 |
| 41 | 1.43 | Au 52% | 1.45 | 2.13 | 1.41 | 1.66 |
| 42 | 1.44 | Au 59% | 1.78 | 2.35 | 0.89 | 1.67 |
| 43 | 1.46 | Au 58% | 0.82 | 1.32 | 0.42 | 0.86 |
| 44 | 1.47 | Au 59% | 1.31 | 2.63 | 0.41 | 1.45 |
| 45 | 1.50 | I 57% | 1.36 | 2.25 | 1.23 | 1.61 |
| 46 | 1.51 | Au 69% | 0.49 | 0.63 | 0.24 | 0.45 |
| 47 | 1.52 | Au 52% | 1.47 | 2.26 | 1.50 | 1.74 |
| 48 | 1.52 | Au 62% | 1.90 | 3.26 | 1.03 | 2.06 |
| 49 | 1.53 | I 53% | 1.35 | 1.67 | 1.33 | 1.45 |
| 50 | 1.55 | Au 61% | 1.78 | 2.65 | 1.56 | 2.00 |
| 51 | 1.56 | Au 73% | 1.78 | 2.65 | 1.56 | 2.00 |
| 52 | 1.60 | Au 76% | 2.25 | 3.14 | 2.25 | 2.55 |
| 53 | 1.60 | Au 69% | 2.25 | 3.14 | 2.25 | 2.55 |
| 54 | 1.61 | Au 73% | 2.24 | 2.93 | 2.17 | 2.45 |
| 55 | 1.62 | I 52% | 1.75 | 1.98 | 2.30 | 2.01 |
| 56 | 1.63 | Au 77% | 2.05 | 1.87 | 3.06 | 2.33 |
| 57 | 1.68 | I 61% | 1.65 | 2.55 | 1.23 | 1.81 |
| 58 | 1.69 | I 67% | 1.03 | 1.47 | 1.28 | 1.26 |
| 59 | 1.71 | I 65% | 1.75 | 2.64 | 1.23 | 1.87 |
| 60 | 1.78 | Au 74% | 2.32 | 3.01 | 1.58 | 2.30 |
| 61 | 1.79 | Au 77% | 2.13 | 3.75 | 1.79 | 2.56 |
| 62 | 1.81 | Au 89% | 2.48 | 1.90 | 4.07 | 2.82 |
| 63 | 1.82 | Au 71% | 2.37 | 1.92 | 3.25 | 2.51 |
| 64 | 1.86 | I 49% | 2.06 | 1.50 | 2.88 | 2.15 |
| 65 | 1.93 | I 51% | 2.13 | 1.90 | 2.61 | 2.21 |
| 66 | 1.99 | Au 86% | 1.93 | 2.85 | 1.60 | 2.13 |
| 67 | 2.00 | Au 83% | 2.54 | 1.82 | 3.78 | 2.71 |
| 68 | 2.01 | Au 93% | 2.90 | 1.33 | 4.93 | 3.06 |
| 69 | 2.04 | Au 88% | 2.93 | 1.39 | 4.71 | 3.01 |
| 70 | 2.07 | Au 87% | 2.90 | 1.64 | 4.53 | 3.02 |
| 71 | 2.11 | Au 83% | 2.88 | 1.70 | 4.23 | 2.94 |
| 72 | 2.20 | Au 84% | 2.75 | 6.68 | 0.22 | 3.22 |
| 73 | 2.23 | Au 83% | 2.68 | 6.47 | 0.34 | 3.16 |
| 74 | 2.32 | Au 84% | 2.53 | 5.93 | 0.44 | 2.97 |
| 75 | 2.36 | Au 85% | 2.30 | 5.53 | 0.31 | 2.72 |
| 76 | 2.39 | Au 85% | 2.27 | 5.42 | 0.26 | 2.65 |
| 77 | 2.77 | Cl 87% | 0.72 | 0.15 | 0.33 | 0.40 |
| 78 | 2.79 | Cl 92% | 0.48 | 0.63 | 0.17 | 0.43 |
| 79 | 2.91 | Cl 88% | 0.95 | 0.44 | 0.86 | 0.75 |
| 80 | 2.95 | Cl 88% | 0.58 | 0.63 | 0.35 | 0.52 |
| 81 | 3.15 | I 98% | −0.23 | −0.82 | 0.06 | −0.33 |
| 82 | 3.25 | I 98% | 0.11 | −0.45 | 0.26 | −0.03 |
| 83 | 3.39 | I 93% | −0.06 | −0.58 | 0.12 | −0.17 |
| 84 | 3.56 | I 94% | 0.17 | −0.29 | 0.36 | 0.08 |
| 85 | 3.75 | I 89% | 0.28 | −0.61 | 0.12 | −0.07 |
| 86 | 3.76 | I 88% | −0.19 | −0.11 | 0.12 | −0.06 |
| 87 | 3.82 | I 89% | −0.26 | 0.26 | 0.26 | 0.09 |
| 88 | 3.83 | I 88% | 0.54 | −0.57 | 0.29 | 0.09 |
| 89 | 3.99 | I 83% | −0.09 | −0.44 | 0.02 | −0.17 |
| 90 | 4.05 | I 82% | 0.16 | −0.36 | 0.14 | −0.02 |
| 91 | 4.23 | I 58% | −0.46 | −1.20 | −0.16 | −0.60 |
| 92 | 4.43 | I 57% | −0.30 | −0.90 | −0.17 | −0.46 |
| 93 | 4.60 | I 51% | −0.25 | −0.75 | −0.10 | −0.37 |
| 94 | 4.65 | I 53% | −0.29 | −0.67 | −0.09 | −0.35 |
| 95 | 4.69 | I 99% | 0.31 | 0.40 | 0.08 | 0.27 |
| 96 | 4.75 | I 98% | 0.37 | 0.50 | 0.20 | 0.36 |
| 97 | 4.95 | Au 61% | −0.06 | −0.37 | 0.04 | −0.13 |
| 98 | 5.00 | Au 60% | 0.00 | −0.30 | 0.14 | −0.05 |
| 99 | 5.15 | I 72% | 0.03 | 0.09 | −0.09 | 0.01 |
| 100 | 5.24 | I 75% | 0.14 | 0.19 | −0.01 | 0.10 |
| 101 | 5.40 | I 60% | −0.06 | −0.15 | −0.24 | −0.15 |
| 102 | 5.61 | I 66% | 0.16 | 0.27 | −0.13 | 0.10 |
| 103 | 5.65 | I 52% | 0.05 | 0.11 | −0.07 | 0.03 |
| 104 | 5.72 | I 53% | 0.22 | 0.12 | 0.03 | 0.12 |
| 105 | 5.84 | I 52% | 0.41 | 0.12 | 0.07 | 0.20 |
| 106 | 5.87 | I 53% | 0.12 | 0.48 | 0.12 | 0.24 |
| 107 | 5.88 | I 53% | 0.02 | 0.59 | 0.17 | 0.26 |
| 108 | 5.90 | I 53% | 0.49 | 0.12 | 0.17 | 0.26 |
| 109 | 6.14 | I 50% | 0.26 | 0.38 | 0.05 | 0.23 |
| 110 | 6.22 | Au 50% | 0.34 | 0.46 | 0.12 | 0.30 |
| 111 | 6.30 | Au 51% | 0.36 | 0.50 | 0.13 | 0.33 |
| 112 | 6.35 | Au 51% | 0.38 | 0.54 | 0.16 | 0.36 |
| 113 | 6.84 | Cl 73% | −0.43 | −0.73 | −0.32 | −0.50 |
| 114 | 6.86 | Cl 65% | −0.45 | −0.84 | −0.43 | −0.57 |
| 115 | 6.92 | Cl 61% | −0.30 | −0.61 | −0.32 | −0.41 |
| 116 | 6.94 | Cl 67% | −0.49 | −0.82 | −0.40 | −0.57 |
| 117 | 9.03 | Cl 83% | −0.07 | 0.04 | −0.23 | −0.09 |
| 118 | 9.07 | Cl 84% | 0.01 | 0.07 | −0.15 | −0.02 |
| 119 | 9.07 | Cl 82% | 0.02 | 0.10 | −0.18 | −0.02 |
| 120 | 9.13 | Cl 83% | 0.01 | 0.12 | −0.17 | −0.01 |

Over the whole mesh, with the branches numbered by frequency at each wave vector:

| Branch | Range (THz) | Mean γ | Its standard deviation | Heat capacity at 300 K (k) | Mostly |
| --- | --- | --- | --- | --- | --- |
| 1 | 0.08 to 0.51 | 3.09 | 0.89 | 0.989 | Au 64% |
| 2 | 0.08 to 0.54 | 3.26 | 0.77 | 0.994 | Au 65% |
| 3 | 0.16 to 0.58 | 3.15 | 0.72 | 0.999 | Au 63% |
| 4 | 0.48 to 0.60 | 2.79 | 0.57 | 0.999 | Au 64% |
| 5 | 0.55 to 0.67 | 2.60 | 0.59 | 0.999 | Au 65% |
| 6 | 0.59 to 0.69 | 2.48 | 0.62 | 0.999 | Au 64% |
| 7 | 0.62 to 0.74 | 2.25 | 0.76 | 0.999 | Au 65% |
| 8 | 0.65 to 0.76 | 2.34 | 0.79 | 0.999 | Au 65% |
| 9 | 0.68 to 0.78 | 2.29 | 0.75 | 0.999 | Au 63% |
| 10 | 0.71 to 0.79 | 2.21 | 0.78 | 0.999 | Au 64% |
| 11 | 0.73 to 0.81 | 2.12 | 0.66 | 0.999 | Au 63% |
| 12 | 0.76 to 0.83 | 2.16 | 0.70 | 0.999 | Au 63% |
| 13 | 0.77 to 0.86 | 2.15 | 0.75 | 0.999 | Au 63% |
| 14 | 0.78 to 0.87 | 2.02 | 0.83 | 0.999 | Au 65% |
| 15 | 0.80 to 0.90 | 1.93 | 0.80 | 0.998 | Au 65% |
| 16 | 0.83 to 0.91 | 2.01 | 0.66 | 0.998 | Au 64% |
| 17 | 0.84 to 0.93 | 1.96 | 0.65 | 0.998 | Au 63% |
| 18 | 0.87 to 0.95 | 1.98 | 0.70 | 0.998 | Au 64% |
| 19 | 0.89 to 0.97 | 1.84 | 0.82 | 0.998 | Au 65% |
| 20 | 0.90 to 0.99 | 1.90 | 0.77 | 0.998 | Au 65% |
| 21 | 0.92 to 1.01 | 1.85 | 0.81 | 0.998 | Au 66% |
| 22 | 0.93 to 1.04 | 1.71 | 0.84 | 0.998 | Au 67% |
| 23 | 0.95 to 1.05 | 1.79 | 0.77 | 0.998 | Au 66% |
| 24 | 0.97 to 1.06 | 1.97 | 0.59 | 0.998 | Au 62% |
| 25 | 0.99 to 1.10 | 2.06 | 0.52 | 0.998 | Au 59% |
| 26 | 1.01 to 1.12 | 2.13 | 0.49 | 0.998 | Au 56% |
| 27 | 1.05 to 1.14 | 2.11 | 0.42 | 0.997 | Au 55% |
| 28 | 1.09 to 1.16 | 2.10 | 0.41 | 0.997 | Au 54% |
| 29 | 1.10 to 1.20 | 2.10 | 0.40 | 0.997 | Au 51% |
| 30 | 1.17 to 1.24 | 1.93 | 0.42 | 0.997 | Au 57% |
| 31 | 1.19 to 1.27 | 2.02 | 0.50 | 0.997 | Au 59% |
| 32 | 1.22 to 1.29 | 1.62 | 0.58 | 0.997 | Au 63% |
| 33 | 1.24 to 1.31 | 0.96 | 0.66 | 0.997 | Au 70% |
| 34 | 1.25 to 1.35 | 0.96 | 0.46 | 0.996 | Au 69% |
| 35 | 1.25 to 1.36 | 1.19 | 0.45 | 0.996 | Au 68% |
| 36 | 1.27 to 1.38 | 1.23 | 0.43 | 0.996 | Au 70% |
| 37 | 1.28 to 1.40 | 1.17 | 0.46 | 0.996 | Au 70% |
| 38 | 1.29 to 1.42 | 1.12 | 0.39 | 0.996 | Au 66% |
| 39 | 1.30 to 1.42 | 1.13 | 0.46 | 0.996 | Au 66% |
| 40 | 1.32 to 1.43 | 1.02 | 0.38 | 0.996 | Au 63% |
| 41 | 1.33 to 1.44 | 0.98 | 0.44 | 0.996 | Au 59% |
| 42 | 1.35 to 1.46 | 0.93 | 0.52 | 0.996 | Au 61% |
| 43 | 1.37 to 1.47 | 0.94 | 0.56 | 0.996 | Au 62% |
| 44 | 1.38 to 1.49 | 0.95 | 0.61 | 0.996 | Au 62% |
| 45 | 1.40 to 1.50 | 0.98 | 0.55 | 0.996 | Au 60% |
| 46 | 1.41 to 1.52 | 1.00 | 0.49 | 0.995 | Au 55% |
| 47 | 1.43 to 1.54 | 1.25 | 0.41 | 0.995 | I 50% |
| 48 | 1.47 to 1.55 | 1.42 | 0.35 | 0.995 | I 53% |
| 49 | 1.49 to 1.56 | 1.51 | 0.37 | 0.995 | I 54% |
| 50 | 1.51 to 1.58 | 1.66 | 0.44 | 0.995 | I 50% |
| 51 | 1.55 to 1.60 | 1.51 | 0.46 | 0.995 | I 57% |
| 52 | 1.58 to 1.62 | 1.72 | 0.51 | 0.995 | I 50% |
| 53 | 1.59 to 1.65 | 1.66 | 0.48 | 0.994 | I 53% |
| 54 | 1.61 to 1.68 | 1.77 | 0.46 | 0.994 | Au 52% |
| 55 | 1.62 to 1.74 | 1.90 | 0.45 | 0.994 | Au 52% |
| 56 | 1.64 to 1.76 | 1.92 | 0.47 | 0.994 | I 50% |
| 57 | 1.67 to 1.78 | 2.07 | 0.46 | 0.994 | Au 52% |
| 58 | 1.69 to 1.80 | 2.29 | 0.44 | 0.993 | Au 59% |
| 59 | 1.70 to 1.83 | 2.31 | 0.45 | 0.993 | Au 55% |
| 60 | 1.73 to 1.88 | 2.57 | 0.38 | 0.993 | Au 70% |
| 61 | 1.76 to 1.92 | 2.61 | 0.35 | 0.993 | Au 70% |
| 62 | 1.78 to 1.94 | 2.74 | 0.33 | 0.993 | Au 73% |
| 63 | 1.79 to 1.97 | 2.74 | 0.33 | 0.993 | Au 72% |
| 64 | 1.84 to 1.98 | 2.78 | 0.33 | 0.992 | Au 73% |
| 65 | 1.86 to 1.99 | 2.84 | 0.33 | 0.992 | Au 75% |
| 66 | 1.88 to 2.01 | 2.90 | 0.25 | 0.992 | Au 80% |
| 67 | 1.92 to 2.03 | 2.86 | 0.29 | 0.992 | Au 80% |
| 68 | 1.99 to 2.05 | 2.82 | 0.40 | 0.991 | Au 92% |
| 69 | 2.01 to 2.12 | 2.84 | 0.32 | 0.991 | Au 90% |
| 70 | 2.05 to 2.13 | 2.98 | 0.24 | 0.991 | Au 90% |
| 71 | 2.10 to 2.18 | 2.97 | 0.08 | 0.990 | Au 86% |
| 72 | 2.12 to 2.22 | 3.11 | 0.12 | 0.990 | Au 84% |
| 73 | 2.16 to 2.25 | 3.02 | 0.23 | 0.990 | Au 82% |
| 74 | 2.23 to 2.32 | 2.79 | 0.08 | 0.989 | Au 84% |
| 75 | 2.25 to 2.37 | 2.63 | 0.09 | 0.989 | Au 85% |
| 76 | 2.28 to 2.42 | 2.66 | 0.05 | 0.988 | Au 85% |
| 77 | 2.77 to 2.79 | 0.40 | 0.01 | 0.984 | Cl 87% |
| 78 | 2.79 to 2.85 | 0.39 | 0.03 | 0.983 | Cl 90% |
| 79 | 2.88 to 2.91 | 0.65 | 0.05 | 0.982 | Cl 89% |
| 80 | 2.90 to 2.99 | 0.57 | 0.07 | 0.982 | Cl 88% |
| 81 | 3.11 to 3.33 | −0.25 | 0.08 | 0.978 | I 96% |
| 82 | 3.21 to 3.37 | −0.07 | 0.05 | 0.977 | I 96% |
| 83 | 3.38 to 3.45 | −0.08 | 0.05 | 0.975 | I 94% |
| 84 | 3.40 to 3.57 | 0.01 | 0.04 | 0.974 | I 94% |
| 85 | 3.48 to 3.75 | −0.04 | 0.04 | 0.973 | I 91% |
| 86 | 3.55 to 3.77 | 0.04 | 0.05 | 0.972 | I 91% |
| 87 | 3.82 to 3.95 | −0.16 | 0.12 | 0.968 | I 84% |
| 88 | 3.83 to 4.00 | −0.02 | 0.10 | 0.967 | I 84% |
| 89 | 3.98 to 4.23 | −0.06 | 0.08 | 0.966 | I 83% |
| 90 | 4.05 to 4.30 | 0.08 | 0.08 | 0.964 | I 84% |
| 91 | 4.23 to 4.31 | −0.58 | 0.09 | 0.962 | I 59% |
| 92 | 4.31 to 4.43 | −0.40 | 0.14 | 0.960 | I 59% |
| 93 | 4.34 to 4.62 | −0.09 | 0.24 | 0.958 | I 69% |
| 94 | 4.35 to 4.65 | 0.07 | 0.19 | 0.957 | I 79% |
| 95 | 4.65 to 4.72 | −0.17 | 0.21 | 0.955 | I 61% |
| 96 | 4.68 to 4.77 | −0.07 | 0.24 | 0.954 | I 66% |
| 97 | 4.95 to 5.11 | −0.05 | 0.04 | 0.947 | I 61% |
| 98 | 4.99 to 5.14 | −0.02 | 0.02 | 0.947 | I 58% |
| 99 | 5.14 to 5.36 | 0.04 | 0.03 | 0.944 | I 63% |
| 100 | 5.17 to 5.39 | 0.10 | 0.02 | 0.943 | I 65% |
| 101 | 5.40 to 5.45 | −0.09 | 0.07 | 0.940 | I 60% |
| 102 | 5.43 to 5.61 | 0.10 | 0.04 | 0.937 | I 61% |
| 103 | 5.49 to 5.67 | 0.10 | 0.05 | 0.936 | I 56% |
| 104 | 5.56 to 5.72 | 0.12 | 0.05 | 0.935 | I 56% |
| 105 | 5.70 to 5.84 | 0.16 | 0.03 | 0.933 | I 55% |
| 106 | 5.75 to 5.87 | 0.21 | 0.02 | 0.932 | I 55% |
| 107 | 5.88 to 6.12 | 0.24 | 0.02 | 0.926 | I 51% |
| 108 | 5.90 to 6.15 | 0.26 | 0.02 | 0.926 | I 51% |
| 109 | 6.13 to 6.19 | 0.24 | 0.02 | 0.923 | I 49% |
| 110 | 6.19 to 6.23 | 0.29 | 0.02 | 0.922 | Au 49% |
| 111 | 6.21 to 6.32 | 0.32 | 0.01 | 0.920 | Au 51% |
| 112 | 6.26 to 6.37 | 0.35 | 0.00 | 0.919 | Au 50% |
| 113 | 6.84 to 6.88 | −0.49 | 0.02 | 0.905 | Cl 70% |
| 114 | 6.86 to 6.90 | −0.54 | 0.05 | 0.905 | Cl 65% |
| 115 | 6.90 to 6.93 | −0.43 | 0.03 | 0.904 | Cl 63% |
| 116 | 6.94 to 6.95 | −0.55 | 0.00 | 0.903 | Cl 67% |
| 117 | 9.03 to 9.04 | −0.08 | 0.01 | 0.843 | Cl 83% |
| 118 | 9.06 to 9.07 | −0.04 | 0.00 | 0.842 | Cl 83% |
| 119 | 9.07 to 9.10 | −0.01 | 0.01 | 0.841 | Cl 82% |
| 120 | 9.13 to 9.14 | −0.01 | 0.00 | 0.840 | Cl 83% |

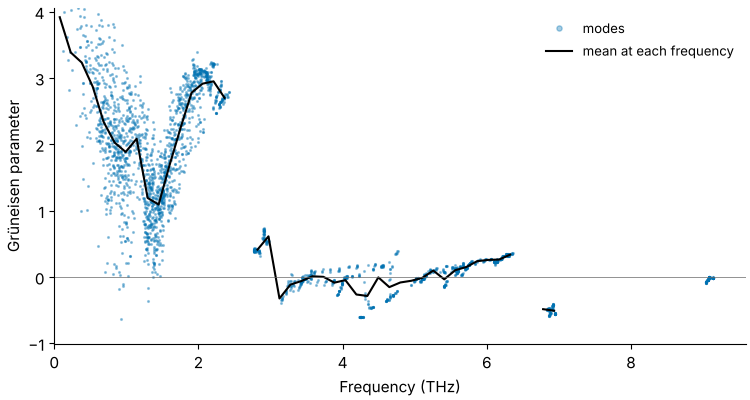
The volume Grüneisen parameters of 2,500 modes of ordering F2-19 picked at random from the mesh, of which 6 lie outside the plot. A positive one softens as the crystal swells. Modes with a negative one hold 17.2% of the heat capacity at 300 K.

#### Expansion to first order

Warming at a fixed cell builds up a thermal pressure, positive in compression, whose slope with temperature is Σ c·γᵢ/V over the modes, where c is a mode's heat capacity. Letting the cell yield turns that into α = S·Σ c·γ/V. At 300 K, Cv = 2.9238 k per atom and V = 30.447 Å³ per atom, so Cv/V = 1.3258 MPa/K.

| Direction | γ, weighted by heat capacity | Thermal pressure's slope (MPa/K) | α (10⁻⁶/K) |
| --- | --- | --- | --- |
| xx | 1.283 | 1.702 | 31.12 |
| yy | 1.538 | 2.039 | 56.71 |
| zz | 1.156 | 1.533 | 19.86 |
| yz | −0.247 | −0.328 | −44.68 |
| xz | 0.383 | 0.508 | 70.75 |
| xy | 0.301 | 0.399 | 58.68 |

The first three add up to a volume coefficient of 107.7×10⁻⁶/K, and the shears are engineering strains. The tensor's principal values are −26.1, 57.9, 75.9×10⁻⁶/K. Zero-point motion alone swells the static cell by 0.36% in volume. The heat capacity at constant pressure adds T·V·α·C·α, which is 0.1807 k per atom at 300 K.

| T (K) | γ = αBV/Cv | α along a (10⁻⁶/K) | along b | along c | α volume | Volume over the static one (%) | Cp (J/(K mol of atoms)) |
| --- | --- | --- | --- | --- | --- | --- | --- |
| 30 | 1.757 | 19.65 | 20.30 | 19.46 | 72.12 | 0.465 | 11.312 |
| 40 | 1.680 | 22.83 | 23.54 | 23.08 | 84.47 | 0.544 | 13.906 |
| 50 | 1.603 | 24.77 | 25.56 | 25.19 | 91.70 | 0.632 | 15.860 |
| 75 | 1.455 | 27.26 | 28.19 | 27.59 | 100.20 | 0.874 | 19.210 |
| 100 | 1.365 | 28.37 | 29.38 | 28.46 | 103.58 | 1.129 | 21.259 |
| 125 | 1.312 | 28.94 | 30.01 | 28.85 | 105.21 | 1.390 | 22.576 |
| 150 | 1.279 | 29.27 | 30.38 | 29.04 | 106.12 | 1.655 | 23.470 |
| 200 | 1.242 | 29.62 | 30.76 | 29.21 | 107.03 | 2.188 | 24.598 |
| 250 | 1.223 | 29.78 | 30.94 | 29.27 | 107.45 | 2.724 | 25.301 |
| 300 | 1.213 | 29.88 | 31.05 | 29.31 | 107.68 | 3.262 | 25.812 |
| 350 | 1.207 | 29.93 | 31.11 | 29.33 | 107.82 | 3.801 | 26.225 |
| 400 | 1.202 | 29.97 | 31.15 | 29.34 | 107.91 | 4.340 | 26.583 |

Under 30 K the mesh is too coarse for the few modes that count. By 450 K the strain from warming has passed 1.7% in the mean or 3% in one direction, and a theory of first order gives no value.

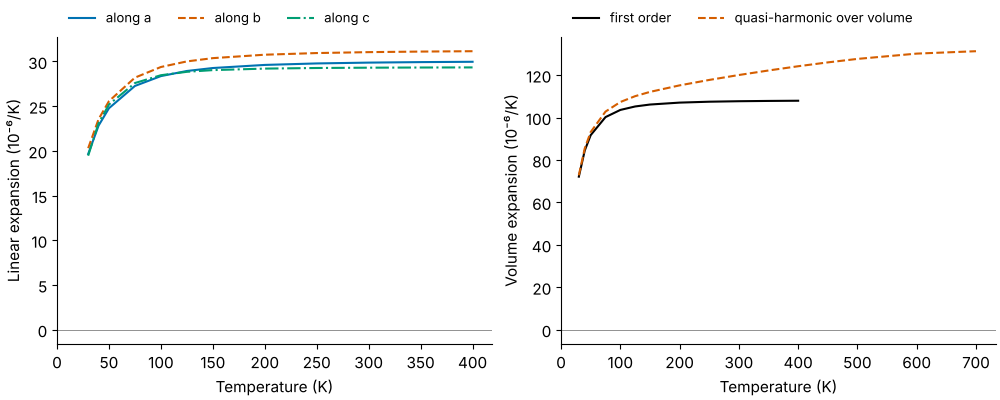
The coefficients of thermal expansion of ordering F2-19, along the conventional cell's axes to first order (left) and of its volume (right). The first-order curves end before the strain from warming passes 1.7% in the mean or 3% in one direction. The quasi-harmonic curve ends where its least free energy leaves the volumes in the fit, or at 1,000 K.

#### The quasi-harmonic approximation over volume

At each of these volumes the cell's shape and the atoms were relaxed in the static potential, and the phonons were calculated again. Energies are in meV per atom, the static one being measured from the static minimum.

| Change (%) | Volume (Å³/atom) | Static energy | Static pressure (GPa) | Lowest mode (THz) | Mean (THz) | Phonons' free energy at 0 K | 300 K | 600 K | 900 K | In the fit |
| --- | --- | --- | --- | --- | --- | --- | --- | --- | --- | --- |
| −3.5 | 29.382 | 1.99 | 0.637 | 0.08 | 2.843 | 17.64 | −81.30 | −271.65 | −502.24 | yes |
| −2.0 | 29.838 | 0.61 | 0.334 | 0.08 | 2.813 | 17.45 | −82.75 | −274.54 | −506.57 | yes |
| −1.0 | 30.143 | 0.15 | 0.158 | 0.08 | 2.794 | 17.34 | −83.71 | −276.45 | −509.43 | yes |
| 0.0 | 30.447 | 0.00 | 0.000 | 0.08 | 2.777 | 17.23 | −84.65 | −278.32 | −512.24 | yes |
| 1.0 | 30.752 | 0.14 | −0.141 | 0.08 | 2.761 | 17.13 | −85.55 | −280.13 | −514.94 | yes |
| 2.0 | 31.056 | 0.53 | −0.268 | 0.07 | 2.746 | 17.04 | −86.44 | −281.89 | −517.59 | yes |
| 3.5 | 31.513 | 1.53 | −0.431 | 0.07 | 2.726 | 16.91 | −87.72 | −284.44 | −521.40 | yes |
| 5.0 | 31.970 | 2.96 | −0.566 | 0.07 | 2.707 | 16.80 | −88.97 | −286.95 | −525.16 | yes |
| 7.0 | 32.579 | 5.39 | −0.707 | 0.07 | 2.687 | 16.67 | −90.44 | −289.86 | −529.52 | yes |
| 9.5 | 33.340 | 9.08 | −0.837 | 0.05 | 2.667 | 16.55 | −92.07 | −293.11 | −534.38 | yes |

The static energy is fitted by a third-order Birch–Murnaghan curve, which gives the calculated pressures within 0.01 GPa, and the phonons' free energy by a parabola, which misses it at 300 K by at most 0.060 meV per atom. Their sum F is least at the equilibrium volume. There B = V·∂²F/∂V², α = (∂s/∂V)/B with s the entropy, and Cp = Cv + T·V·B·α².

| T (K) | Volume (Å³/atom) | B (GPa) | α volume (10⁻⁶/K) | The same to first order | Cp (J/(K mol of atoms)) |
| --- | --- | --- | --- | --- | --- |
| 0 | 30.5582 | 14.8 | 0.0 | 0.0 | 0.000 |
| 50 | 30.6423 | 14.4 | 93.2 | 91.7 | 15.825 |
| 75 | 30.7175 | 14.2 | 102.8 | 100.2 | 19.105 |
| 100 | 30.7986 | 13.9 | 107.3 | 103.6 | 21.099 |
| 125 | 30.8827 | 13.6 | 110.1 | 105.2 | 22.366 |
| 150 | 30.9688 | 13.4 | 112.1 | 106.1 | 23.214 |
| 200 | 31.1450 | 12.9 | 115.2 | 107.0 | 24.252 |
| 250 | 31.3270 | 12.4 | 117.7 | 107.5 | 24.867 |
| 300 | 31.5141 | 11.9 | 120.0 | 107.7 | 25.290 |
| 350 | 31.7050 | 11.4 | 122.2 | 107.8 | 25.614 |
| 400 | 31.9010 | 11.0 | 124.2 | 107.9 | 25.880 |
| 450 | 32.1009 | 10.5 | 126.0 | none | 26.110 |
| 500 | 32.3057 | 10.1 | 127.6 | none | 26.312 |
| 600 | 32.7253 | 9.4 | 130.1 | none | 26.654 |
| 700 | 33.1557 | 8.7 | 131.3 | none | 26.920 |

By 800 K the least free energy has left the volumes in the fit, and no value is given.

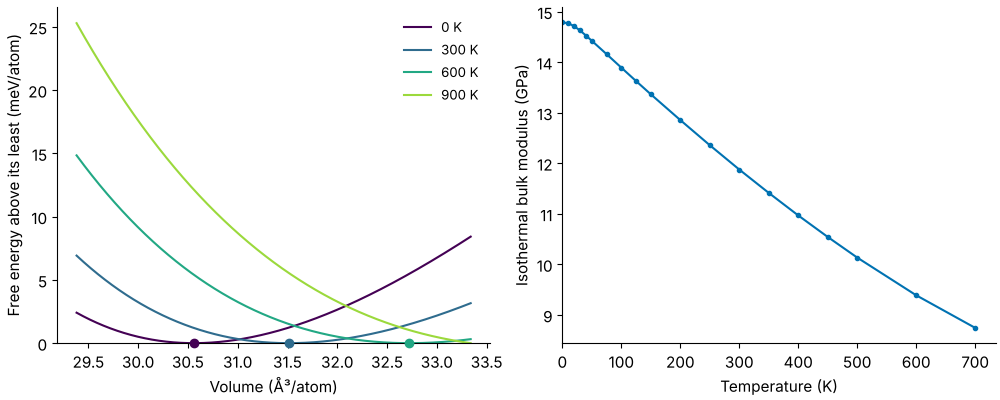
The fitted quasi-harmonic free energy of ordering F2-19 against volume, each curve measured from its own lowest value, with a dot on each minimum that lies inside the range (left). The bulk modulus is the curvature at the minimum (right).

#### Error bars

The first-order calculation was repeated with a supercell of 560 atoms, a mesh of 6×6×4 and strains of ±1.0%. Its lowest mode is 0.10 THz. At 300 K the two runs give the following.

| Run | α along a (10⁻⁶/K) | along b | along c | α volume | γ = αBV/Cv | Static B (GPa) | Cp (J/(K mol of atoms)) | Entropy (J/(K mol of atoms)) |
| --- | --- | --- | --- | --- | --- | --- | --- | --- |
| Main | 29.88 | 31.05 | 29.31 | 107.68 | 1.21 | 14.94 | 25.81 | 52.82 |
| Repeated | 29.66 | 31.22 | 29.40 | 107.63 | 1.22 | 14.98 | 25.83 | 52.83 |

The fit over volume was repeated without an outer volume.

| Fit | B (GPa) | α volume (10⁻⁶/K) |
| --- | --- | --- |
| All volumes | 11.87 | 120.04 |
| Without the smallest | 11.99 | 119.24 |
| Without the largest | 11.58 | 124.52 |

| Value | Source | Arithmetic | Change |
| --- | --- | --- | --- |
| Volume expansion, first order (10⁻⁶/K) | supercell, mesh and strain | 107.63 − 107.68 | −0.05 |
| Volume expansion, first order (10⁻⁶/K) | the two theories | 120.04 − 107.68 | 12.36 |
| Volume expansion, quasi-harmonic over volume (10⁻⁶/K) | the two theories | 107.68 − 120.04 | −12.36 |
| Volume expansion, quasi-harmonic over volume (10⁻⁶/K) | the fit's range | 124.52 − 120.04 | 4.48 |
| Grüneisen parameter, αBV/Cv | supercell, mesh and strain | 1.22 − 1.21 | 0.01 |
| Grüneisen parameter, αBV/Cv | the two theories | 12.36 × 0.0113, which is BV/Cv in 10⁶ K | 0.14 |
| Cp (J/(K mol of atoms)) | supercell, mesh and strain | 25.83 − 25.81 | 0.02 |
| Cp (J/(K mol of atoms)) | the expansion's bar | 2 × 12.36/159.97 × 1.50, which is Cp − Cv; 159.97 is the sum of the principal expansions without their signs | 0.23 |
| Vibrational entropy (J/(K mol of atoms)) | supercell, mesh and strain | 52.83 − 52.82 | 0.01 |
| Static bulk modulus (GPa) | supercell, mesh and strain | 14.98 − 14.94 | 0.04 |
| Bulk modulus, quasi-harmonic over volume (GPa) | the fit's range | 11.58 − 11.87 | −0.29 |

A value's bar is the root of the sum of the squares of its changes, and at least one in the last place that is printed.

### Ordering F2-64

The ordering (P1, 40 atoms) was taken from DFT and relaxed again in the learned potential, since phonons need a structure at rest in the forces that are used. Its volume went from 31.011 to 30.569 Å³ per atom, a change of −1.4%, and the furthest that an atom moved within the cell was 0.078 Å. The conventional cell is then a = 10.872, b = 10.879 and c = 11.809 Å, with α = 94.1°, β = 101.2° and γ = 115.0°.

The force constants come from moving each of the 40 atoms of the primitive cell by ±0.02 Å along three axes, in a supercell of 1360 atoms whose shortest repeat is 37.7 Å. On a mesh of 8×8×6 wave vectors, which avoids Γ, the frequencies reach 9.62 THz and average 2.78 THz. The lowest is 0.08 THz, so none is imaginary.

The mesh's modes are spread as follows, per atom of the crystal. Each mode is divided among the elements by their shares of its kinetic energy.

| Frequency (THz) | All | Au | Cl | I |
| --- | --- | --- | --- | --- |
| 0.00 to 0.32 | 0.0124 | 0.0080 | 0.0003 | 0.0041 |
| 0.32 to 0.64 | 0.1417 | 0.0913 | 0.0045 | 0.0459 |
| 0.64 to 0.96 | 0.3555 | 0.2265 | 0.0092 | 0.1198 |
| 0.96 to 1.28 | 0.3260 | 0.1981 | 0.0047 | 0.1233 |
| 1.28 to 1.60 | 0.4488 | 0.2703 | 0.0058 | 0.1727 |
| 1.60 to 1.92 | 0.3250 | 0.1950 | 0.0025 | 0.1275 |
| 1.92 to 2.24 | 0.2150 | 0.1757 | 0.0021 | 0.0372 |
| 2.24 to 2.57 | 0.1007 | 0.0668 | 0.0228 | 0.0111 |
| 2.57 to 2.89 | 0.0495 | 0.0025 | 0.0440 | 0.0030 |
| 2.89 to 3.21 | 0.0181 | 0.0003 | 0.0005 | 0.0172 |
| 3.21 to 3.53 | 0.1164 | 0.0051 | 0.0232 | 0.0881 |
| 3.53 to 3.85 | 0.0730 | 0.0066 | 0.0010 | 0.0655 |
| 3.85 to 4.17 | 0.0523 | 0.0073 | 0.0002 | 0.0448 |
| 4.17 to 4.49 | 0.0938 | 0.0222 | 0.0066 | 0.0649 |
| 4.49 to 4.81 | 0.0704 | 0.0141 | 0.0024 | 0.0539 |
| 4.81 to 5.13 | 0.0327 | 0.0168 | 0.0001 | 0.0158 |
| 5.13 to 5.45 | 0.0883 | 0.0277 | 0.0079 | 0.0527 |
| 5.45 to 5.77 | 0.0852 | 0.0305 | 0.0051 | 0.0495 |
| 5.77 to 6.09 | 0.0859 | 0.0395 | 0.0022 | 0.0443 |
| 6.09 to 6.41 | 0.1094 | 0.0556 | 0.0001 | 0.0537 |
| 6.41 to 6.73 | 0.0007 | 0.0001 | 0.0005 | 0.0000 |
| 6.73 to 7.05 | 0.0743 | 0.0178 | 0.0524 | 0.0042 |
| 7.37 to 7.70 | 0.0250 | 0.0060 | 0.0184 | 0.0006 |
| 8.66 to 8.98 | 0.0250 | 0.0023 | 0.0226 | 0.0001 |
| 8.98 to 9.30 | 0.0500 | 0.0083 | 0.0415 | 0.0002 |
| 9.30 to 9.62 | 0.0250 | 0.0056 | 0.0194 | 0.0000 |

#### Heat capacity and entropy

With x = hν/kT, a mode adds k·x²eˣ/(eˣ − 1)² to the heat capacity, k[x/(eˣ − 1) − ln(1 − e⁻ˣ)] to the entropy, and hν/2 + kT ln(1 − e⁻ˣ) to the free energy. These are averaged over the mesh, and given per atom. The mean square frequency is 12.53 THz², which corresponds to a Debye temperature of (h/k)·√(5⟨ν²⟩/3) = 219 K.

| T (K) | Free energy (meV) | Energy (meV) | Entropy (k) | Cv (k) | Cv (J/(g K)) |
| --- | --- | --- | --- | --- | --- |
| 0 | 17.25 | 17.25 | 0.0000 | 0.0000 | 0.0000 |
| 30 | 16.34 | 18.83 | 0.9617 | 1.3539 | 0.0737 |
| 40 | 15.32 | 20.13 | 1.3953 | 1.6582 | 0.0902 |
| 50 | 13.95 | 21.66 | 1.7907 | 1.8852 | 0.1026 |
| 75 | 9.15 | 26.17 | 2.6346 | 2.2687 | 0.1235 |
| 100 | 2.71 | 31.33 | 3.3213 | 2.4979 | 0.1359 |
| 125 | −5.08 | 36.87 | 3.8952 | 2.6403 | 0.1437 |
| 150 | −14.02 | 42.67 | 4.3853 | 2.7324 | 0.1487 |
| 200 | −34.71 | 54.70 | 5.1876 | 2.8376 | 0.1544 |
| 250 | −58.49 | 67.05 | 5.8273 | 2.8920 | 0.1574 |
| 300 | −84.77 | 79.58 | 6.3576 | 2.9233 | 0.1591 |
| 350 | −113.16 | 92.23 | 6.8098 | 2.9428 | 0.1601 |
| 400 | −143.37 | 104.93 | 7.2036 | 2.9558 | 0.1608 |
| 450 | −175.17 | 117.69 | 7.5523 | 2.9648 | 0.1613 |
| 500 | −208.40 | 130.48 | 7.8650 | 2.9713 | 0.1617 |
| 600 | −278.58 | 156.12 | 8.4076 | 2.9798 | 0.1622 |
| 700 | −353.06 | 181.83 | 8.8674 | 2.9850 | 0.1624 |
| 800 | −431.23 | 207.56 | 9.2662 | 2.9884 | 0.1626 |
| 900 | −512.63 | 233.33 | 9.6183 | 2.9907 | 0.1627 |
| 1000 | −596.90 | 259.11 | 9.9335 | 2.9924 | 0.1628 |

#### Stiffness

The cell was strained by ±0.6% in each of the six Voigt directions, with shears as engineering strains, and its atoms were relaxed each time. x, y and z are the Cartesian axes in which the conventional cell's unit vectors are a = (1.000, 0.000, 0.002), b = (−0.423, 0.906, −0.002), c = (−0.196, −0.168, 0.966). Stresses are in GPa, and positive in tension.

| Strain | xx | yy | zz | yz | xz | xy | Energy (meV/atom) | Largest shift (Å) |
| --- | --- | --- | --- | --- | --- | --- | --- | --- |
| +xx | 0.139 | 0.064 | 0.059 | 0.006 | 0.003 | 0.010 | 0.082 | 0.019 |
| −xx | −0.151 | −0.069 | −0.065 | −0.008 | −0.006 | −0.011 | 0.086 | 0.019 |
| +yy | 0.064 | 0.155 | 0.062 | −0.009 | 0.000 | 0.005 | 0.092 | 0.020 |
| −yy | −0.069 | −0.174 | −0.067 | 0.013 | 0.000 | −0.008 | 0.098 | 0.021 |
| +zz | 0.060 | 0.062 | 0.128 | 0.004 | −0.007 | 0.002 | 0.075 | 0.013 |
| −zz | −0.064 | −0.066 | −0.138 | −0.004 | 0.008 | −0.001 | 0.079 | 0.014 |
| +yz | 0.007 | −0.012 | 0.003 | 0.047 | 0.000 | 0.001 | 0.028 | 0.013 |
| −yz | −0.007 | 0.009 | −0.004 | −0.047 | 0.001 | 0.000 | 0.028 | 0.012 |
| +xz | 0.002 | −0.001 | −0.008 | −0.001 | 0.047 | 0.006 | 0.028 | 0.011 |
| −xz | −0.006 | 0.000 | 0.006 | 0.000 | −0.047 | −0.007 | 0.028 | 0.011 |
| +xy | 0.009 | 0.005 | 0.001 | 0.000 | 0.007 | 0.041 | 0.024 | 0.009 |
| −xy | −0.012 | −0.008 | −0.002 | −0.001 | −0.007 | −0.042 | 0.025 | 0.009 |

Each column of the stiffness is the difference between two such stresses over 0.012. So C₁₁ = (0.139 − (−0.151))/0.012 = 24.2 GPa. Making the matrix symmetric and giving it the relaxed structure's symmetry changes no entry by more than 0.1 GPa.

| C (GPa) | xx | yy | zz | yz | xz | xy |
| --- | --- | --- | --- | --- | --- | --- |
| xx | 24.2 | 11.1 | 10.3 | 1.2 | 0.7 | 1.8 |
| yy | 11.1 | 27.4 | 10.7 | −1.8 | −0.1 | 1.1 |
| zz | 10.3 | 10.7 | 22.1 | 0.6 | −1.2 | 0.3 |
| yz | 1.2 | −1.8 | 0.6 | 7.8 | −0.1 | 0.1 |
| xz | 0.7 | −0.1 | −1.2 | −0.1 | 7.9 | 1.1 |
| xy | 1.8 | 1.1 | 0.3 | 0.1 | 1.1 | 6.9 |

Its least eigenvalue is 6.1 GPa, so it resists every strain. Its inverse is the compliance S, and one over the sum of S's upper left nine entries is the static bulk modulus under even pressure, 15.0 GPa.

#### Grüneisen parameters

The force constants were calculated again in each of the twelve strained cells. A mode with eigenvector e and angular frequency ω then has γᵢ = −⟨e|∂D/∂εᵢ|e⟩/(2ω²) = −∂ln ω/∂εᵢ, where D is the dynamical matrix, and its volume parameter is the mean of γ along x, y and z. The optical modes at Γ are these. Modes within 0.005 THz share their mean. No separate long-range electric term is added to the phonons, so the splitting of longitudinal from transverse optical modes is missing at Γ and rough near it.

| Mode | THz | Mostly | γ xx | γ yy | γ zz | γ volume |
| --- | --- | --- | --- | --- | --- | --- |
| 4 | 0.45 | Au 58% | 2.24 | 3.88 | 1.01 | 2.38 |
| 5 | 0.63 | Au 60% | 3.12 | 2.88 | 1.95 | 2.65 |
| 6 | 0.64 | Au 75% | 2.20 | 2.52 | 1.58 | 2.10 |
| 7 | 0.72 | Au 59% | 0.83 | 2.16 | 1.41 | 1.47 |
| 8 | 0.73 | Au 65% | 1.95 | 1.42 | 1.57 | 1.65 |
| 9 | 0.74 | Au 53% | 1.48 | 1.34 | 0.88 | 1.23 |
| 10 | 0.77 | Au 78% | 1.00 | 0.01 | 1.24 | 0.75 |
| 11 | 0.79 | Au 86% | 1.03 | 0.09 | 1.22 | 0.78 |
| 12 | 0.83 | Au 63% | 1.39 | 2.38 | 2.03 | 1.93 |
| 13 | 0.84 | Au 52% | 2.60 | 2.12 | 0.86 | 1.86 |
| 14 | 0.85 | Au 53% | 1.61 | 2.16 | 1.82 | 1.86 |
| 15 | 0.86 | Au 57% | 2.77 | 1.47 | 1.65 | 1.96 |
| 16 | 0.87 | Au 56% | 1.65 | 2.21 | 2.13 | 2.00 |
| 17 | 0.88 | Au 68% | 1.31 | 1.92 | 2.00 | 1.74 |
| 18 | 0.89 | Au 70% | 1.32 | 1.39 | 1.45 | 1.39 |
| 19 | 0.90 | Au 56% | 1.98 | 3.42 | 1.51 | 2.30 |
| 20 | 0.93 | Au 58% | 1.82 | 1.23 | 0.90 | 1.32 |
| 21 | 0.95 | Au 59% | 1.65 | 2.04 | 1.73 | 1.80 |
| 22 | 0.96 | Au 51% | 1.11 | 4.00 | 1.23 | 2.11 |
| 23 | 1.00 | I 57% | 3.78 | 0.58 | 2.00 | 2.12 |
| 24 | 1.02 | Au 94% | −0.22 | −0.65 | 0.80 | −0.02 |
| 25 | 1.04 | Au 95% | 0.04 | −0.61 | 0.98 | 0.14 |
| 26 | 1.06 | Au 73% | 1.42 | 1.55 | 2.35 | 1.78 |
| 27 | 1.06 | I 77% | 2.36 | 1.73 | 3.10 | 2.39 |
| 28 | 1.07 | Au 75% | 0.93 | 1.02 | 1.76 | 1.23 |
| 29 | 1.18 | Au 69% | 2.92 | 1.84 | 4.23 | 3.00 |
| 30 | 1.22 | Au 84% | 2.93 | 1.72 | 4.77 | 3.14 |
| 31 | 1.23 | I 80% | 2.81 | 2.38 | 2.50 | 2.56 |
| 32 | 1.28 | Au 72% | −0.29 | −0.71 | 0.02 | −0.33 |
| 33 | 1.31 | I 62% | 1.24 | 1.95 | 0.83 | 1.34 |
| 34 | 1.31 | Au 73% | 1.24 | 1.95 | 0.83 | 1.34 |
| 35 | 1.33 | Au 61% | 0.41 | 0.27 | 0.54 | 0.40 |
| 36 | 1.35 | Au 69% | 2.11 | 2.08 | 1.86 | 2.02 |
| 37 | 1.37 | I 59% | 1.46 | 1.82 | 1.88 | 1.72 |
| 38 | 1.38 | I 59% | 1.11 | 1.96 | 0.44 | 1.17 |
| 39 | 1.41 | Au 68% | 2.11 | 2.35 | 2.02 | 2.16 |
| 40 | 1.43 | I 51% | 0.76 | 0.56 | 0.53 | 0.62 |
| 41 | 1.44 | I 59% | 1.22 | 2.36 | 0.79 | 1.46 |
| 42 | 1.44 | I 55% | 1.22 | 2.36 | 0.79 | 1.46 |
| 43 | 1.47 | I 50% | 1.41 | 2.49 | 1.30 | 1.73 |
| 44 | 1.48 | Au 74% | −0.17 | −0.27 | −0.16 | −0.20 |
| 45 | 1.50 | Au 77% | 1.53 | 3.27 | 1.03 | 1.94 |
| 46 | 1.51 | Au 77% | 1.71 | 2.41 | 1.70 | 1.94 |
| 47 | 1.53 | Au 71% | 1.18 | 2.51 | 0.67 | 1.45 |
| 48 | 1.54 | Au 62% | 1.29 | 2.00 | 0.76 | 1.35 |
| 49 | 1.57 | Au 60% | 1.94 | 3.38 | 1.66 | 2.33 |
| 50 | 1.57 | Au 84% | 2.01 | 2.44 | 2.60 | 2.35 |
| 51 | 1.58 | Au 52% | 2.01 | 2.44 | 2.60 | 2.35 |
| 52 | 1.59 | Au 93% | 2.42 | 1.43 | 3.84 | 2.56 |
| 53 | 1.60 | Au 65% | 1.84 | 3.72 | 0.91 | 2.16 |
| 54 | 1.63 | I 58% | 1.41 | 2.70 | 1.02 | 1.71 |
| 55 | 1.65 | Au 62% | 1.86 | 3.91 | 0.77 | 2.18 |
| 56 | 1.66 | Au 80% | 2.51 | 5.21 | 0.64 | 2.79 |
| 57 | 1.68 | I 52% | 2.01 | 3.17 | 1.00 | 2.06 |
| 58 | 1.71 | I 52% | 1.93 | 3.41 | 1.17 | 2.17 |
| 59 | 1.72 | Au 55% | 1.93 | 3.41 | 1.17 | 2.17 |
| 60 | 1.74 | Au 63% | 1.96 | 2.91 | 1.66 | 2.18 |
| 61 | 1.76 | Au 72% | 2.39 | 2.10 | 3.13 | 2.54 |
| 62 | 1.79 | Au 83% | 2.58 | 2.15 | 3.79 | 2.84 |
| 63 | 1.83 | Au 53% | 2.51 | 2.77 | 2.84 | 2.71 |
| 64 | 1.86 | I 52% | 1.81 | 1.73 | 2.73 | 2.09 |
| 65 | 1.91 | Au 66% | 2.10 | 1.37 | 3.47 | 2.32 |
| 66 | 1.95 | Au 95% | 2.79 | 1.12 | 5.33 | 3.08 |
| 67 | 1.98 | Au 85% | 2.56 | 1.70 | 4.12 | 2.79 |
| 68 | 1.99 | Au 96% | 2.96 | 1.31 | 5.10 | 3.12 |
| 69 | 2.01 | Au 84% | 1.75 | 2.98 | 1.24 | 1.99 |
| 70 | 2.03 | Au 80% | 2.90 | 1.48 | 4.21 | 2.86 |
| 71 | 2.09 | I 56% | 2.46 | 1.78 | 3.10 | 2.45 |
| 72 | 2.23 | Au 81% | 2.76 | 6.59 | 0.14 | 3.16 |
| 73 | 2.27 | Au 84% | 2.65 | 6.28 | 0.26 | 3.07 |
| 74 | 2.31 | Au 75% | 2.59 | 6.03 | 0.42 | 3.01 |
| 75 | 2.42 | Au 85% | 2.26 | 5.44 | 0.11 | 2.60 |
| 76 | 2.47 | Au 87% | 2.62 | 5.19 | 0.27 | 2.69 |
| 77 | 2.53 | Cl 79% | 1.18 | 1.55 | 1.00 | 1.24 |
| 78 | 2.72 | Cl 93% | 0.63 | 0.69 | 0.48 | 0.60 |
| 79 | 2.87 | Cl 85% | 0.60 | 0.55 | 0.47 | 0.54 |
| 80 | 3.09 | I 99% | −0.30 | −0.91 | 0.03 | −0.39 |
| 81 | 3.24 | Cl 88% | 0.17 | −0.11 | 0.27 | 0.11 |
| 82 | 3.25 | I 97% | 0.17 | −0.11 | 0.27 | 0.11 |
| 83 | 3.30 | I 98% | 0.06 | −0.54 | 0.23 | −0.09 |
| 84 | 3.66 | I 90% | −0.02 | −0.34 | 0.25 | −0.04 |
| 85 | 3.73 | I 88% | 0.05 | −0.49 | 0.08 | −0.12 |
| 86 | 3.74 | I 89% | −0.19 | −0.12 | 0.10 | −0.07 |
| 87 | 3.78 | I 89% | −0.09 | −0.18 | 0.20 | −0.02 |
| 88 | 3.79 | I 88% | 0.24 | −0.51 | 0.17 | −0.03 |
| 89 | 3.84 | I 88% | 0.64 | −0.52 | 0.31 | 0.14 |
| 90 | 3.86 | I 88% | −0.09 | 0.25 | 0.36 | 0.17 |
| 91 | 4.22 | I 57% | −0.46 | −1.17 | −0.15 | −0.59 |
| 92 | 4.43 | I 56% | −0.39 | −0.85 | −0.15 | −0.46 |
| 93 | 4.57 | I 52% | −0.07 | −0.78 | −0.09 | −0.31 |
| 94 | 4.66 | I 100% | 0.30 | 0.42 | 0.10 | 0.27 |
| 95 | 4.72 | I 99% | 0.31 | 0.40 | 0.13 | 0.28 |
| 96 | 4.83 | I 99% | 0.46 | 0.53 | 0.27 | 0.42 |
| 97 | 4.91 | Au 63% | −0.08 | −0.41 | 0.02 | −0.16 |
| 98 | 5.01 | Au 61% | 0.05 | −0.28 | 0.22 | 0.00 |
| 99 | 5.02 | Au 60% | 0.00 | −0.36 | 0.10 | −0.08 |
| 100 | 5.23 | I 71% | 0.08 | −0.05 | −0.15 | −0.04 |
| 101 | 5.41 | I 59% | −0.12 | −0.13 | −0.22 | −0.16 |
| 102 | 5.61 | I 65% | 0.12 | 0.32 | −0.12 | 0.11 |
| 103 | 5.83 | I 52% | 0.10 | 0.42 | 0.05 | 0.19 |
| 104 | 5.86 | I 52% | 0.24 | 0.27 | 0.09 | 0.20 |
| 105 | 5.87 | I 53% | 0.34 | 0.22 | 0.11 | 0.22 |
| 106 | 5.91 | I 53% | 0.60 | 0.09 | 0.21 | 0.30 |
| 107 | 5.92 | I 54% | 0.20 | 0.46 | 0.19 | 0.28 |
| 108 | 5.94 | I 54% | 0.15 | 0.50 | 0.22 | 0.29 |
| 109 | 6.01 | I 51% | 0.14 | 0.45 | 0.01 | 0.20 |
| 110 | 6.28 | Au 53% | 0.32 | 0.47 | 0.09 | 0.29 |
| 111 | 6.34 | Au 52% | 0.37 | 0.50 | 0.14 | 0.34 |
| 112 | 6.39 | Au 51% | 0.38 | 0.55 | 0.22 | 0.38 |
| 113 | 6.73 | Cl 81% | −1.01 | −1.14 | −0.67 | −0.94 |
| 114 | 6.81 | Cl 71% | −0.34 | −0.70 | −0.22 | −0.42 |
| 115 | 6.93 | Cl 62% | −0.33 | −0.50 | −0.31 | −0.38 |
| 116 | 7.38 | Cl 73% | −0.59 | −0.88 | −0.46 | −0.64 |
| 117 | 8.81 | Cl 90% | −0.10 | 0.00 | −0.36 | −0.15 |
| 118 | 9.05 | Cl 84% | 0.03 | 0.10 | −0.14 | 0.00 |
| 119 | 9.08 | Cl 82% | 0.02 | 0.11 | −0.15 | −0.01 |
| 120 | 9.61 | Cl 78% | −0.16 | 0.02 | −0.27 | −0.14 |

Over the whole mesh, with the branches numbered by frequency at each wave vector:

| Branch | Range (THz) | Mean γ | Its standard deviation | Heat capacity at 300 K (k) | Mostly |
| --- | --- | --- | --- | --- | --- |
| 1 | 0.08 to 0.52 | 2.79 | 0.74 | 0.989 | Au 64% |
| 2 | 0.08 to 0.54 | 3.33 | 0.80 | 0.994 | Au 65% |
| 3 | 0.17 to 0.56 | 3.06 | 0.71 | 0.999 | Au 63% |
| 4 | 0.45 to 0.59 | 2.86 | 0.60 | 0.999 | Au 65% |
| 5 | 0.55 to 0.67 | 2.65 | 0.64 | 0.999 | Au 66% |
| 6 | 0.58 to 0.67 | 2.55 | 0.63 | 0.999 | Au 64% |
| 7 | 0.61 to 0.72 | 2.29 | 0.78 | 0.999 | Au 64% |
| 8 | 0.63 to 0.74 | 2.20 | 0.89 | 0.999 | Au 64% |
| 9 | 0.67 to 0.76 | 2.21 | 0.82 | 0.999 | Au 63% |
| 10 | 0.69 to 0.78 | 2.18 | 0.75 | 0.999 | Au 62% |
| 11 | 0.72 to 0.81 | 2.08 | 0.67 | 0.999 | Au 63% |
| 12 | 0.74 to 0.83 | 2.06 | 0.71 | 0.999 | Au 63% |
| 13 | 0.76 to 0.85 | 2.09 | 0.74 | 0.999 | Au 62% |
| 14 | 0.78 to 0.87 | 2.02 | 0.84 | 0.999 | Au 64% |
| 15 | 0.79 to 0.90 | 1.77 | 0.85 | 0.998 | Au 65% |
| 16 | 0.81 to 0.90 | 1.86 | 0.71 | 0.998 | Au 64% |
| 17 | 0.84 to 0.93 | 1.98 | 0.63 | 0.998 | Au 62% |
| 18 | 0.86 to 0.95 | 1.97 | 0.73 | 0.998 | Au 65% |
| 19 | 0.89 to 0.97 | 1.73 | 0.90 | 0.998 | Au 66% |
| 20 | 0.90 to 1.00 | 1.79 | 0.87 | 0.998 | Au 66% |
| 21 | 0.92 to 1.01 | 1.81 | 0.81 | 0.998 | Au 65% |
| 22 | 0.93 to 1.02 | 1.69 | 0.92 | 0.998 | Au 66% |
| 23 | 0.95 to 1.04 | 1.79 | 0.82 | 0.998 | Au 65% |
| 24 | 0.96 to 1.07 | 1.90 | 0.71 | 0.998 | Au 62% |
| 25 | 0.97 to 1.09 | 2.00 | 0.54 | 0.998 | Au 58% |
| 26 | 1.00 to 1.11 | 2.05 | 0.53 | 0.998 | Au 57% |
| 27 | 1.03 to 1.13 | 2.07 | 0.43 | 0.997 | Au 56% |
| 28 | 1.07 to 1.15 | 2.12 | 0.45 | 0.997 | Au 54% |
| 29 | 1.09 to 1.20 | 2.13 | 0.40 | 0.997 | Au 54% |
| 30 | 1.15 to 1.25 | 1.97 | 0.41 | 0.997 | Au 59% |
| 31 | 1.18 to 1.27 | 1.99 | 0.58 | 0.997 | Au 61% |
| 32 | 1.21 to 1.29 | 0.77 | 0.88 | 0.997 | Au 63% |
| 33 | 1.23 to 1.33 | 1.00 | 0.64 | 0.997 | Au 62% |
| 34 | 1.24 to 1.34 | 1.13 | 0.60 | 0.996 | Au 64% |
| 35 | 1.25 to 1.37 | 1.04 | 0.51 | 0.996 | Au 65% |
| 36 | 1.27 to 1.39 | 1.10 | 0.46 | 0.996 | Au 65% |
| 37 | 1.28 to 1.41 | 1.18 | 0.42 | 0.996 | Au 66% |
| 38 | 1.29 to 1.42 | 1.30 | 0.45 | 0.996 | Au 67% |
| 39 | 1.31 to 1.44 | 1.31 | 0.43 | 0.996 | Au 66% |
| 40 | 1.32 to 1.45 | 1.26 | 0.46 | 0.996 | Au 66% |
| 41 | 1.33 to 1.46 | 1.21 | 0.41 | 0.996 | Au 64% |
| 42 | 1.35 to 1.48 | 1.24 | 0.53 | 0.996 | Au 67% |
| 43 | 1.36 to 1.49 | 1.18 | 0.60 | 0.996 | Au 67% |
| 44 | 1.38 to 1.50 | 1.12 | 0.72 | 0.996 | Au 64% |
| 45 | 1.40 to 1.52 | 1.08 | 0.65 | 0.995 | Au 58% |
| 46 | 1.43 to 1.53 | 1.28 | 0.50 | 0.995 | Au 54% |
| 47 | 1.45 to 1.54 | 1.38 | 0.52 | 0.995 | Au 55% |
| 48 | 1.48 to 1.55 | 1.33 | 0.55 | 0.995 | Au 56% |
| 49 | 1.50 to 1.57 | 1.27 | 0.62 | 0.995 | Au 54% |
| 50 | 1.53 to 1.60 | 1.53 | 0.55 | 0.995 | Au 50% |
| 51 | 1.55 to 1.62 | 1.68 | 0.52 | 0.995 | I 50% |
| 52 | 1.58 to 1.64 | 1.78 | 0.55 | 0.995 | Au 51% |
| 53 | 1.60 to 1.66 | 1.79 | 0.60 | 0.994 | Au 53% |
| 54 | 1.62 to 1.70 | 1.89 | 0.55 | 0.994 | Au 56% |
| 55 | 1.65 to 1.72 | 1.80 | 0.53 | 0.994 | I 51% |
| 56 | 1.66 to 1.75 | 2.09 | 0.47 | 0.994 | Au 52% |
| 57 | 1.68 to 1.77 | 2.22 | 0.40 | 0.994 | Au 56% |
| 58 | 1.70 to 1.80 | 2.21 | 0.44 | 0.994 | Au 53% |
| 59 | 1.71 to 1.82 | 2.46 | 0.39 | 0.993 | Au 64% |
| 60 | 1.72 to 1.88 | 2.55 | 0.40 | 0.993 | Au 64% |
| 61 | 1.74 to 1.93 | 2.56 | 0.39 | 0.993 | Au 62% |
| 62 | 1.76 to 1.93 | 2.72 | 0.37 | 0.993 | Au 69% |
| 63 | 1.79 to 1.94 | 2.86 | 0.33 | 0.993 | Au 75% |
| 64 | 1.81 to 1.97 | 2.88 | 0.31 | 0.992 | Au 75% |
| 65 | 1.84 to 1.99 | 2.90 | 0.33 | 0.992 | Au 78% |
| 66 | 1.88 to 2.02 | 3.00 | 0.25 | 0.992 | Au 83% |
| 67 | 1.89 to 2.05 | 2.88 | 0.36 | 0.992 | Au 77% |
| 68 | 1.94 to 2.06 | 2.98 | 0.23 | 0.992 | Au 83% |
| 69 | 1.99 to 2.10 | 2.83 | 0.38 | 0.991 | Au 84% |
| 70 | 2.02 to 2.14 | 2.69 | 0.37 | 0.991 | Au 82% |
| 71 | 2.06 to 2.18 | 2.84 | 0.26 | 0.990 | Au 74% |
| 72 | 2.16 to 2.23 | 2.99 | 0.25 | 0.990 | Au 82% |
| 73 | 2.20 to 2.28 | 2.95 | 0.10 | 0.989 | Au 78% |
| 74 | 2.23 to 2.32 | 2.94 | 0.14 | 0.989 | Au 82% |
| 75 | 2.27 to 2.42 | 2.58 | 0.08 | 0.988 | Au 85% |
| 76 | 2.39 to 2.49 | 2.65 | 0.04 | 0.987 | Au 87% |
| 77 | 2.52 to 2.54 | 1.14 | 0.06 | 0.986 | Cl 81% |
| 78 | 2.72 to 2.79 | 0.52 | 0.05 | 0.984 | Cl 91% |
| 79 | 2.80 to 2.90 | 0.54 | 0.04 | 0.983 | Cl 87% |
| 80 | 3.07 to 3.24 | −0.23 | 0.16 | 0.979 | I 84% |
| 81 | 3.18 to 3.30 | 0.01 | 0.15 | 0.978 | I 51% |
| 82 | 3.25 to 3.35 | 0.02 | 0.12 | 0.977 | I 63% |
| 83 | 3.30 to 3.40 | 0.01 | 0.06 | 0.976 | I 97% |
| 84 | 3.39 to 3.66 | −0.11 | 0.05 | 0.974 | I 92% |
| 85 | 3.43 to 3.73 | −0.04 | 0.05 | 0.973 | I 91% |
| 86 | 3.44 to 3.76 | −0.01 | 0.06 | 0.973 | I 91% |
| 87 | 3.67 to 3.78 | 0.00 | 0.08 | 0.971 | I 89% |
| 88 | 3.79 to 4.22 | −0.04 | 0.05 | 0.967 | I 86% |
| 89 | 3.84 to 4.26 | 0.05 | 0.06 | 0.966 | I 85% |
| 90 | 3.86 to 4.28 | 0.19 | 0.05 | 0.965 | I 86% |
| 91 | 4.22 to 4.30 | −0.58 | 0.02 | 0.962 | I 57% |
| 92 | 4.31 to 4.43 | −0.41 | 0.20 | 0.960 | I 60% |
| 93 | 4.33 to 4.57 | −0.12 | 0.25 | 0.958 | I 69% |
| 94 | 4.36 to 4.71 | 0.08 | 0.19 | 0.957 | I 81% |
| 95 | 4.37 to 4.76 | 0.21 | 0.07 | 0.957 | I 87% |
| 96 | 4.54 to 4.83 | 0.05 | 0.29 | 0.955 | I 75% |
| 97 | 4.91 to 5.28 | −0.01 | 0.06 | 0.946 | I 54% |
| 98 | 4.98 to 5.38 | 0.02 | 0.04 | 0.945 | I 52% |
| 99 | 5.02 to 5.39 | 0.06 | 0.06 | 0.944 | I 51% |
| 100 | 5.23 to 5.41 | 0.03 | 0.09 | 0.942 | I 65% |
| 101 | 5.41 to 5.46 | −0.08 | 0.09 | 0.939 | I 58% |
| 102 | 5.45 to 5.61 | 0.10 | 0.03 | 0.937 | I 61% |
| 103 | 5.46 to 5.85 | 0.17 | 0.02 | 0.935 | I 54% |
| 104 | 5.52 to 5.86 | 0.15 | 0.07 | 0.934 | I 57% |
| 105 | 5.55 to 5.87 | 0.23 | 0.07 | 0.933 | I 56% |
| 106 | 5.89 to 5.99 | 0.18 | 0.05 | 0.927 | I 50% |
| 107 | 5.91 to 6.16 | 0.26 | 0.01 | 0.926 | I 51% |
| 108 | 5.94 to 6.19 | 0.27 | 0.03 | 0.925 | I 51% |
| 109 | 6.01 to 6.20 | 0.30 | 0.04 | 0.924 | I 51% |
| 110 | 6.21 to 6.32 | 0.31 | 0.01 | 0.920 | Au 52% |
| 111 | 6.26 to 6.37 | 0.34 | 0.01 | 0.919 | Au 52% |
| 112 | 6.28 to 6.41 | 0.36 | 0.01 | 0.918 | Au 51% |
| 113 | 6.73 to 6.75 | −0.90 | 0.02 | 0.908 | Cl 79% |
| 114 | 6.81 to 6.84 | −0.40 | 0.02 | 0.906 | Cl 68% |
| 115 | 6.92 to 6.93 | −0.39 | 0.01 | 0.904 | Cl 65% |
| 116 | 7.38 to 7.41 | −0.64 | 0.00 | 0.891 | Cl 74% |
| 117 | 8.81 to 8.82 | −0.15 | 0.00 | 0.850 | Cl 90% |
| 118 | 9.05 to 9.07 | 0.00 | 0.01 | 0.842 | Cl 84% |
| 119 | 9.07 to 9.10 | 0.00 | 0.01 | 0.841 | Cl 82% |
| 120 | 9.61 to 9.62 | −0.13 | 0.00 | 0.824 | Cl 78% |

#### Expansion to first order

Warming at a fixed cell builds up a thermal pressure, positive in compression, whose slope with temperature is Σ c·γᵢ/V over the modes, where c is a mode's heat capacity. Letting the cell yield turns that into α = S·Σ c·γ/V. At 300 K, Cv = 2.9233 k per atom and V = 30.569 Å³ per atom, so Cv/V = 1.3203 MPa/K.

| Direction | γ, weighted by heat capacity | Thermal pressure's slope (MPa/K) | α (10⁻⁶/K) |
| --- | --- | --- | --- |
| xx | 1.273 | 1.681 | 31.12 |
| yy | 1.546 | 2.041 | 53.30 |
| zz | 1.185 | 1.565 | 24.47 |
| yz | 0.251 | 0.331 | 46.06 |
| xz | −0.407 | −0.537 | −72.58 |
| xy | 0.272 | 0.360 | 45.89 |

The first three add up to a volume coefficient of 108.9×10⁻⁶/K, and the shears are engineering strains. The tensor's principal values are −22.6, 63.7, 67.7×10⁻⁶/K. Zero-point motion alone swells the static cell by 0.37% in volume. The heat capacity at constant pressure adds T·V·α·C·α, which is 0.1794 k per atom at 300 K.

| T (K) | γ = αBV/Cv | α along a (10⁻⁶/K) | along b | along c | α volume | Volume over the static one (%) | Cp (J/(K mol of atoms)) |
| --- | --- | --- | --- | --- | --- | --- | --- |
| 30 | 1.785 | 20.39 | 20.72 | 22.78 | 72.72 | 0.469 | 11.327 |
| 40 | 1.709 | 23.65 | 24.05 | 26.75 | 85.28 | 0.548 | 13.919 |
| 50 | 1.633 | 25.66 | 26.10 | 29.02 | 92.65 | 0.637 | 15.869 |
| 75 | 1.484 | 28.25 | 28.75 | 31.58 | 101.33 | 0.882 | 19.206 |
| 100 | 1.394 | 29.40 | 29.93 | 32.51 | 104.77 | 1.140 | 21.248 |
| 125 | 1.340 | 29.99 | 30.56 | 32.90 | 106.43 | 1.404 | 22.563 |
| 150 | 1.306 | 30.33 | 30.92 | 33.10 | 107.34 | 1.672 | 23.457 |
| 200 | 1.268 | 30.69 | 31.29 | 33.27 | 108.25 | 2.211 | 24.584 |
| 250 | 1.249 | 30.86 | 31.48 | 33.33 | 108.66 | 2.753 | 25.287 |
| 300 | 1.238 | 30.95 | 31.58 | 33.36 | 108.89 | 3.297 | 25.798 |
| 350 | 1.231 | 31.01 | 31.64 | 33.38 | 109.03 | 3.842 | 26.210 |
| 400 | 1.227 | 31.04 | 31.68 | 33.39 | 109.11 | 4.387 | 26.567 |
| 450 | 1.224 | 31.07 | 31.70 | 33.40 | 109.17 | 4.933 | 26.891 |

Under 30 K the mesh is too coarse for the few modes that count. By 500 K the strain from warming has passed 1.7% in the mean or 3% in one direction, and a theory of first order gives no value.

#### The quasi-harmonic approximation over volume

At each of these volumes the cell's shape and the atoms were relaxed in the static potential, and the phonons were calculated again. Energies are in meV per atom, the static one being measured from the static minimum.

| Change (%) | Volume (Å³/atom) | Static energy | Static pressure (GPa) | Lowest mode (THz) | Mean (THz) | Phonons' free energy at 0 K | 300 K | 600 K | 900 K | In the fit |
| --- | --- | --- | --- | --- | --- | --- | --- | --- | --- | --- |
| −3.5 | 29.499 | 2.00 | 0.637 | 0.08 | 2.845 | 17.65 | −81.46 | −271.99 | −502.74 | yes |
| −2.0 | 29.958 | 0.62 | 0.335 | 0.08 | 2.816 | 17.47 | −82.87 | −274.80 | −506.95 | yes |
| −1.0 | 30.263 | 0.15 | 0.159 | 0.08 | 2.798 | 17.35 | −83.83 | −276.70 | −509.81 | yes |
| 0.0 | 30.569 | 0.00 | 0.000 | 0.08 | 2.780 | 17.25 | −84.77 | −278.58 | −512.63 | yes |
| 1.0 | 30.875 | 0.14 | −0.142 | 0.07 | 2.764 | 17.15 | −85.71 | −280.46 | −515.45 | yes |
| 2.0 | 31.180 | 0.53 | −0.269 | 0.07 | 2.749 | 17.05 | −86.59 | −282.20 | −518.04 | yes |
| 3.5 | 31.639 | 1.54 | −0.434 | 0.07 | 2.728 | 16.93 | −87.88 | −284.77 | −521.90 | yes |
| 5.0 | 32.097 | 2.99 | −0.572 | 0.07 | 2.711 | 16.82 | −89.06 | −287.13 | −525.43 | yes |
| 7.0 | 32.709 | 5.47 | −0.723 | 0.07 | 2.690 | 16.69 | −90.57 | −290.14 | −529.94 | yes |
| 9.5 | 33.473 | 9.28 | −0.864 | 0.06 | 2.667 | 16.55 | −92.44 | −293.88 | −535.54 | yes |

The static energy is fitted by a third-order Birch–Murnaghan curve, which gives the calculated pressures within 0.01 GPa, and the phonons' free energy by a parabola, which misses it at 300 K by at most 0.049 meV per atom. Their sum F is least at the equilibrium volume. There B = V·∂²F/∂V², α = (∂s/∂V)/B with s the entropy, and Cp = Cv + T·V·B·α².

| T (K) | Volume (Å³/atom) | B (GPa) | α volume (10⁻⁶/K) | The same to first order | Cp (J/(K mol of atoms)) |
| --- | --- | --- | --- | --- | --- |
| 0 | 30.6823 | 14.8 | 0.0 | 0.0 | 0.000 |
| 50 | 30.7648 | 14.4 | 92.4 | 92.6 | 15.835 |
| 75 | 30.8403 | 14.2 | 102.2 | 101.3 | 19.103 |
| 100 | 30.9218 | 13.9 | 107.0 | 104.8 | 21.090 |
| 125 | 31.0052 | 13.6 | 110.0 | 106.4 | 22.357 |
| 150 | 31.0916 | 13.4 | 112.2 | 107.3 | 23.207 |
| 200 | 31.2695 | 12.8 | 116.0 | 108.2 | 24.254 |
| 250 | 31.4543 | 12.3 | 119.3 | 108.7 | 24.882 |
| 300 | 31.6450 | 11.8 | 122.6 | 108.9 | 25.323 |
| 350 | 31.8417 | 11.3 | 125.8 | 109.0 | 25.670 |
| 400 | 32.0454 | 10.8 | 129.1 | 109.1 | 25.967 |
| 450 | 32.2560 | 10.3 | 132.5 | 109.2 | 26.233 |
| 500 | 32.4726 | 9.8 | 135.9 | none | 26.480 |
| 600 | 32.9286 | 8.9 | 142.8 | none | 26.941 |
| 700 | 33.4134 | 8.1 | 149.5 | none | 27.364 |

By 800 K the least free energy has left the volumes in the fit, and no value is given.

#### Error bars

The first-order calculation was repeated with a supercell of 560 atoms, a mesh of 6×6×4 and strains of ±1.0%. Its lowest mode is 0.10 THz. At 300 K the two runs give the following.

| Run | α along a (10⁻⁶/K) | along b | along c | α volume | γ = αBV/Cv | Static B (GPa) | Cp (J/(K mol of atoms)) | Entropy (J/(K mol of atoms)) |
| --- | --- | --- | --- | --- | --- | --- | --- | --- |
| Main | 30.95 | 31.58 | 33.36 | 108.89 | 1.24 | 15.01 | 25.80 | 52.86 |
| Repeated | 30.49 | 31.45 | 33.19 | 108.43 | 1.24 | 15.04 | 25.79 | 52.86 |

The fit over volume was repeated without an outer volume.

| Fit | B (GPa) | α volume (10⁻⁶/K) |
| --- | --- | --- |
| All volumes | 11.78 | 122.57 |
| Without the smallest | 11.84 | 122.14 |
| Without the largest | 11.85 | 121.08 |

| Value | Source | Arithmetic | Change |
| --- | --- | --- | --- |
| Volume expansion, first order (10⁻⁶/K) | supercell, mesh and strain | 108.43 − 108.89 | −0.46 |
| Volume expansion, first order (10⁻⁶/K) | the two theories | 122.57 − 108.89 | 13.68 |
| Volume expansion, quasi-harmonic over volume (10⁻⁶/K) | the two theories | 108.89 − 122.57 | −13.68 |
| Volume expansion, quasi-harmonic over volume (10⁻⁶/K) | the fit's range | 121.08 − 122.57 | −1.49 |
| Grüneisen parameter, αBV/Cv | supercell, mesh and strain | 1.24 − 1.24 | 0.00 |
| Grüneisen parameter, αBV/Cv | the two theories | 13.68 × 0.0114, which is BV/Cv in 10⁶ K | 0.16 |
| Cp (J/(K mol of atoms)) | supercell, mesh and strain | 25.79 − 25.80 | −0.01 |
| Cp (J/(K mol of atoms)) | the expansion's bar | 2 × 13.69/154.01 × 1.49, which is Cp − Cv; 154.01 is the sum of the principal expansions without their signs | 0.26 |
| Vibrational entropy (J/(K mol of atoms)) | supercell, mesh and strain | 52.86 − 52.86 | 0.00 |
| Static bulk modulus (GPa) | supercell, mesh and strain | 15.04 − 15.01 | 0.03 |
| Bulk modulus, quasi-harmonic over volume (GPa) | the fit's range | 11.85 − 11.78 | 0.07 |

A value's bar is the root of the sum of the squares of its changes, and at least one in the last place that is printed.

### Ordering F2-1

The ordering (C2/m, 20 atoms) was taken from DFT and relaxed again in the learned potential, since phonons need a structure at rest in the forces that are used. Its volume went from 31.116 to 30.261 Å³ per atom, a change of −2.7%, and the furthest that an atom moved within the cell was 0.053 Å. The conventional cell is then a = 22.725, b = 5.879 and c = 9.089 Å, with α = 90.0°, β = 94.6° and γ = 90.0°.

The force constants come from moving each of the 20 atoms of the primitive cell by ±0.02 Å along three axes, in a supercell of 1340 atoms whose shortest repeat is 36.8 Å. On a mesh of 14×8×6 wave vectors, which avoids Γ, the frequencies reach 9.12 THz and average 2.78 THz. The lowest is 0.09 THz, so none is imaginary.

The mesh's modes are spread as follows, per atom of the crystal. Each mode is divided among the elements by their shares of its kinetic energy.

| Frequency (THz) | All | Cl | I | Au |
| --- | --- | --- | --- | --- |
| 0.00 to 0.30 | 0.0094 | 0.0002 | 0.0031 | 0.0060 |
| 0.30 to 0.61 | 0.0970 | 0.0025 | 0.0319 | 0.0626 |
| 0.61 to 0.91 | 0.3262 | 0.0083 | 0.1077 | 0.2102 |
| 0.91 to 1.22 | 0.3311 | 0.0055 | 0.1265 | 0.1992 |
| 1.22 to 1.52 | 0.4382 | 0.0051 | 0.1673 | 0.2659 |
| 1.52 to 1.82 | 0.2969 | 0.0019 | 0.1464 | 0.1486 |
| 1.82 to 2.13 | 0.2827 | 0.0014 | 0.0461 | 0.2352 |
| 2.13 to 2.43 | 0.1185 | 0.0013 | 0.0127 | 0.1045 |
| 2.74 to 3.04 | 0.0902 | 0.0798 | 0.0064 | 0.0039 |
| 3.04 to 3.35 | 0.0610 | 0.0098 | 0.0499 | 0.0014 |
| 3.35 to 3.65 | 0.0735 | 0.0017 | 0.0684 | 0.0035 |
| 3.65 to 3.95 | 0.0518 | 0.0008 | 0.0456 | 0.0054 |
| 3.95 to 4.26 | 0.0446 | 0.0004 | 0.0380 | 0.0063 |
| 4.26 to 4.56 | 0.1452 | 0.0130 | 0.0966 | 0.0356 |
| 4.56 to 4.87 | 0.0336 | 0.0001 | 0.0309 | 0.0027 |
| 4.87 to 5.17 | 0.0429 | 0.0001 | 0.0201 | 0.0226 |
| 5.17 to 5.47 | 0.0830 | 0.0099 | 0.0472 | 0.0259 |
| 5.47 to 5.78 | 0.1115 | 0.0087 | 0.0669 | 0.0358 |
| 5.78 to 6.08 | 0.0637 | 0.0000 | 0.0331 | 0.0306 |
| 6.08 to 6.39 | 0.0990 | 0.0001 | 0.0487 | 0.0503 |
| 6.69 to 7.00 | 0.1000 | 0.0669 | 0.0060 | 0.0271 |
| 8.82 to 9.12 | 0.1000 | 0.0827 | 0.0005 | 0.0168 |

#### Heat capacity and entropy

With x = hν/kT, a mode adds k·x²eˣ/(eˣ − 1)² to the heat capacity, k[x/(eˣ − 1) − ln(1 − e⁻ˣ)] to the entropy, and hν/2 + kT ln(1 − e⁻ˣ) to the free energy. These are averaged over the mesh, and given per atom. The mean square frequency is 12.45 THz², which corresponds to a Debye temperature of (h/k)·√(5⟨ν²⟩/3) = 219 K.

| T (K) | Free energy (meV) | Energy (meV) | Entropy (k) | Cv (k) | Cv (J/(g K)) |
| --- | --- | --- | --- | --- | --- |
| 0 | 17.25 | 17.25 | 0.0000 | 0.0000 | 0.0000 |
| 30 | 16.37 | 18.82 | 0.9481 | 1.3486 | 0.0734 |
| 40 | 15.36 | 20.12 | 1.3802 | 1.6532 | 0.0900 |
| 50 | 14.00 | 21.64 | 1.7747 | 1.8812 | 0.1024 |
| 75 | 9.23 | 26.15 | 2.6175 | 2.2675 | 0.1234 |
| 100 | 2.83 | 31.30 | 3.3041 | 2.4981 | 0.1359 |
| 125 | −4.92 | 36.85 | 3.8781 | 2.6410 | 0.1437 |
| 150 | −13.82 | 42.65 | 4.3684 | 2.7332 | 0.1487 |
| 200 | −34.44 | 54.68 | 5.1708 | 2.8383 | 0.1545 |
| 250 | −58.15 | 67.03 | 5.8106 | 2.8925 | 0.1574 |
| 300 | −84.36 | 79.57 | 6.3410 | 2.9237 | 0.1591 |
| 350 | −112.68 | 92.21 | 6.7932 | 2.9431 | 0.1602 |
| 400 | −142.81 | 104.92 | 7.1871 | 2.9560 | 0.1609 |
| 450 | −174.55 | 117.68 | 7.5358 | 2.9649 | 0.1613 |
| 500 | −207.70 | 130.47 | 7.8486 | 2.9714 | 0.1617 |
| 600 | −277.74 | 156.11 | 8.3912 | 2.9799 | 0.1622 |
| 700 | −352.08 | 181.82 | 8.8509 | 2.9851 | 0.1624 |
| 800 | −430.11 | 207.56 | 9.2498 | 2.9884 | 0.1626 |
| 900 | −511.37 | 233.32 | 9.6019 | 2.9908 | 0.1627 |
| 1000 | −595.49 | 259.10 | 9.9171 | 2.9924 | 0.1628 |

#### Stiffness

The cell was strained by ±0.6% in each of the six Voigt directions, with shears as engineering strains, and its atoms were relaxed each time. x, y and z are the Cartesian axes in which the conventional cell's unit vectors are a = (1.000, 0.000, 0.000), b = (0.000, 1.000, 0.000), c = (−0.079, 0.000, 0.997). Stresses are in GPa, and positive in tension.

| Strain | xx | yy | zz | yz | xz | xy | Energy (meV/atom) | Largest shift (Å) |
| --- | --- | --- | --- | --- | --- | --- | --- | --- |
| +xx | 0.136 | 0.067 | 0.058 | 0.000 | −0.012 | 0.000 | 0.078 | 0.008 |
| −xx | −0.148 | −0.071 | −0.063 | 0.000 | 0.012 | 0.000 | 0.083 | 0.007 |
| +yy | 0.066 | 0.147 | 0.076 | 0.000 | 0.012 | 0.000 | 0.086 | 0.016 |
| −yy | −0.070 | −0.172 | −0.081 | 0.000 | −0.014 | 0.000 | 0.095 | 0.016 |
| +zz | 0.057 | 0.075 | 0.128 | 0.000 | −0.004 | 0.000 | 0.074 | 0.011 |
| −zz | −0.063 | −0.082 | −0.140 | 0.000 | 0.004 | 0.000 | 0.078 | 0.010 |
| +yz | −0.001 | −0.002 | −0.001 | 0.063 | −0.001 | 0.019 | 0.036 | 0.016 |
| −yz | −0.001 | −0.002 | −0.001 | −0.063 | −0.001 | −0.019 | 0.036 | 0.016 |
| +xz | −0.014 | 0.012 | −0.005 | 0.000 | 0.052 | 0.000 | 0.029 | 0.011 |
| −xz | 0.011 | −0.014 | 0.003 | 0.000 | −0.050 | 0.000 | 0.029 | 0.011 |
| +xy | 0.000 | −0.001 | −0.001 | 0.019 | 0.000 | 0.052 | 0.029 | 0.012 |
| −xy | 0.000 | −0.001 | −0.001 | −0.019 | 0.000 | −0.052 | 0.029 | 0.012 |

Each column of the stiffness is the difference between two such stresses over 0.012. So C₁₁ = (0.136 − (−0.148))/0.012 = 23.7 GPa. Making the matrix symmetric and giving it the relaxed structure's symmetry changes no entry by more than 0.1 GPa.

| C (GPa) | xx | yy | zz | yz | xz | xy |
| --- | --- | --- | --- | --- | --- | --- |
| xx | 23.7 | 11.4 | 10.0 | 0.0 | −2.0 | 0.0 |
| yy | 11.4 | 26.6 | 13.1 | 0.0 | 2.2 | 0.0 |
| zz | 10.0 | 13.1 | 22.3 | 0.0 | −0.7 | 0.0 |
| yz | 0.0 | 0.0 | 0.0 | 10.5 | 0.0 | 3.2 |
| xz | −2.0 | 2.2 | −0.7 | 0.0 | 8.5 | 0.0 |
| xy | 0.0 | 0.0 | 0.0 | 3.2 | 0.0 | 8.7 |

Its least eigenvalue is 6.2 GPa, so it resists every strain. Its inverse is the compliance S, and one over the sum of S's upper left nine entries is the static bulk modulus under even pressure, 15.5 GPa.

#### Grüneisen parameters

The force constants were calculated again in each of the twelve strained cells. A mode with eigenvector e and angular frequency ω then has γᵢ = −⟨e|∂D/∂εᵢ|e⟩/(2ω²) = −∂ln ω/∂εᵢ, where D is the dynamical matrix, and its volume parameter is the mean of γ along x, y and z. The optical modes at Γ are these. Each tensor is given the relaxed structure's symmetry, since a supercell can have less. Modes within 0.005 THz share their mean. No separate long-range electric term is added to the phonons, so the splitting of longitudinal from transverse optical modes is missing at Γ and rough near it.

| Mode | THz | Mostly | γ xx | γ yy | γ zz | γ volume |
| --- | --- | --- | --- | --- | --- | --- |
| 4 | 0.56 | Au 58% | 1.43 | 4.14 | 1.76 | 2.45 |
| 5 | 0.69 | Au 58% | 1.57 | 5.82 | 2.04 | 3.14 |
| 6 | 0.71 | Au 80% | 1.56 | 2.00 | 2.11 | 1.89 |
| 7 | 0.79 | Au 81% | 1.71 | 2.18 | 2.38 | 2.09 |
| 8 | 0.82 | Au 58% | 2.56 | 2.35 | 2.78 | 2.56 |
| 9 | 0.86 | Au 63% | 2.51 | 2.42 | 4.48 | 3.14 |
| 10 | 0.88 | Au 78% | 1.67 | 0.53 | 0.53 | 0.91 |
| 11 | 0.92 | Au 81% | 1.24 | 0.63 | 1.38 | 1.08 |
| 12 | 1.05 | I 73% | 1.89 | −0.83 | 1.50 | 0.85 |
| 13 | 1.05 | Au 95% | 1.89 | −0.83 | 1.50 | 0.85 |
| 14 | 1.05 | Au 97% | 1.89 | −0.83 | 1.50 | 0.85 |
| 15 | 1.22 | I 73% | 2.33 | 1.60 | 3.84 | 2.59 |
| 16 | 1.24 | Au 70% | 4.59 | 0.95 | 3.32 | 2.96 |
| 17 | 1.27 | I 54% | 5.77 | 0.98 | 2.13 | 2.96 |
| 18 | 1.28 | I 68% | 0.44 | 0.63 | 0.29 | 0.46 |
| 19 | 1.31 | Au 73% | −0.26 | −1.50 | −0.27 | −0.68 |
| 20 | 1.36 | Au 65% | 0.00 | −0.41 | −0.09 | −0.17 |
| 21 | 1.42 | Au 65% | 0.16 | −0.05 | 0.37 | 0.16 |
| 22 | 1.44 | I 94% | 1.36 | 1.95 | 1.08 | 1.46 |
| 23 | 1.50 | Au 69% | −0.20 | −0.25 | 0.18 | −0.09 |
| 24 | 1.51 | Au 66% | 0.23 | 0.20 | 0.46 | 0.30 |
| 25 | 1.56 | I 72% | 0.69 | 0.42 | 0.89 | 0.67 |
| 26 | 1.58 | I 68% | 2.30 | 1.28 | 0.86 | 1.48 |
| 27 | 1.65 | Au 97% | 5.82 | −0.05 | 3.02 | 2.93 |
| 28 | 1.69 | Au 98% | 5.38 | −0.32 | 2.78 | 2.61 |
| 29 | 1.76 | I 76% | 1.74 | 0.17 | 0.47 | 0.80 |
| 30 | 1.91 | I 63% | 2.65 | 1.29 | 1.69 | 1.88 |
| 31 | 2.08 | Au 100% | 5.92 | −0.08 | 3.43 | 3.09 |
| 32 | 2.09 | Au 85% | 2.83 | 5.25 | 1.76 | 3.28 |
| 33 | 2.10 | Au 65% | 2.16 | 5.21 | 1.48 | 2.95 |
| 34 | 2.12 | Au 86% | 0.50 | 9.07 | 0.40 | 3.32 |
| 35 | 2.14 | Au 95% | 4.38 | 1.75 | 2.79 | 2.97 |
| 36 | 2.19 | Au 85% | 0.74 | 8.88 | 0.53 | 3.38 |
| 37 | 2.33 | Au 86% | 0.26 | 7.19 | 0.32 | 2.59 |
| 38 | 2.34 | Au 85% | 0.30 | 7.20 | 0.39 | 2.63 |
| 39 | 3.03 | Cl 87% | 0.96 | 1.11 | 1.01 | 1.03 |
| 40 | 3.04 | Cl 90% | 0.73 | 0.89 | 0.63 | 0.75 |
| 41 | 3.13 | I 99% | −0.03 | −1.25 | 0.18 | −0.37 |
| 42 | 3.25 | I 99% | 0.08 | −0.60 | 0.65 | 0.04 |
| 43 | 3.32 | I 98% | 0.20 | −0.90 | 0.41 | −0.10 |
| 44 | 4.29 | I 58% | −0.15 | −1.53 | 0.22 | −0.49 |
| 45 | 4.30 | I 58% | −0.15 | −1.53 | 0.22 | −0.49 |
| 46 | 4.64 | I 100% | 0.04 | 0.54 | 0.19 | 0.26 |
| 47 | 4.67 | I 99% | −0.07 | 0.51 | 0.35 | 0.27 |
| 48 | 4.76 | I 99% | 0.11 | 0.62 | 0.31 | 0.35 |
| 49 | 4.91 | Au 63% | −0.08 | −0.62 | 0.18 | −0.17 |
| 50 | 4.98 | Au 60% | −0.02 | −0.43 | 0.36 | −0.03 |
| 51 | 5.02 | Au 60% | 0.05 | −0.54 | 0.20 | −0.10 |
| 52 | 5.58 | I 65% | −0.21 | 0.48 | 0.12 | 0.13 |
| 53 | 5.63 | I 67% | −0.08 | 0.49 | 0.16 | 0.19 |
| 54 | 6.23 | Au 52% | −0.01 | 0.59 | 0.23 | 0.27 |
| 55 | 6.28 | Au 52% | 0.07 | 0.60 | 0.18 | 0.28 |
| 56 | 6.32 | Au 51% | 0.05 | 0.70 | 0.28 | 0.34 |
| 57 | 6.86 | Cl 73% | −0.39 | −0.90 | −0.22 | −0.51 |
| 58 | 6.87 | Cl 73% | −0.40 | −0.89 | −0.16 | −0.48 |
| 59 | 9.05 | Cl 82% | −0.26 | 0.15 | 0.02 | −0.03 |
| 60 | 9.12 | Cl 82% | −0.21 | 0.20 | 0.04 | 0.01 |

Over the whole mesh, with the branches numbered by frequency at each wave vector:

| Branch | Range (THz) | Mean γ | Its standard deviation | Heat capacity at 300 K (k) | Mostly |
| --- | --- | --- | --- | --- | --- |
| 1 | 0.09 to 0.74 | 2.57 | 1.25 | 0.993 | Au 64% |
| 2 | 0.10 to 0.78 | 2.61 | 0.95 | 0.996 | Au 65% |
| 3 | 0.18 to 0.81 | 2.78 | 0.89 | 0.999 | Au 62% |
| 4 | 0.51 to 0.83 | 2.65 | 0.77 | 0.999 | Au 62% |
| 5 | 0.58 to 0.84 | 2.71 | 0.84 | 0.999 | Au 63% |
| 6 | 0.63 to 0.89 | 2.66 | 0.91 | 0.999 | Au 65% |
| 7 | 0.69 to 0.92 | 2.53 | 0.92 | 0.999 | Au 66% |
| 8 | 0.75 to 0.95 | 2.54 | 0.75 | 0.998 | Au 63% |
| 9 | 0.78 to 0.98 | 2.45 | 0.85 | 0.998 | Au 65% |
| 10 | 0.81 to 1.05 | 2.14 | 0.92 | 0.998 | Au 64% |
| 11 | 0.88 to 1.09 | 2.03 | 0.98 | 0.998 | Au 67% |
| 12 | 0.90 to 1.12 | 2.05 | 1.15 | 0.998 | Au 65% |
| 13 | 0.95 to 1.16 | 1.99 | 0.99 | 0.998 | Au 62% |
| 14 | 0.98 to 1.21 | 1.92 | 0.74 | 0.997 | Au 60% |
| 15 | 1.10 to 1.24 | 1.92 | 0.57 | 0.997 | Au 53% |
| 16 | 1.14 to 1.28 | 1.63 | 0.54 | 0.997 | Au 62% |
| 17 | 1.24 to 1.34 | 1.05 | 0.73 | 0.996 | Au 61% |
| 18 | 1.26 to 1.37 | 0.78 | 0.85 | 0.996 | Au 69% |
| 19 | 1.27 to 1.42 | 1.00 | 0.75 | 0.996 | Au 66% |
| 20 | 1.30 to 1.44 | 1.16 | 0.71 | 0.996 | Au 63% |
| 21 | 1.32 to 1.48 | 1.03 | 0.75 | 0.996 | Au 60% |
| 22 | 1.35 to 1.49 | 1.01 | 0.78 | 0.996 | Au 53% |
| 23 | 1.37 to 1.51 | 1.01 | 0.84 | 0.996 | Au 56% |
| 24 | 1.42 to 1.54 | 1.27 | 0.61 | 0.995 | I 50% |
| 25 | 1.50 to 1.59 | 1.29 | 0.57 | 0.995 | I 62% |
| 26 | 1.55 to 1.66 | 1.58 | 0.67 | 0.995 | I 50% |
| 27 | 1.58 to 1.73 | 1.80 | 0.71 | 0.994 | I 50% |
| 28 | 1.59 to 1.83 | 1.74 | 0.64 | 0.994 | I 52% |
| 29 | 1.61 to 1.87 | 2.30 | 0.57 | 0.993 | Au 60% |
| 30 | 1.65 to 1.92 | 2.28 | 0.52 | 0.993 | Au 52% |
| 31 | 1.67 to 2.08 | 2.89 | 0.40 | 0.993 | Au 74% |
| 32 | 1.72 to 2.09 | 2.89 | 0.57 | 0.992 | Au 75% |
| 33 | 1.76 to 2.09 | 3.13 | 0.25 | 0.992 | Au 87% |
| 34 | 1.89 to 2.15 | 3.15 | 0.17 | 0.991 | Au 89% |
| 35 | 1.98 to 2.18 | 2.83 | 0.54 | 0.991 | Au 89% |
| 36 | 1.99 to 2.24 | 2.64 | 0.37 | 0.990 | Au 90% |
| 37 | 2.05 to 2.34 | 2.64 | 0.22 | 0.990 | Au 89% |
| 38 | 2.11 to 2.37 | 2.78 | 0.22 | 0.989 | Au 90% |
| 39 | 2.86 to 3.03 | 0.80 | 0.04 | 0.982 | Cl 88% |
| 40 | 2.87 to 3.09 | 0.80 | 0.05 | 0.981 | Cl 88% |
| 41 | 3.10 to 3.70 | −0.16 | 0.08 | 0.976 | I 93% |
| 42 | 3.19 to 3.76 | 0.00 | 0.07 | 0.975 | I 93% |
| 43 | 3.32 to 3.79 | 0.02 | 0.07 | 0.974 | I 94% |
| 44 | 3.79 to 4.33 | −0.23 | 0.23 | 0.964 | I 74% |
| 45 | 3.84 to 4.35 | −0.18 | 0.23 | 0.964 | I 74% |
| 46 | 3.90 to 4.65 | 0.18 | 0.06 | 0.962 | I 87% |
| 47 | 4.38 to 4.68 | −0.13 | 0.29 | 0.958 | I 72% |
| 48 | 4.39 to 4.73 | −0.13 | 0.29 | 0.958 | I 71% |
| 49 | 4.95 to 5.46 | −0.02 | 0.06 | 0.943 | I 55% |
| 50 | 4.98 to 5.48 | 0.01 | 0.06 | 0.942 | I 55% |
| 51 | 5.04 to 5.77 | 0.09 | 0.08 | 0.940 | I 52% |
| 52 | 5.51 to 5.79 | 0.13 | 0.05 | 0.936 | I 60% |
| 53 | 5.56 to 5.83 | 0.17 | 0.05 | 0.935 | I 61% |
| 54 | 5.87 to 6.26 | 0.26 | 0.02 | 0.924 | Au 50% |
| 55 | 5.90 to 6.30 | 0.27 | 0.03 | 0.924 | Au 50% |
| 56 | 5.91 to 6.33 | 0.29 | 0.03 | 0.923 | I 51% |
| 57 | 6.86 to 6.94 | −0.44 | 0.04 | 0.904 | Cl 67% |
| 58 | 6.87 to 6.96 | −0.44 | 0.04 | 0.904 | Cl 67% |
| 59 | 9.05 to 9.08 | −0.02 | 0.00 | 0.842 | Cl 83% |
| 60 | 9.06 to 9.12 | −0.01 | 0.01 | 0.841 | Cl 83% |

#### Expansion to first order

Warming at a fixed cell builds up a thermal pressure, positive in compression, whose slope with temperature is Σ c·γᵢ/V over the modes, where c is a mode's heat capacity. Letting the cell yield turns that into α = S·Σ c·γ/V. At 300 K, Cv = 2.9237 k per atom and V = 30.261 Å³ per atom, so Cv/V = 1.3339 MPa/K.

| Direction | γ, weighted by heat capacity | Thermal pressure's slope (MPa/K) | α (10⁻⁶/K) |
| --- | --- | --- | --- |
| xx | 1.260 | 1.680 | 21.74 |
| yy | 1.797 | 2.397 | 87.47 |
| zz | 1.062 | 1.417 | 0.02 |
| yz | 0.000 | 0.000 | 0.00 |
| xz | −0.414 | −0.552 | −81.97 |
| xy | 0.000 | 0.000 | 0.00 |

The first three add up to a volume coefficient of 109.2×10⁻⁶/K, and the shears are engineering strains. The tensor's principal values are −31.5, 53.3, 87.5×10⁻⁶/K. Zero-point motion alone swells the static cell by 0.37% in volume. The heat capacity at constant pressure adds T·V·α·C·α, which is 0.1917 k per atom at 300 K.

| T (K) | γ = αBV/Cv | α along a (10⁻⁶/K) | along b | along c | α volume | Volume over the static one (%) | Cp (J/(K mol of atoms)) |
| --- | --- | --- | --- | --- | --- | --- | --- |
| 30 | 1.830 | 12.72 | 63.63 | 1.22 | 72.68 | 0.477 | 11.290 |
| 40 | 1.751 | 15.64 | 74.18 | 1.41 | 85.23 | 0.556 | 13.889 |
| 50 | 1.672 | 17.48 | 79.69 | 1.99 | 92.62 | 0.646 | 15.851 |
| 75 | 1.518 | 19.80 | 84.90 | 3.58 | 101.38 | 0.890 | 19.219 |
| 100 | 1.426 | 20.74 | 86.38 | 4.67 | 104.89 | 1.148 | 21.282 |
| 125 | 1.371 | 21.17 | 86.92 | 5.35 | 106.61 | 1.413 | 22.609 |
| 150 | 1.336 | 21.40 | 87.17 | 5.78 | 107.57 | 1.681 | 23.513 |
| 200 | 1.299 | 21.61 | 87.36 | 6.26 | 108.53 | 2.221 | 24.657 |
| 250 | 1.280 | 21.70 | 87.44 | 6.50 | 108.99 | 2.765 | 25.376 |
| 300 | 1.269 | 21.75 | 87.47 | 6.64 | 109.23 | 3.311 | 25.903 |
| 350 | 1.262 | 21.78 | 87.49 | 6.72 | 109.38 | 3.857 | 26.331 |

Under 30 K the mesh is too coarse for the few modes that count. By 400 K the strain from warming has passed 1.7% in the mean or 3% in one direction, and a theory of first order gives no value.

#### The quasi-harmonic approximation over volume

At each of these volumes the cell's shape and the atoms were relaxed in the static potential, and the phonons were calculated again. Energies are in meV per atom, the static one being measured from the static minimum.

| Change (%) | Volume (Å³/atom) | Static energy | Static pressure (GPa) | Lowest mode (THz) | Mean (THz) | Phonons' free energy at 0 K | 300 K | 600 K | 900 K | In the fit |
| --- | --- | --- | --- | --- | --- | --- | --- | --- | --- | --- |
| −3.5 | 29.202 | 2.05 | 0.661 | 0.10 | 2.850 | 17.68 | −80.93 | −270.94 | −501.19 | yes |
| −2.0 | 29.656 | 0.63 | 0.347 | 0.10 | 2.818 | 17.48 | −82.43 | −273.93 | −505.65 | yes |
| −1.0 | 29.958 | 0.15 | 0.164 | 0.10 | 2.799 | 17.37 | −83.41 | −275.86 | −508.55 | yes |
| 0.0 | 30.261 | 0.00 | 0.000 | 0.09 | 2.781 | 17.25 | −84.36 | −277.74 | −511.37 | yes |
| 1.0 | 30.563 | 0.14 | −0.146 | 0.09 | 2.764 | 17.15 | −85.32 | −279.65 | −514.23 | yes |
| 2.0 | 30.866 | 0.54 | −0.277 | 0.09 | 2.748 | 17.05 | −86.23 | −281.48 | −516.97 | yes |
| 3.5 | 31.320 | 1.58 | −0.447 | 0.08 | 2.726 | 16.91 | −87.59 | −284.19 | −521.02 | yes |
| 5.0 | 31.774 | 3.04 | −0.586 | 0.07 | 2.707 | 16.79 | −88.89 | −286.78 | −524.89 | yes |
| 7.0 | 32.379 | 5.54 | −0.727 | 0.07 | 2.685 | 16.66 | −90.46 | −289.88 | −529.54 | yes |
| 9.5 | 33.136 | 9.28 | −0.854 | 0.06 | 2.666 | 16.54 | −92.02 | −293.01 | −534.24 | yes |

The static energy is fitted by a third-order Birch–Murnaghan curve, which gives the calculated pressures within 0.01 GPa, and the phonons' free energy by a parabola, which misses it at 300 K by at most 0.098 meV per atom. Their sum F is least at the equilibrium volume. There B = V·∂²F/∂V², α = (∂s/∂V)/B with s the entropy, and Cp = Cv + T·V·B·α².

| T (K) | Volume (Å³/atom) | B (GPa) | α volume (10⁻⁶/K) | The same to first order | Cp (J/(K mol of atoms)) |
| --- | --- | --- | --- | --- | --- |
| 0 | 30.3729 | 15.3 | 0.0 | 0.0 | 0.000 |
| 50 | 30.4565 | 15.0 | 93.6 | 92.6 | 15.812 |
| 75 | 30.5323 | 14.7 | 103.4 | 101.4 | 19.106 |
| 100 | 30.6129 | 14.4 | 107.9 | 104.9 | 21.108 |
| 125 | 30.6965 | 14.1 | 110.7 | 106.6 | 22.381 |
| 150 | 30.7830 | 13.8 | 112.8 | 107.6 | 23.233 |
| 200 | 30.9591 | 13.3 | 116.0 | 108.5 | 24.278 |
| 250 | 31.1410 | 12.7 | 118.7 | 109.0 | 24.901 |
| 300 | 31.3289 | 12.2 | 121.1 | 109.2 | 25.331 |
| 350 | 31.5207 | 11.7 | 123.4 | 109.4 | 25.662 |
| 400 | 31.7173 | 11.2 | 125.6 | none | 25.936 |
| 450 | 31.9190 | 10.8 | 127.7 | none | 26.173 |
| 500 | 32.1255 | 10.3 | 129.5 | none | 26.384 |
| 600 | 32.5494 | 9.5 | 132.6 | none | 26.743 |
| 700 | 32.9870 | 8.8 | 134.3 | none | 27.026 |

By 800 K the least free energy has left the volumes in the fit, and no value is given.

#### Error bars

The first-order calculation was repeated with a supercell of 600 atoms, a mesh of 10×6×6 and strains of ±1.0%. Its lowest mode is 0.11 THz. At 300 K the two runs give the following.

| Run | α along a (10⁻⁶/K) | along b | along c | α volume | γ = αBV/Cv | Static B (GPa) | Cp (J/(K mol of atoms)) | Entropy (J/(K mol of atoms)) |
| --- | --- | --- | --- | --- | --- | --- | --- | --- |
| Main | 21.75 | 87.47 | 6.64 | 109.23 | 1.27 | 15.49 | 25.90 | 52.72 |
| Repeated | 22.07 | 87.28 | 5.43 | 108.29 | 1.26 | 15.51 | 25.89 | 52.74 |

The fit over volume was repeated without an outer volume.

| Fit | B (GPa) | α volume (10⁻⁶/K) |
| --- | --- | --- |
| All volumes | 12.23 | 121.12 |
| Without the smallest | 12.42 | 119.75 |
| Without the largest | 11.63 | 130.43 |

| Value | Source | Arithmetic | Change |
| --- | --- | --- | --- |
| Volume expansion, first order (10⁻⁶/K) | supercell, mesh and strain | 108.29 − 109.23 | −0.94 |
| Volume expansion, first order (10⁻⁶/K) | the two theories | 121.12 − 109.23 | 11.89 |
| Volume expansion, quasi-harmonic over volume (10⁻⁶/K) | the two theories | 109.23 − 121.12 | −11.89 |
| Volume expansion, quasi-harmonic over volume (10⁻⁶/K) | the fit's range | 130.43 − 121.12 | 9.31 |
| Grüneisen parameter, αBV/Cv | supercell, mesh and strain | 1.26 − 1.27 | −0.01 |
| Grüneisen parameter, αBV/Cv | the two theories | 11.89 × 0.0116, which is BV/Cv in 10⁶ K | 0.14 |
| Cp (J/(K mol of atoms)) | supercell, mesh and strain | 25.89 − 25.90 | −0.01 |
| Cp (J/(K mol of atoms)) | the expansion's bar | 2 × 11.93/172.27 × 1.59, which is Cp − Cv; 172.27 is the sum of the principal expansions without their signs | 0.22 |
| Vibrational entropy (J/(K mol of atoms)) | supercell, mesh and strain | 52.74 − 52.72 | 0.02 |
| Static bulk modulus (GPa) | supercell, mesh and strain | 15.51 − 15.49 | 0.02 |
| Bulk modulus, quasi-harmonic over volume (GPa) | the fit's range | 11.63 − 12.23 | −0.60 |

A value's bar is the root of the sum of the squares of its changes, and at least one in the last place that is printed.

### Ordering F2-186

The ordering (P1, 40 atoms) was taken from DFT and relaxed again in the learned potential, since phonons need a structure at rest in the forces that are used. Its volume went from 31.018 to 30.574 Å³ per atom, a change of −1.4%, and the furthest that an atom moved within the cell was 0.090 Å. The conventional cell is then a = 10.887, b = 10.843 and c = 11.821 Å, with α = 94.0°, β = 101.3° and γ = 114.9°.

The force constants come from moving each of the 40 atoms of the primitive cell by ±0.02 Å along three axes, in a supercell of 1360 atoms whose shortest repeat is 37.1 Å. On a mesh of 8×8×6 wave vectors, which avoids Γ, the frequencies reach 9.66 THz and average 2.78 THz. The lowest is 0.08 THz, so none is imaginary.

The mesh's modes are spread as follows, per atom of the crystal. Each mode is divided among the elements by their shares of its kinetic energy.

| Frequency (THz) | All | Au | Cl | I |
| --- | --- | --- | --- | --- |
| 0.00 to 0.32 | 0.0125 | 0.0080 | 0.0003 | 0.0042 |
| 0.32 to 0.64 | 0.1423 | 0.0909 | 0.0041 | 0.0473 |
| 0.64 to 0.97 | 0.3658 | 0.2336 | 0.0097 | 0.1225 |
| 0.97 to 1.29 | 0.3181 | 0.1961 | 0.0048 | 0.1172 |
| 1.29 to 1.61 | 0.4603 | 0.2764 | 0.0065 | 0.1774 |
| 1.61 to 1.93 | 0.3487 | 0.2183 | 0.0026 | 0.1278 |
| 1.93 to 2.25 | 0.1789 | 0.1432 | 0.0015 | 0.0343 |
| 2.25 to 2.58 | 0.0984 | 0.0647 | 0.0234 | 0.0103 |
| 2.58 to 2.90 | 0.0500 | 0.0033 | 0.0437 | 0.0030 |
| 2.90 to 3.22 | 0.0178 | 0.0004 | 0.0002 | 0.0172 |
| 3.22 to 3.54 | 0.1194 | 0.0060 | 0.0235 | 0.0899 |
| 3.54 to 3.87 | 0.0701 | 0.0059 | 0.0009 | 0.0632 |
| 3.87 to 4.19 | 0.0835 | 0.0119 | 0.0019 | 0.0697 |
| 4.19 to 4.51 | 0.0280 | 0.0046 | 0.0001 | 0.0233 |
| 4.51 to 4.83 | 0.1062 | 0.0323 | 0.0067 | 0.0673 |
| 4.83 to 5.15 | 0.0503 | 0.0163 | 0.0037 | 0.0303 |
| 5.15 to 5.48 | 0.0792 | 0.0229 | 0.0049 | 0.0514 |
| 5.48 to 5.80 | 0.0853 | 0.0354 | 0.0036 | 0.0462 |
| 5.80 to 6.12 | 0.0729 | 0.0335 | 0.0024 | 0.0371 |
| 6.12 to 6.44 | 0.1124 | 0.0557 | 0.0017 | 0.0550 |
| 6.44 to 6.76 | 0.0250 | 0.0043 | 0.0193 | 0.0014 |
| 6.76 to 7.09 | 0.0500 | 0.0141 | 0.0326 | 0.0033 |
| 7.09 to 7.41 | 0.0245 | 0.0060 | 0.0179 | 0.0006 |
| 7.41 to 7.73 | 0.0005 | 0.0001 | 0.0004 | 0.0000 |
| 8.70 to 9.02 | 0.0250 | 0.0023 | 0.0226 | 0.0001 |
| 9.02 to 9.34 | 0.0500 | 0.0083 | 0.0415 | 0.0002 |
| 9.34 to 9.66 | 0.0250 | 0.0055 | 0.0195 | 0.0000 |

#### Heat capacity and entropy

With x = hν/kT, a mode adds k·x²eˣ/(eˣ − 1)² to the heat capacity, k[x/(eˣ − 1) − ln(1 − e⁻ˣ)] to the entropy, and hν/2 + kT ln(1 − e⁻ˣ) to the free energy. These are averaged over the mesh, and given per atom. The mean square frequency is 12.55 THz², which corresponds to a Debye temperature of (h/k)·√(5⟨ν²⟩/3) = 220 K.

| T (K) | Free energy (meV) | Energy (meV) | Entropy (k) | Cv (k) | Cv (J/(g K)) |
| --- | --- | --- | --- | --- | --- |
| 0 | 17.25 | 17.25 | 0.0000 | 0.0000 | 0.0000 |
| 30 | 16.34 | 18.83 | 0.9633 | 1.3562 | 0.0738 |
| 40 | 15.32 | 20.13 | 1.3975 | 1.6598 | 0.0903 |
| 50 | 13.94 | 21.67 | 1.7933 | 1.8861 | 0.1026 |
| 75 | 9.13 | 26.18 | 2.6373 | 2.2689 | 0.1235 |
| 100 | 2.69 | 31.33 | 3.3241 | 2.4979 | 0.1359 |
| 125 | −5.11 | 36.88 | 3.8980 | 2.6402 | 0.1437 |
| 150 | −14.05 | 42.67 | 4.3880 | 2.7322 | 0.1487 |
| 200 | −34.75 | 54.70 | 5.1903 | 2.8375 | 0.1544 |
| 250 | −58.54 | 67.05 | 5.8299 | 2.8919 | 0.1574 |
| 300 | −84.84 | 79.59 | 6.3602 | 2.9232 | 0.1591 |
| 350 | −113.24 | 92.23 | 6.8124 | 2.9428 | 0.1601 |
| 400 | −143.46 | 104.94 | 7.2062 | 2.9557 | 0.1608 |
| 450 | −175.27 | 117.69 | 7.5549 | 2.9647 | 0.1613 |
| 500 | −208.51 | 130.48 | 7.8676 | 2.9712 | 0.1617 |
| 600 | −278.71 | 156.13 | 8.4102 | 2.9798 | 0.1622 |
| 700 | −353.22 | 181.83 | 8.8699 | 2.9850 | 0.1624 |
| 800 | −431.41 | 207.57 | 9.2687 | 2.9884 | 0.1626 |
| 900 | −512.83 | 233.33 | 9.6209 | 2.9907 | 0.1627 |
| 1000 | −597.12 | 259.11 | 9.9361 | 2.9924 | 0.1628 |

#### Stiffness

The cell was strained by ±0.6% in each of the six Voigt directions, with shears as engineering strains, and its atoms were relaxed each time. x, y and z are the Cartesian axes in which the conventional cell's unit vectors are a = (1.000, 0.002, 0.001), b = (−0.423, 0.906, −0.002), c = (−0.197, −0.167, 0.966). Stresses are in GPa, and positive in tension.

| Strain | xx | yy | zz | yz | xz | xy | Energy (meV/atom) | Largest shift (Å) |
| --- | --- | --- | --- | --- | --- | --- | --- | --- |
| +xx | 0.139 | 0.060 | 0.056 | 0.007 | 0.002 | 0.011 | 0.082 | 0.020 |
| −xx | −0.151 | −0.065 | −0.062 | −0.008 | −0.005 | −0.012 | 0.086 | 0.020 |
| +yy | 0.060 | 0.154 | 0.063 | −0.008 | −0.002 | 0.004 | 0.091 | 0.019 |
| −yy | −0.065 | −0.172 | −0.069 | 0.012 | 0.001 | −0.007 | 0.098 | 0.019 |
| +zz | 0.057 | 0.064 | 0.125 | 0.004 | −0.007 | 0.002 | 0.073 | 0.012 |
| −zz | −0.061 | −0.068 | −0.135 | −0.004 | 0.008 | −0.001 | 0.077 | 0.013 |
| +yz | 0.007 | −0.012 | 0.003 | 0.046 | 0.000 | 0.001 | 0.027 | 0.012 |
| −yz | −0.008 | 0.008 | −0.005 | −0.046 | 0.000 | 0.000 | 0.027 | 0.012 |
| +xz | 0.002 | −0.002 | −0.009 | −0.001 | 0.047 | 0.007 | 0.027 | 0.012 |
| −xz | −0.005 | 0.001 | 0.007 | 0.000 | −0.046 | −0.008 | 0.027 | 0.012 |
| +xy | 0.010 | 0.004 | 0.001 | 0.001 | 0.007 | 0.041 | 0.024 | 0.008 |
| −xy | −0.013 | −0.007 | −0.002 | −0.001 | −0.007 | −0.042 | 0.025 | 0.008 |

Each column of the stiffness is the difference between two such stresses over 0.012. So C₁₁ = (0.139 − (−0.151))/0.012 = 24.2 GPa. Making the matrix symmetric and giving it the relaxed structure's symmetry changes no entry by more than 0.1 GPa.

| C (GPa) | xx | yy | zz | yz | xz | xy |
| --- | --- | --- | --- | --- | --- | --- |
| xx | 24.2 | 10.4 | 9.9 | 1.3 | 0.6 | 1.9 |
| yy | 10.4 | 27.2 | 11.0 | −1.7 | −0.3 | 0.9 |
| zz | 9.9 | 11.0 | 21.7 | 0.6 | −1.3 | 0.3 |
| yz | 1.3 | −1.7 | 0.6 | 7.7 | −0.1 | 0.1 |
| xz | 0.6 | −0.3 | −1.3 | −0.1 | 7.7 | 1.2 |
| xy | 1.9 | 0.9 | 0.3 | 0.1 | 1.2 | 6.9 |

Its least eigenvalue is 5.9 GPa, so it resists every strain. Its inverse is the compliance S, and one over the sum of S's upper left nine entries is the static bulk modulus under even pressure, 14.7 GPa.

#### Grüneisen parameters

The force constants were calculated again in each of the twelve strained cells. A mode with eigenvector e and angular frequency ω then has γᵢ = −⟨e|∂D/∂εᵢ|e⟩/(2ω²) = −∂ln ω/∂εᵢ, where D is the dynamical matrix, and its volume parameter is the mean of γ along x, y and z. The optical modes at Γ are these. Modes within 0.005 THz share their mean. No separate long-range electric term is added to the phonons, so the splitting of longitudinal from transverse optical modes is missing at Γ and rough near it.

| Mode | THz | Mostly | γ xx | γ yy | γ zz | γ volume |
| --- | --- | --- | --- | --- | --- | --- |
| 4 | 0.50 | Au 57% | 1.78 | 4.21 | 1.65 | 2.54 |
| 5 | 0.60 | Au 56% | 3.41 | 3.05 | 1.53 | 2.66 |
| 6 | 0.66 | Au 78% | 2.28 | 1.77 | 1.59 | 1.88 |
| 7 | 0.70 | Au 68% | 1.05 | 3.24 | 1.75 | 2.01 |
| 8 | 0.71 | Au 60% | 2.17 | 1.46 | 1.34 | 1.66 |
| 9 | 0.77 | Au 85% | 0.99 | 0.04 | 1.43 | 0.82 |
| 10 | 0.78 | Au 81% | 1.06 | 0.58 | 1.24 | 0.96 |
| 11 | 0.81 | Au 57% | 1.35 | 1.72 | 1.19 | 1.42 |
| 12 | 0.82 | Au 59% | 2.06 | 2.09 | 2.21 | 2.12 |
| 13 | 0.85 | Au 72% | 1.13 | 1.73 | 1.76 | 1.54 |
| 14 | 0.85 | Au 55% | 2.10 | 1.41 | 1.47 | 1.66 |
| 15 | 0.86 | I 50% | 2.10 | 1.41 | 1.47 | 1.66 |
| 16 | 0.88 | Au 62% | 1.56 | 1.28 | 1.84 | 1.56 |
| 17 | 0.89 | Au 57% | 1.18 | 2.39 | 1.73 | 1.77 |
| 18 | 0.89 | Au 52% | 1.78 | 2.16 | 1.22 | 1.72 |
| 19 | 0.91 | Au 56% | 2.51 | 1.32 | 1.19 | 1.68 |
| 20 | 0.93 | Au 57% | 1.79 | 1.86 | 1.85 | 1.83 |
| 21 | 0.93 | Au 49% | 1.79 | 1.86 | 1.85 | 1.83 |
| 22 | 0.96 | Au 53% | 1.95 | 2.19 | 1.25 | 1.80 |
| 23 | 0.97 | Au 51% | 1.84 | 2.80 | 1.27 | 1.97 |
| 24 | 1.01 | Au 96% | 0.15 | −0.95 | 0.60 | −0.07 |
| 25 | 1.04 | Au 92% | 0.49 | −0.24 | 1.68 | 0.64 |
| 26 | 1.05 | Au 76% | 1.00 | 1.35 | 1.94 | 1.43 |
| 27 | 1.07 | Au 80% | 0.83 | 0.50 | 1.73 | 1.02 |
| 28 | 1.10 | I 81% | 2.34 | 1.71 | 3.74 | 2.60 |
| 29 | 1.18 | Au 74% | 3.01 | 1.78 | 4.38 | 3.06 |
| 30 | 1.20 | Au 78% | 3.00 | 1.86 | 4.30 | 3.05 |
| 31 | 1.23 | I 75% | 2.18 | 2.19 | 2.07 | 2.15 |
| 32 | 1.29 | Au 56% | 0.45 | −0.03 | 0.37 | 0.27 |
| 33 | 1.30 | I 55% | 0.41 | 0.57 | 0.68 | 0.55 |
| 34 | 1.33 | Au 59% | 2.07 | 2.06 | 1.74 | 1.96 |
| 35 | 1.33 | Au 73% | 2.09 | 3.00 | 1.48 | 2.19 |
| 36 | 1.35 | I 50% | 1.33 | 1.94 | 1.49 | 1.59 |
| 37 | 1.37 | Au 59% | 0.54 | 0.59 | 0.30 | 0.48 |
| 38 | 1.38 | Au 72% | 0.94 | 0.94 | 0.96 | 0.95 |
| 39 | 1.40 | Au 57% | 0.77 | 2.14 | 0.48 | 1.13 |
| 40 | 1.41 | Au 77% | 2.15 | 3.61 | 1.02 | 2.26 |
| 41 | 1.44 | I 53% | 0.90 | 1.92 | 0.94 | 1.25 |
| 42 | 1.45 | I 58% | 1.01 | 1.02 | 1.25 | 1.09 |
| 43 | 1.48 | Au 57% | 1.22 | 2.72 | 0.59 | 1.51 |
| 44 | 1.49 | Au 67% | 1.12 | 2.60 | 0.74 | 1.49 |
| 45 | 1.50 | Au 71% | 1.38 | 2.33 | 1.28 | 1.66 |
| 46 | 1.52 | Au 56% | 1.32 | 2.78 | 1.06 | 1.72 |
| 47 | 1.53 | Au 68% | 1.89 | 3.76 | 1.01 | 2.22 |
| 48 | 1.53 | I 54% | 1.55 | 3.33 | 0.82 | 1.90 |
| 49 | 1.54 | Au 80% | 1.55 | 3.33 | 0.82 | 1.90 |
| 50 | 1.55 | Au 80% | 1.27 | 2.03 | 1.14 | 1.48 |
| 51 | 1.57 | Au 85% | 2.05 | 1.57 | 3.36 | 2.33 |
| 52 | 1.58 | Au 85% | 2.27 | 2.08 | 3.08 | 2.48 |
| 53 | 1.61 | Au 68% | 2.23 | 4.50 | 0.48 | 2.40 |
| 54 | 1.62 | Au 60% | 1.35 | 1.97 | 1.54 | 1.62 |
| 55 | 1.63 | I 53% | 1.68 | 3.67 | 1.15 | 2.17 |
| 56 | 1.65 | Au 59% | 1.73 | 3.28 | 0.68 | 1.90 |
| 57 | 1.68 | I 60% | 2.26 | 2.83 | 1.25 | 2.11 |
| 58 | 1.69 | I 57% | 1.39 | 2.39 | 1.46 | 1.74 |
| 59 | 1.71 | Au 53% | 1.93 | 3.09 | 1.47 | 2.16 |
| 60 | 1.72 | Au 61% | 1.90 | 3.43 | 1.51 | 2.28 |
| 61 | 1.76 | Au 81% | 2.65 | 2.47 | 3.18 | 2.76 |
| 62 | 1.77 | Au 68% | 2.38 | 3.97 | 1.04 | 2.46 |
| 63 | 1.80 | Au 69% | 2.47 | 2.71 | 3.04 | 2.74 |
| 64 | 1.81 | Au 70% | 2.27 | 3.26 | 2.64 | 2.72 |
| 65 | 1.87 | Au 56% | 1.86 | 1.67 | 3.08 | 2.20 |
| 66 | 1.92 | Au 66% | 2.34 | 1.67 | 3.43 | 2.48 |
| 67 | 1.94 | Au 98% | 2.89 | 1.20 | 5.47 | 3.19 |
| 68 | 1.98 | Au 96% | 3.02 | 1.31 | 5.13 | 3.15 |
| 69 | 1.99 | Au 94% | 2.91 | 1.35 | 5.11 | 3.13 |
| 70 | 2.03 | Au 58% | 2.61 | 1.81 | 3.49 | 2.64 |
| 71 | 2.08 | I 55% | 2.55 | 1.88 | 3.05 | 2.49 |
| 72 | 2.21 | Au 83% | 2.89 | 6.39 | 0.16 | 3.15 |
| 73 | 2.27 | Au 82% | 2.90 | 6.40 | 0.38 | 3.23 |
| 74 | 2.34 | Au 85% | 2.70 | 5.72 | 0.30 | 2.90 |
| 75 | 2.37 | Au 67% | 2.14 | 4.38 | 0.62 | 2.38 |
| 76 | 2.50 | Cl 65% | 1.23 | 2.11 | 0.98 | 1.44 |
| 77 | 2.52 | Au 84% | 2.41 | 4.42 | 0.42 | 2.42 |
| 78 | 2.77 | Cl 86% | 0.31 | 0.57 | 0.31 | 0.40 |
| 79 | 2.85 | Cl 88% | 0.77 | 0.45 | 0.40 | 0.54 |
| 80 | 3.16 | I 98% | −0.28 | −0.87 | 0.09 | −0.35 |
| 81 | 3.20 | I 98% | −0.05 | −0.60 | 0.20 | −0.15 |
| 82 | 3.24 | Cl 90% | 0.10 | 0.24 | 0.26 | 0.20 |
| 83 | 3.44 | I 92% | 0.00 | −0.60 | 0.22 | −0.13 |
| 84 | 3.53 | I 95% | 0.16 | −0.47 | 0.43 | 0.04 |
| 85 | 3.70 | I 90% | 0.04 | −0.43 | 0.24 | −0.05 |
| 86 | 3.76 | I 89% | −0.12 | −0.25 | 0.16 | −0.07 |
| 87 | 3.76 | I 89% | 0.05 | −0.42 | 0.14 | −0.08 |
| 88 | 3.81 | I 88% | 0.51 | −0.57 | 0.23 | 0.06 |
| 89 | 3.83 | I 88% | −0.26 | 0.18 | 0.31 | 0.08 |
| 90 | 4.00 | I 84% | 0.01 | −0.48 | 0.07 | −0.13 |
| 91 | 4.04 | I 82% | −0.10 | −0.23 | 0.18 | −0.05 |
| 92 | 4.59 | I 51% | −0.29 | −0.70 | −0.13 | −0.37 |
| 93 | 4.64 | I 52% | −0.07 | −0.74 | −0.03 | −0.28 |
| 94 | 4.64 | I 53% | −0.16 | −0.65 | −0.06 | −0.29 |
| 95 | 4.69 | I 99% | 0.25 | 0.37 | 0.07 | 0.23 |
| 96 | 4.76 | I 98% | 0.34 | 0.48 | 0.21 | 0.34 |
| 97 | 4.97 | Au 60% | −0.11 | −0.41 | 0.07 | −0.15 |
| 98 | 5.00 | Au 61% | −0.03 | −0.33 | 0.13 | −0.08 |
| 99 | 5.17 | I 73% | 0.05 | 0.08 | −0.15 | 0.00 |
| 100 | 5.21 | I 72% | 0.10 | 0.11 | −0.09 | 0.04 |
| 101 | 5.29 | I 72% | 0.16 | 0.08 | −0.01 | 0.08 |
| 102 | 5.68 | I 52% | 0.14 | 0.09 | 0.01 | 0.08 |
| 103 | 5.69 | I 52% | 0.09 | 0.11 | 0.01 | 0.07 |
| 104 | 5.85 | I 52% | 0.04 | 0.42 | 0.09 | 0.18 |
| 105 | 5.87 | I 53% | 0.34 | 0.14 | 0.14 | 0.20 |
| 106 | 5.89 | I 53% | 0.40 | 0.21 | 0.15 | 0.25 |
| 107 | 5.92 | I 53% | 0.15 | 0.44 | 0.18 | 0.25 |
| 108 | 6.03 | I 51% | 0.21 | 0.43 | 0.07 | 0.24 |
| 109 | 6.14 | Au 49% | 0.24 | 0.45 | 0.09 | 0.26 |
| 110 | 6.21 | I 51% | 0.29 | 0.49 | 0.15 | 0.31 |
| 111 | 6.30 | Au 52% | 0.28 | 0.48 | 0.12 | 0.29 |
| 112 | 6.38 | Au 51% | 0.35 | 0.56 | 0.18 | 0.36 |
| 113 | 6.71 | Cl 79% | −0.89 | −1.03 | −0.64 | −0.85 |
| 114 | 6.85 | Cl 65% | −0.48 | −0.57 | −0.40 | −0.48 |
| 115 | 6.89 | Cl 66% | −0.68 | −0.66 | −0.51 | −0.62 |
| 116 | 7.39 | Cl 73% | −0.57 | −0.78 | −0.40 | −0.58 |
| 117 | 8.88 | Cl 90% | −0.01 | 0.02 | −0.28 | −0.09 |
| 118 | 9.04 | Cl 83% | −0.07 | 0.05 | −0.31 | −0.11 |
| 119 | 9.11 | Cl 83% | 0.01 | 0.06 | −0.18 | −0.04 |
| 120 | 9.65 | Cl 78% | −0.06 | 0.03 | −0.23 | −0.09 |

Over the whole mesh, with the branches numbered by frequency at each wave vector:

| Branch | Range (THz) | Mean γ | Its standard deviation | Heat capacity at 300 K (k) | Mostly |
| --- | --- | --- | --- | --- | --- |
| 1 | 0.08 to 0.51 | 2.87 | 0.76 | 0.989 | Au 63% |
| 2 | 0.09 to 0.54 | 3.24 | 0.83 | 0.994 | Au 65% |
| 3 | 0.16 to 0.57 | 3.09 | 0.74 | 0.999 | Au 63% |
| 4 | 0.47 to 0.59 | 2.83 | 0.56 | 0.999 | Au 64% |
| 5 | 0.54 to 0.65 | 2.60 | 0.59 | 0.999 | Au 64% |
| 6 | 0.58 to 0.68 | 2.45 | 0.53 | 0.999 | Au 64% |
| 7 | 0.61 to 0.72 | 2.34 | 0.67 | 0.999 | Au 64% |
| 8 | 0.64 to 0.75 | 2.22 | 0.78 | 0.999 | Au 67% |
| 9 | 0.67 to 0.76 | 2.22 | 0.70 | 0.999 | Au 64% |
| 10 | 0.71 to 0.80 | 2.21 | 0.72 | 0.999 | Au 63% |
| 11 | 0.73 to 0.81 | 2.14 | 0.70 | 0.999 | Au 64% |
| 12 | 0.75 to 0.82 | 2.07 | 0.67 | 0.999 | Au 64% |
| 13 | 0.77 to 0.86 | 2.04 | 0.72 | 0.999 | Au 63% |
| 14 | 0.78 to 0.87 | 2.05 | 0.83 | 0.999 | Au 64% |
| 15 | 0.80 to 0.89 | 1.73 | 0.83 | 0.998 | Au 66% |
| 16 | 0.82 to 0.91 | 1.88 | 0.65 | 0.998 | Au 64% |
| 17 | 0.83 to 0.93 | 2.05 | 0.58 | 0.998 | Au 61% |
| 18 | 0.85 to 0.95 | 1.81 | 0.76 | 0.998 | Au 64% |
| 19 | 0.89 to 0.97 | 1.68 | 0.88 | 0.998 | Au 64% |
| 20 | 0.90 to 0.99 | 1.72 | 0.84 | 0.998 | Au 64% |
| 21 | 0.91 to 1.00 | 1.86 | 0.77 | 0.998 | Au 62% |
| 22 | 0.93 to 1.03 | 1.68 | 0.91 | 0.998 | Au 65% |
| 23 | 0.95 to 1.04 | 1.79 | 0.85 | 0.998 | Au 63% |
| 24 | 0.96 to 1.07 | 1.85 | 0.65 | 0.998 | Au 63% |
| 25 | 0.97 to 1.09 | 1.98 | 0.51 | 0.998 | Au 59% |
| 26 | 1.01 to 1.11 | 1.97 | 0.51 | 0.998 | Au 59% |
| 27 | 1.04 to 1.14 | 2.04 | 0.48 | 0.997 | Au 62% |
| 28 | 1.08 to 1.16 | 2.14 | 0.45 | 0.997 | Au 56% |
| 29 | 1.11 to 1.20 | 2.12 | 0.43 | 0.997 | Au 56% |
| 30 | 1.16 to 1.25 | 1.92 | 0.40 | 0.997 | Au 59% |
| 31 | 1.18 to 1.27 | 1.90 | 0.54 | 0.997 | Au 62% |
| 32 | 1.22 to 1.30 | 1.22 | 0.65 | 0.997 | Au 60% |
| 33 | 1.24 to 1.35 | 0.87 | 0.62 | 0.997 | Au 68% |
| 34 | 1.25 to 1.36 | 1.25 | 0.55 | 0.996 | Au 69% |
| 35 | 1.25 to 1.37 | 1.28 | 0.49 | 0.996 | Au 67% |
| 36 | 1.27 to 1.39 | 1.16 | 0.43 | 0.996 | Au 67% |
| 37 | 1.28 to 1.40 | 1.10 | 0.42 | 0.996 | Au 67% |
| 38 | 1.29 to 1.42 | 1.21 | 0.40 | 0.996 | Au 66% |
| 39 | 1.31 to 1.43 | 1.16 | 0.46 | 0.996 | Au 66% |
| 40 | 1.32 to 1.45 | 1.13 | 0.41 | 0.996 | Au 66% |
| 41 | 1.34 to 1.46 | 1.13 | 0.42 | 0.996 | Au 64% |
| 42 | 1.35 to 1.48 | 1.18 | 0.50 | 0.996 | Au 63% |
| 43 | 1.36 to 1.49 | 1.09 | 0.52 | 0.996 | Au 59% |
| 44 | 1.37 to 1.50 | 1.21 | 0.57 | 0.996 | Au 61% |
| 45 | 1.40 to 1.51 | 1.26 | 0.50 | 0.996 | Au 57% |
| 46 | 1.42 to 1.53 | 1.37 | 0.40 | 0.995 | Au 53% |
| 47 | 1.45 to 1.54 | 1.41 | 0.46 | 0.995 | Au 55% |
| 48 | 1.47 to 1.55 | 1.35 | 0.54 | 0.995 | Au 56% |
| 49 | 1.49 to 1.57 | 1.14 | 0.57 | 0.995 | Au 59% |
| 50 | 1.52 to 1.58 | 1.44 | 0.43 | 0.995 | Au 52% |
| 51 | 1.55 to 1.61 | 1.67 | 0.46 | 0.995 | Au 54% |
| 52 | 1.57 to 1.64 | 1.68 | 0.45 | 0.995 | Au 50% |
| 53 | 1.60 to 1.66 | 1.82 | 0.46 | 0.994 | Au 52% |
| 54 | 1.62 to 1.69 | 1.89 | 0.46 | 0.994 | Au 53% |
| 55 | 1.63 to 1.73 | 1.90 | 0.51 | 0.994 | I 50% |
| 56 | 1.65 to 1.75 | 2.19 | 0.44 | 0.994 | Au 58% |
| 57 | 1.67 to 1.77 | 2.17 | 0.42 | 0.994 | Au 54% |
| 58 | 1.68 to 1.80 | 2.14 | 0.43 | 0.994 | Au 52% |
| 59 | 1.70 to 1.82 | 2.39 | 0.39 | 0.993 | Au 61% |
| 60 | 1.71 to 1.86 | 2.49 | 0.35 | 0.993 | Au 62% |
| 61 | 1.73 to 1.89 | 2.62 | 0.30 | 0.993 | Au 68% |
| 62 | 1.76 to 1.93 | 2.79 | 0.32 | 0.993 | Au 73% |
| 63 | 1.77 to 1.94 | 2.82 | 0.26 | 0.993 | Au 76% |
| 64 | 1.79 to 1.95 | 2.82 | 0.29 | 0.993 | Au 74% |
| 65 | 1.81 to 1.97 | 2.85 | 0.33 | 0.992 | Au 74% |
| 66 | 1.85 to 1.97 | 2.93 | 0.29 | 0.992 | Au 80% |
| 67 | 1.88 to 2.00 | 3.04 | 0.16 | 0.992 | Au 85% |
| 68 | 1.89 to 2.01 | 3.00 | 0.30 | 0.992 | Au 79% |
| 69 | 1.94 to 2.04 | 3.00 | 0.24 | 0.992 | Au 79% |
| 70 | 1.99 to 2.10 | 3.03 | 0.14 | 0.991 | Au 82% |
| 71 | 2.05 to 2.18 | 2.78 | 0.15 | 0.991 | Au 65% |
| 72 | 2.12 to 2.23 | 3.13 | 0.05 | 0.990 | Au 83% |
| 73 | 2.15 to 2.27 | 3.10 | 0.07 | 0.990 | Au 80% |
| 74 | 2.25 to 2.35 | 2.84 | 0.05 | 0.989 | Au 84% |
| 75 | 2.33 to 2.39 | 2.46 | 0.05 | 0.988 | Au 74% |
| 76 | 2.46 to 2.51 | 2.03 | 0.44 | 0.987 | Au 64% |
| 77 | 2.50 to 2.53 | 1.66 | 0.55 | 0.987 | Cl 50% |
| 78 | 2.76 to 2.78 | 0.39 | 0.01 | 0.984 | Cl 86% |
| 79 | 2.84 to 2.86 | 0.51 | 0.01 | 0.983 | Cl 89% |
| 80 | 3.11 to 3.24 | −0.15 | 0.25 | 0.979 | I 63% |
| 81 | 3.20 to 3.33 | −0.05 | 0.18 | 0.978 | I 60% |
| 82 | 3.24 to 3.36 | −0.03 | 0.12 | 0.977 | I 73% |
| 83 | 3.37 to 3.48 | −0.11 | 0.03 | 0.975 | I 93% |
| 84 | 3.40 to 3.53 | −0.01 | 0.03 | 0.974 | I 94% |
| 85 | 3.49 to 3.71 | −0.06 | 0.05 | 0.973 | I 92% |
| 86 | 3.53 to 3.76 | −0.02 | 0.04 | 0.972 | I 92% |
| 87 | 3.71 to 3.77 | 0.00 | 0.04 | 0.971 | I 89% |
| 88 | 3.81 to 3.97 | −0.14 | 0.10 | 0.968 | I 84% |
| 89 | 3.82 to 4.00 | −0.03 | 0.10 | 0.967 | I 84% |
| 90 | 3.99 to 4.24 | −0.07 | 0.05 | 0.965 | I 83% |
| 91 | 4.01 to 4.26 | 0.03 | 0.09 | 0.965 | I 84% |
| 92 | 4.32 to 4.61 | −0.07 | 0.21 | 0.958 | I 72% |
| 93 | 4.37 to 4.64 | −0.01 | 0.20 | 0.957 | I 71% |
| 94 | 4.59 to 4.66 | −0.21 | 0.12 | 0.956 | I 60% |
| 95 | 4.65 to 4.72 | −0.18 | 0.19 | 0.955 | I 62% |
| 96 | 4.69 to 4.78 | −0.04 | 0.24 | 0.954 | I 67% |
| 97 | 4.96 to 5.11 | −0.08 | 0.03 | 0.947 | I 61% |
| 98 | 5.00 to 5.15 | −0.01 | 0.03 | 0.947 | I 60% |
| 99 | 5.15 to 5.32 | 0.02 | 0.02 | 0.944 | I 64% |
| 100 | 5.18 to 5.40 | 0.07 | 0.02 | 0.943 | I 65% |
| 101 | 5.27 to 5.41 | 0.05 | 0.04 | 0.942 | I 67% |
| 102 | 5.43 to 5.69 | 0.12 | 0.03 | 0.936 | I 54% |
| 103 | 5.47 to 5.71 | 0.16 | 0.06 | 0.935 | I 54% |
| 104 | 5.71 to 5.85 | 0.15 | 0.03 | 0.932 | I 54% |
| 105 | 5.74 to 5.87 | 0.19 | 0.03 | 0.932 | I 55% |
| 106 | 5.89 to 6.01 | 0.20 | 0.03 | 0.927 | I 50% |
| 107 | 5.92 to 6.13 | 0.24 | 0.01 | 0.926 | I 50% |
| 108 | 6.02 to 6.16 | 0.24 | 0.01 | 0.925 | I 50% |
| 109 | 6.13 to 6.18 | 0.26 | 0.01 | 0.923 | I 49% |
| 110 | 6.17 to 6.21 | 0.28 | 0.02 | 0.922 | I 49% |
| 111 | 6.23 to 6.33 | 0.30 | 0.00 | 0.920 | Au 52% |
| 112 | 6.29 to 6.39 | 0.36 | 0.01 | 0.919 | Au 51% |
| 113 | 6.71 to 6.73 | −0.82 | 0.02 | 0.909 | Cl 77% |
| 114 | 6.85 to 6.87 | −0.48 | 0.00 | 0.905 | Cl 65% |
| 115 | 6.89 to 6.91 | −0.60 | 0.01 | 0.904 | Cl 66% |
| 116 | 7.39 to 7.41 | −0.59 | 0.01 | 0.891 | Cl 73% |
| 117 | 8.88 to 8.89 | −0.09 | 0.00 | 0.847 | Cl 90% |
| 118 | 9.04 to 9.05 | −0.11 | 0.00 | 0.842 | Cl 83% |
| 119 | 9.10 to 9.11 | −0.03 | 0.00 | 0.840 | Cl 83% |
| 120 | 9.65 to 9.66 | −0.09 | 0.00 | 0.823 | Cl 78% |

#### Expansion to first order

Warming at a fixed cell builds up a thermal pressure, positive in compression, whose slope with temperature is Σ c·γᵢ/V over the modes, where c is a mode's heat capacity. Letting the cell yield turns that into α = S·Σ c·γ/V. At 300 K, Cv = 2.9232 k per atom and V = 30.574 Å³ per atom, so Cv/V = 1.3201 MPa/K.

| Direction | γ, weighted by heat capacity | Thermal pressure's slope (MPa/K) | α (10⁻⁶/K) |
| --- | --- | --- | --- |
| xx | 1.256 | 1.658 | 30.70 |
| yy | 1.560 | 2.059 | 55.22 |
| zz | 1.175 | 1.551 | 23.29 |
| yz | 0.244 | 0.322 | 45.83 |
| xz | −0.402 | −0.531 | −72.36 |
| xy | 0.283 | 0.373 | 49.55 |

The first three add up to a volume coefficient of 109.2×10⁻⁶/K, and the shears are engineering strains. The tensor's principal values are −23.7, 62.3, 70.6×10⁻⁶/K. Zero-point motion alone swells the static cell by 0.36% in volume. The heat capacity at constant pressure adds T·V·α·C·α, which is 0.1809 k per atom at 300 K.

| T (K) | γ = αBV/Cv | α along a (10⁻⁶/K) | along b | along c | α volume | Volume over the static one (%) | Cp (J/(K mol of atoms)) |
| --- | --- | --- | --- | --- | --- | --- | --- |
| 30 | 1.760 | 20.45 | 20.86 | 22.19 | 73.26 | 0.466 | 11.347 |
| 40 | 1.684 | 23.69 | 24.16 | 26.06 | 85.82 | 0.546 | 13.934 |
| 50 | 1.609 | 25.67 | 26.19 | 28.29 | 93.17 | 0.636 | 15.880 |
| 75 | 1.462 | 28.18 | 28.83 | 30.81 | 101.81 | 0.882 | 19.211 |
| 100 | 1.372 | 29.26 | 30.03 | 31.72 | 105.21 | 1.141 | 21.252 |
| 125 | 1.318 | 29.81 | 30.67 | 32.10 | 106.83 | 1.406 | 22.567 |
| 150 | 1.284 | 30.13 | 31.05 | 32.28 | 107.72 | 1.675 | 23.462 |
| 200 | 1.247 | 30.45 | 31.44 | 32.43 | 108.60 | 2.216 | 24.592 |
| 250 | 1.228 | 30.61 | 31.63 | 32.49 | 109.00 | 2.760 | 25.297 |
| 300 | 1.217 | 30.70 | 31.74 | 32.51 | 109.22 | 3.306 | 25.810 |
| 350 | 1.210 | 30.75 | 31.80 | 32.53 | 109.35 | 3.852 | 26.224 |
| 400 | 1.206 | 30.78 | 31.84 | 32.54 | 109.43 | 4.399 | 26.583 |
| 450 | 1.203 | 30.80 | 31.87 | 32.54 | 109.49 | 4.946 | 26.910 |

Under 30 K the mesh is too coarse for the few modes that count. By 500 K the strain from warming has passed 1.7% in the mean or 3% in one direction, and a theory of first order gives no value.

#### The quasi-harmonic approximation over volume

At each of these volumes the cell's shape and the atoms were relaxed in the static potential, and the phonons were calculated again. Energies are in meV per atom, the static one being measured from the static minimum.

| Change (%) | Volume (Å³/atom) | Static energy | Static pressure (GPa) | Lowest mode (THz) | Mean (THz) | Phonons' free energy at 0 K | 300 K | 600 K | 900 K | In the fit |
| --- | --- | --- | --- | --- | --- | --- | --- | --- | --- | --- |
| −3.5 | 29.504 | 1.96 | 0.624 | 0.08 | 2.843 | 17.64 | −81.56 | −272.18 | −503.04 | yes |
| −2.0 | 29.962 | 0.60 | 0.328 | 0.08 | 2.815 | 17.46 | −82.97 | −275.00 | −507.26 | yes |
| −1.0 | 30.268 | 0.15 | 0.155 | 0.08 | 2.797 | 17.35 | −83.91 | −276.86 | −510.05 | yes |
| 0.0 | 30.574 | 0.00 | 0.000 | 0.08 | 2.780 | 17.25 | −84.84 | −278.71 | −512.83 | yes |
| 1.0 | 30.879 | 0.14 | −0.139 | 0.08 | 2.764 | 17.15 | −85.75 | −280.55 | −515.57 | yes |
| 2.0 | 31.185 | 0.52 | −0.264 | 0.07 | 2.750 | 17.06 | −86.62 | −282.27 | −518.16 | yes |
| 3.5 | 31.644 | 1.52 | −0.426 | 0.07 | 2.729 | 16.93 | −87.91 | −284.84 | −522.01 | yes |
| 5.0 | 32.102 | 2.93 | −0.560 | 0.07 | 2.711 | 16.82 | −89.12 | −287.24 | −525.60 | yes |
| 7.0 | 32.714 | 5.36 | −0.707 | 0.06 | 2.692 | 16.70 | −90.52 | −290.04 | −529.79 | yes |
| 9.5 | 33.478 | 9.09 | −0.849 | 0.06 | 2.670 | 16.56 | −92.38 | −293.75 | −535.35 | yes |

The static energy is fitted by a third-order Birch–Murnaghan curve, which gives the calculated pressures within 0.01 GPa, and the phonons' free energy by a parabola, which misses it at 300 K by at most 0.076 meV per atom. Their sum F is least at the equilibrium volume. There B = V·∂²F/∂V², α = (∂s/∂V)/B with s the entropy, and Cp = Cv + T·V·B·α².

| T (K) | Volume (Å³/atom) | B (GPa) | α volume (10⁻⁶/K) | The same to first order | Cp (J/(K mol of atoms)) |
| --- | --- | --- | --- | --- | --- |
| 0 | 30.6861 | 14.5 | 0.0 | 0.0 | 0.000 |
| 50 | 30.7705 | 14.1 | 93.4 | 93.2 | 15.842 |
| 75 | 30.8471 | 13.9 | 103.2 | 101.8 | 19.104 |
| 100 | 30.9285 | 13.6 | 107.9 | 105.2 | 21.089 |
| 125 | 31.0130 | 13.4 | 110.8 | 106.8 | 22.354 |
| 150 | 31.0994 | 13.1 | 112.9 | 107.7 | 23.202 |
| 200 | 31.2783 | 12.6 | 116.4 | 108.6 | 24.246 |
| 250 | 31.4641 | 12.1 | 119.5 | 109.0 | 24.870 |
| 300 | 31.6549 | 11.6 | 122.4 | 109.2 | 25.305 |
| 350 | 31.8516 | 11.1 | 125.3 | 109.3 | 25.644 |
| 400 | 32.0533 | 10.7 | 128.1 | 109.4 | 25.930 |
| 450 | 32.2620 | 10.2 | 131.0 | 109.5 | 26.183 |
| 500 | 32.4766 | 9.8 | 133.8 | none | 26.416 |
| 600 | 32.9228 | 9.0 | 139.1 | none | 26.835 |
| 700 | 33.3918 | 8.2 | 143.7 | none | 27.203 |

By 800 K the least free energy has left the volumes in the fit, and no value is given.

#### Error bars

The first-order calculation was repeated with a supercell of 560 atoms, a mesh of 6×6×4 and strains of ±1.0%. Its lowest mode is 0.10 THz. At 300 K the two runs give the following.

| Run | α along a (10⁻⁶/K) | along b | along c | α volume | γ = αBV/Cv | Static B (GPa) | Cp (J/(K mol of atoms)) | Entropy (J/(K mol of atoms)) |
| --- | --- | --- | --- | --- | --- | --- | --- | --- |
| Main | 30.70 | 31.74 | 32.51 | 109.22 | 1.22 | 14.71 | 25.81 | 52.88 |
| Repeated | 30.11 | 31.27 | 31.83 | 107.94 | 1.21 | 14.75 | 25.78 | 52.88 |

The fit over volume was repeated without an outer volume.

| Fit | B (GPa) | α volume (10⁻⁶/K) |
| --- | --- | --- |
| All volumes | 11.61 | 122.40 |
| Without the smallest | 11.67 | 121.95 |
| Without the largest | 11.67 | 120.90 |

| Value | Source | Arithmetic | Change |
| --- | --- | --- | --- |
| Volume expansion, first order (10⁻⁶/K) | supercell, mesh and strain | 107.94 − 109.22 | −1.28 |
| Volume expansion, first order (10⁻⁶/K) | the two theories | 122.40 − 109.22 | 13.18 |
| Volume expansion, quasi-harmonic over volume (10⁻⁶/K) | the two theories | 109.22 − 122.40 | −13.18 |
| Volume expansion, quasi-harmonic over volume (10⁻⁶/K) | the fit's range | 120.90 − 122.40 | −1.50 |
| Grüneisen parameter, αBV/Cv | supercell, mesh and strain | 1.21 − 1.22 | −0.01 |
| Grüneisen parameter, αBV/Cv | the two theories | 13.18 × 0.0111, which is BV/Cv in 10⁶ K | 0.15 |
| Cp (J/(K mol of atoms)) | supercell, mesh and strain | 25.78 − 25.81 | −0.03 |
| Cp (J/(K mol of atoms)) | the expansion's bar | 2 × 13.24/156.63 × 1.50, which is Cp − Cv; 156.63 is the sum of the principal expansions without their signs | 0.25 |
| Vibrational entropy (J/(K mol of atoms)) | supercell, mesh and strain | 52.88 − 52.88 | 0.00 |
| Static bulk modulus (GPa) | supercell, mesh and strain | 14.75 − 14.71 | 0.04 |
| Bulk modulus, quasi-harmonic over volume (GPa) | the fit's range | 11.67 − 11.61 | 0.06 |

A value's bar is the root of the sum of the squares of its changes, and at least one in the last place that is printed.

### The polymorph's values

| At 300 K | Value | Error bar | The bar covers | Spread among orderings |
| --- | --- | --- | --- | --- |
| Volume expansion, first order (10⁻⁶/K) | 108.6 | ±12.8 | supercell, mesh and strain; the two theories | 0.7 |
| Volume expansion, quasi-harmonic over volume (10⁻⁶/K) | 121.3 | ±13.8 | the two theories; the fit's range | 1.1 |
| Grüneisen parameter, αBV/Cv | 1.23 | ±0.15 | supercell, mesh and strain; the two theories | 0.02 |
| Cp (J/(K mol of atoms)) | 25.83 | ±0.24 | supercell, mesh and strain; the expansion's bar | 0.04 |
| Vibrational entropy (J/(K mol of atoms)) | 52.81 | ±0.01 | supercell, mesh and strain | 0.06 |
| Static bulk modulus (GPa) | 15.1 | ±0.1 | supercell, mesh and strain | 0.3 |
| Bulk modulus, quasi-harmonic over volume (GPa) | 11.9 | ±0.3 | the fit's range | 0.2 |
| Cp (J/(g K)) | 0.169 | ±0.002 | supercell, mesh and strain; the expansion's bar | 0.000 |
| Debye temperature of the hot limit, from the mean square frequency (K) | 219 | not calculated | nothing | 0 |

The linear expansion of ordering F2-19 at 300 K, to first order and in 10⁻⁶/K, is:

| Run | Along a | Along b | Along c | Least principal value | Middle | Greatest |
| --- | --- | --- | --- | --- | --- | --- |
| Main | 29.9 | 31.0 | 29.3 | −26.1 | 57.9 | 75.9 |
| Repeated with other settings | 29.7 | 31.2 | 29.4 | −26.9 | 58.7 | 75.8 |

As a test, six supercells were drawn from the harmonic phonons' own distribution of displacements, with zero-point motion. This is the rms force that the harmonic constants miss in them, as a share of the whole, at the first of 100, 300 and 600 K where it passes 40%. The test's supercell is smaller than the phonons', and has harmonic constants of its own. A large share need not shift an element's mean frequency much.

| T (K) | All atoms of ordering F2-19 | Cl | I | Au |
| --- | --- | --- | --- | --- |
| 600 | 51% | 44% | 45% | 54% |

| T (K) | All atoms of ordering F2-64 | Au | Cl | I |
| --- | --- | --- | --- | --- |
| 600 | 53% | 59% | 47% | 43% |

| T (K) | All atoms of ordering F2-1 | Cl | I | Au |
| --- | --- | --- | --- | --- |
| 300 | 37% | 30% | 31% | 41% |
| 600 | 53% | 43% | 46% | 57% |

| T (K) | All atoms of ordering F2-186 | Au | Cl | I |
| --- | --- | --- | --- | --- |
| 300 | 36% | 40% | 32% | 30% |
| 600 | 58% | 65% | 50% | 44% |

Each error bar is the weighted mean of the orderings' own. No bar covers anharmonicity beyond the quasi-harmonic level or the functional's error. In ordering F2-19 51% of the rms force at 600 K isn't harmonic, so its values at that temperature and above are rough. In ordering F2-64 53% of the rms force at 600 K isn't harmonic, so its values at that temperature and above are rough. In ordering F2-1 53% of the rms force at 600 K isn't harmonic, so its values at that temperature and above are rough. For Au in ordering F2-1 41% of the rms force isn't harmonic at 300 K, so that element's motion is rough from there. In ordering F2-186 58% of the rms force at 600 K isn't harmonic, so its values at that temperature and above are rough. For Au in ordering F2-186 40% of the rms force isn't harmonic at 300 K, so that element's motion is rough from there. No separate long-range electric term is added to the phonons, so the splitting of longitudinal from transverse optical modes is missing at Γ and rough near it. Values above room temperature assume that the phase survives.

## Thermal conductivity of the lattice of polymorph F2

The phonons here are calculated in the learned interatomic potential that was used for the structure search.

Phonons carry heat in two ways. Each mode travels as a particle until it is scattered, which gives κ = Σ c·v·v·τ/V from its heat capacity c, group velocity v and lifetime τ. Where branches lie closer together than their widths, heat also passes between them like a wave. That second part, the coherence, comes from the terms of the Green–Kubo formula that join two different branches at one wave vector, each weighted by a Lorentzian of their difference in frequency with the sum of their widths. It is negligible in simple crystals, but its share grows with temperature, and it can dominate in large or soft cells. Both need the modes' widths, and so the cubic part of the energy.

Polymorph F2 is an ensemble of orderings. The values are for ordering F2-19 (P1, 40 atoms), ordering F2-64 (P1, 40 atoms), ordering F2-1 (C2/m, 20 atoms) and ordering F2-186 (P1, 40 atoms), which stand for 34%, 29%, 24% and 13% of its weight at 300 K, each for itself and for any uncalculated orderings that are assigned to it. Its values are their averages with those weights, scaled to add up to one, at every temperature, and a spread is their weighted standard deviation. Each is a periodic ordering, so disorder within a crystal isn't included.

### Ordering F2-19

The structure (40 atoms in the primitive cell) is at rest in the potential, and its harmonic constants come from a supercell of 1320 atoms.

#### How anharmonic it is

Six supercells were drawn at each temperature from the harmonic phonons' own distribution of displacements, with zero-point motion and without modes under 0.3 THz. The measure is the rms of the force that the harmonic constants miss, over the rms of the whole force. The test's supercell is smaller than the phonons', and has harmonic constants of its own. Perturbation theory is taken here to be rough where that passes 0.4.

| T (K) | All atoms | Cl | I | Au |
| --- | --- | --- | --- | --- |
| 100 | 0.205 | 0.207 | 0.182 | 0.219 |
| 300 | 0.352 | 0.276 | 0.308 | 0.387 |
| 600 | 0.508 | 0.439 | 0.448 | 0.545 |

#### Third-order force constants

Each atom of the primitive cell was moved by ±0.03 Å along each axis, together with each atom within 6.94 Å of it, in a supercell of 160 atoms. That took 64,800 supercells. From the force F on a third atom, Φ = −[F(+,+) − F(+,−) − F(−,+) + F(−,−)]/(4h²), where h is the step. The constants were kept for the 39,946 ordered sets of three atoms, the first in the primitive cell, that all lie within that range of one another. They should not depend on the order of the three, and averaging over the orders changed them by 0.46%. They should also sum to zero over any one atom, since moving the whole crystal costs nothing. The cut-off breaks that rule slightly, and restoring it changed them by 0.33%.

#### Widths

A mode decays into two others, or merges with one, at a rate given by the golden rule, and its width is that rate over 2π. The sum runs over a mesh of 125 wave vectors, of which 63 are distinct, with tetrahedra for the conservation of energy. Natural isotopes add a width that doesn't depend on temperature. Widths here are full widths in THz, and a lifetime is τ = 1/(2π × width). These are the optical modes at Γ. The rule fails for a mode that is wider than its frequency, and overstates the isotopes' width in a flat branch. No separate long-range electric term is added to the phonons, so the splitting of longitudinal from transverse optical modes is missing at Γ and rough near it.

| Mode | THz | Width at 100 K | 300 K | 600 K | From isotopes | Lifetime at 300 K (ps) |
| --- | --- | --- | --- | --- | --- | --- |
| 4 | 0.53 | 0.0051 | 0.0158 | 0.0318 | 0.0000 | 10.0 |
| 5 | 0.63 | 0.0072 | 0.0224 | 0.0450 | 0.0000 | 7.09 |
| 6 | 0.69 | 0.0057 | 0.0175 | 0.0351 | 0.0000 | 9.10 |
| 7 | 0.73 | 0.0055 | 0.0171 | 0.0343 | 0.0000 | 9.31 |
| 8 | 0.75 | 0.0087 | 0.0280 | 0.0564 | 0.0000 | 5.69 |
| 9 | 0.77 | 0.0095 | 0.0294 | 0.0589 | 0.0000 | 5.42 |
| 10 | 0.78 | 0.0089 | 0.0273 | 0.0547 | 0.0000 | 5.83 |
| 11 | 0.80 | 0.0086 | 0.0266 | 0.0534 | 0.0000 | 5.98 |
| 12 | 0.82 | 0.0067 | 0.0207 | 0.0415 | 0.0000 | 7.70 |
| 13 | 0.83 | 0.0071 | 0.0219 | 0.0440 | 0.0000 | 7.26 |
| 14 | 0.85 | 0.0112 | 0.0347 | 0.0697 | 0.0000 | 4.58 |
| 15 | 0.86 | 0.0096 | 0.0298 | 0.0598 | 0.0000 | 5.34 |
| 16 | 0.87 | 0.0080 | 0.0250 | 0.0503 | 0.0000 | 6.36 |
| 17 | 0.89 | 0.0091 | 0.0283 | 0.0568 | 0.0000 | 5.62 |
| 18 | 0.90 | 0.0157 | 0.0487 | 0.0978 | 0.0000 | 3.27 |
| 19 | 0.91 | 0.0085 | 0.0263 | 0.0527 | 0.0000 | 6.06 |
| 20 | 0.92 | 0.0182 | 0.0564 | 0.1132 | 0.0000 | 2.82 |
| 21 | 0.96 | 0.0144 | 0.0448 | 0.0899 | 0.0000 | 3.55 |
| 22 | 0.97 | 0.0186 | 0.0578 | 0.1160 | 0.0000 | 2.75 |
| 23 | 1.00 | 0.0152 | 0.0473 | 0.0949 | 0.0000 | 3.36 |
| 24 | 1.03 | 0.0058 | 0.0180 | 0.0360 | 0.0000 | 8.86 |
| 25 | 1.04 | 0.0058 | 0.0179 | 0.0359 | 0.0000 | 8.89 |
| 26 | 1.06 | 0.0136 | 0.0416 | 0.0834 | 0.0000 | 3.82 |
| 27 | 1.06 | 0.0096 | 0.0303 | 0.0609 | 0.0000 | 5.25 |
| 28 | 1.09 | 0.0110 | 0.0338 | 0.0678 | 0.0000 | 4.70 |
| 29 | 1.20 | 0.0212 | 0.0645 | 0.1293 | 0.0000 | 2.47 |
| 30 | 1.22 | 0.0234 | 0.0712 | 0.1425 | 0.0000 | 2.24 |
| 31 | 1.24 | 0.0218 | 0.0665 | 0.1332 | 0.0000 | 2.39 |
| 32 | 1.27 | 0.0088 | 0.0270 | 0.0542 | 0.0000 | 5.89 |
| 33 | 1.29 | 0.0584 | 0.1786 | 0.3579 | 0.0000 | 0.891 |
| 34 | 1.30 | 0.0194 | 0.0597 | 0.1197 | 0.0000 | 2.67 |
| 35 | 1.31 | 0.0533 | 0.1633 | 0.3272 | 0.0000 | 0.975 |
| 36 | 1.35 | 0.0693 | 0.2118 | 0.4244 | 0.0000 | 0.751 |
| 37 | 1.36 | 0.0219 | 0.0671 | 0.1346 | 0.0000 | 2.37 |
| 38 | 1.39 | 0.0527 | 0.1614 | 0.3235 | 0.0000 | 0.986 |
| 39 | 1.40 | 0.0186 | 0.0569 | 0.1140 | 0.0000 | 2.80 |
| 40 | 1.42 | 0.0166 | 0.0508 | 0.1019 | 0.0000 | 3.13 |
| 41 | 1.43 | 0.0376 | 0.1150 | 0.2303 | 0.0000 | 1.38 |
| 42 | 1.44 | 0.0450 | 0.1372 | 0.2749 | 0.0000 | 1.16 |
| 43 | 1.46 | 0.0244 | 0.0744 | 0.1490 | 0.0000 | 2.14 |
| 44 | 1.47 | 0.0470 | 0.1434 | 0.2873 | 0.0000 | 1.11 |
| 45 | 1.50 | 0.0288 | 0.0877 | 0.1756 | 0.0000 | 1.81 |
| 46 | 1.51 | 0.0166 | 0.0504 | 0.1010 | 0.0000 | 3.16 |
| 47 | 1.52 | 0.0338 | 0.1028 | 0.2060 | 0.0000 | 1.55 |
| 48 | 1.52 | 0.0392 | 0.1193 | 0.2389 | 0.0000 | 1.33 |
| 49 | 1.53 | 0.0272 | 0.0825 | 0.1651 | 0.0000 | 1.93 |
| 50 | 1.55 | 0.0371 | 0.1126 | 0.2255 | 0.0000 | 1.41 |
| 51 | 1.56 | 0.0365 | 0.1107 | 0.2217 | 0.0000 | 1.44 |
| 52 | 1.60 | 0.0400 | 0.1211 | 0.2425 | 0.0000 | 1.31 |
| 53 | 1.60 | 0.0400 | 0.1211 | 0.2425 | 0.0000 | 1.31 |
| 54 | 1.61 | 0.0334 | 0.1007 | 0.2016 | 0.0000 | 1.58 |
| 55 | 1.62 | 0.0318 | 0.0960 | 0.1922 | 0.0000 | 1.66 |
| 56 | 1.63 | 0.0237 | 0.0715 | 0.1432 | 0.0000 | 2.22 |
| 57 | 1.68 | 0.0267 | 0.0807 | 0.1615 | 0.0000 | 1.97 |
| 58 | 1.69 | 0.0233 | 0.0706 | 0.1413 | 0.0000 | 2.26 |
| 59 | 1.71 | 0.0305 | 0.0914 | 0.1828 | 0.0000 | 1.74 |
| 60 | 1.78 | 0.0267 | 0.0806 | 0.1613 | 0.0000 | 1.97 |
| 61 | 1.79 | 0.0283 | 0.0855 | 0.1712 | 0.0000 | 1.86 |
| 62 | 1.81 | 0.0280 | 0.0842 | 0.1685 | 0.0000 | 1.89 |
| 63 | 1.82 | 0.0289 | 0.0869 | 0.1738 | 0.0000 | 1.83 |
| 64 | 1.86 | 0.0251 | 0.0754 | 0.1509 | 0.0000 | 2.11 |
| 65 | 1.93 | 0.0258 | 0.0777 | 0.1555 | 0.0000 | 2.05 |
| 66 | 1.99 | 0.0168 | 0.0500 | 0.1000 | 0.0000 | 3.18 |
| 67 | 2.00 | 0.0246 | 0.0734 | 0.1468 | 0.0000 | 2.17 |
| 68 | 2.01 | 0.0149 | 0.0450 | 0.0900 | 0.0000 | 3.54 |
| 69 | 2.04 | 0.0219 | 0.0658 | 0.1316 | 0.0000 | 2.42 |
| 70 | 2.07 | 0.0281 | 0.0837 | 0.1673 | 0.0000 | 1.90 |
| 71 | 2.11 | 0.0368 | 0.1093 | 0.2185 | 0.0000 | 1.46 |
| 72 | 2.20 | 0.0702 | 0.2120 | 0.4245 | 0.0000 | 0.751 |
| 73 | 2.23 | 0.0875 | 0.2639 | 0.5282 | 0.0000 | 0.603 |
| 74 | 2.32 | 0.1026 | 0.3047 | 0.6089 | 0.0000 | 0.522 |
| 75 | 2.36 | 0.0932 | 0.2763 | 0.5521 | 0.0000 | 0.576 |
| 76 | 2.39 | 0.1071 | 0.3204 | 0.6408 | 0.0000 | 0.497 |
| 77 | 2.77 | 0.0159 | 0.0473 | 0.0945 | 0.2557 | 0.525 |
| 78 | 2.79 | 0.0217 | 0.0683 | 0.1373 | 0.0738 | 1.12 |
| 79 | 2.91 | 0.0139 | 0.0412 | 0.0824 | 0.2230 | 0.602 |
| 80 | 2.95 | 0.0179 | 0.0529 | 0.1056 | 0.0551 | 1.47 |
| 81 | 3.15 | 0.0406 | 0.1314 | 0.2649 | 0.0000 | 1.21 |
| 82 | 3.25 | 0.0291 | 0.0874 | 0.1750 | 0.0000 | 1.82 |
| 83 | 3.39 | 0.0248 | 0.0752 | 0.1507 | 0.0000 | 2.12 |
| 84 | 3.56 | 0.0245 | 0.0723 | 0.1445 | 0.0000 | 2.20 |
| 85 | 3.75 | 0.0312 | 0.0974 | 0.1956 | 0.0000 | 1.63 |
| 86 | 3.76 | 0.0301 | 0.0938 | 0.1883 | 0.0000 | 1.70 |
| 87 | 3.82 | 0.0288 | 0.0887 | 0.1778 | 0.0000 | 1.80 |
| 88 | 3.83 | 0.0289 | 0.0884 | 0.1773 | 0.0000 | 1.80 |
| 89 | 3.99 | 0.0195 | 0.0590 | 0.1182 | 0.0000 | 2.70 |
| 90 | 4.05 | 0.0260 | 0.0787 | 0.1577 | 0.0001 | 2.02 |
| 91 | 4.23 | 0.0173 | 0.0545 | 0.1097 | 0.0000 | 2.92 |
| 92 | 4.43 | 0.0852 | 0.2407 | 0.4787 | 0.0007 | 0.659 |
| 93 | 4.60 | 0.0266 | 0.0839 | 0.1688 | 0.0027 | 1.84 |
| 94 | 4.65 | 0.0448 | 0.1505 | 0.3049 | 0.0006 | 1.05 |
| 95 | 4.69 | 0.0190 | 0.0552 | 0.1100 | 0.0000 | 2.88 |
| 96 | 4.75 | 0.0228 | 0.0663 | 0.1323 | 0.0000 | 2.40 |
| 97 | 4.95 | 0.0330 | 0.0991 | 0.1983 | 0.0000 | 1.61 |
| 98 | 5.00 | 0.0319 | 0.0957 | 0.1915 | 0.0000 | 1.66 |
| 99 | 5.15 | 0.0145 | 0.0432 | 0.0864 | 0.0006 | 3.63 |
| 100 | 5.24 | 0.0156 | 0.0455 | 0.0907 | 0.0001 | 3.50 |
| 101 | 5.40 | 0.0220 | 0.0627 | 0.1248 | 0.0257 | 1.80 |
| 102 | 5.61 | 0.0197 | 0.0554 | 0.1102 | 0.0018 | 2.78 |
| 103 | 5.65 | 0.0250 | 0.0711 | 0.1414 | 0.0039 | 2.12 |
| 104 | 5.72 | 0.0365 | 0.1018 | 0.2022 | 0.0014 | 1.54 |
| 105 | 5.84 | 0.0233 | 0.0642 | 0.1272 | 0.0000 | 2.48 |
| 106 | 5.87 | 0.0218 | 0.0601 | 0.1192 | 0.0000 | 2.65 |
| 107 | 5.88 | 0.0260 | 0.0714 | 0.1415 | 0.0000 | 2.23 |
| 108 | 5.90 | 0.0242 | 0.0664 | 0.1316 | 0.0000 | 2.40 |
| 109 | 6.14 | 0.0104 | 0.0292 | 0.0581 | 0.0003 | 5.39 |
| 110 | 6.22 | 0.0107 | 0.0296 | 0.0587 | 0.0001 | 5.35 |
| 111 | 6.30 | 0.0080 | 0.0220 | 0.0435 | 0.0000 | 7.24 |
| 112 | 6.35 | 0.0097 | 0.0262 | 0.0518 | 0.0000 | 6.08 |
| 113 | 6.84 | 0.0041 | 0.0114 | 0.0226 | 0.0328 | 3.60 |
| 114 | 6.86 | 0.0166 | 0.0454 | 0.0900 | 0.3980 | 0.359 |
| 115 | 6.92 | 0.0075 | 0.0210 | 0.0416 | the rule fails | none |
| 116 | 6.94 | 0.0662 | 0.1721 | 0.3390 | 0.0000 | 0.925 |
| 117 | 9.03 | 0.0043 | 0.0105 | 0.0205 | the rule fails | none |
| 118 | 9.07 | 0.0045 | 0.0109 | 0.0212 | the rule fails | none |
| 119 | 9.07 | 0.0015 | 0.0035 | 0.0068 | the rule fails | none |
| 120 | 9.13 | 0.0058 | 0.0140 | 0.0273 | the rule fails | none |

Over the whole mesh at 300 K, with the branches numbered by frequency and the means weighted by heat capacity:

| Branch | Mean THz | Heat capacity (kJ/(m³ K)) | Mean speed (km/s) | Mean width (THz) | Particle conductivity (mW/(m K)) |
| --- | --- | --- | --- | --- | --- |
| 1 | 0.37 | 11.2 | 0.738 | 0.0242 | 23.2 |
| 2 | 0.40 | 11.2 | 0.739 | 0.0240 | 31.2 |
| 3 | 0.50 | 11.2 | 0.571 | 0.0277 | 18.9 |
| 4 | 0.56 | 11.3 | 0.410 | 0.0259 | 5.9 |
| 5 | 0.60 | 11.3 | 0.407 | 0.0267 | 6.1 |
| 6 | 0.64 | 11.3 | 0.343 | 0.0286 | 3.4 |
| 7 | 0.67 | 11.3 | 0.339 | 0.0323 | 3.1 |
| 8 | 0.69 | 11.3 | 0.357 | 0.0337 | 2.8 |
| 9 | 0.72 | 11.3 | 0.319 | 0.0356 | 2.3 |
| 10 | 0.75 | 11.3 | 0.303 | 0.0347 | 2.1 |
| 11 | 0.77 | 11.3 | 0.264 | 0.0323 | 1.9 |
| 12 | 0.80 | 11.3 | 0.249 | 0.0329 | 1.5 |
| 13 | 0.81 | 11.3 | 0.227 | 0.0370 | 1.2 |
| 14 | 0.84 | 11.3 | 0.228 | 0.0386 | 1.1 |
| 15 | 0.85 | 11.3 | 0.262 | 0.0384 | 1.6 |
| 16 | 0.87 | 11.3 | 0.236 | 0.0404 | 1.1 |
| 17 | 0.89 | 11.3 | 0.250 | 0.0429 | 1.1 |
| 18 | 0.91 | 11.3 | 0.259 | 0.0488 | 1.3 |
| 19 | 0.93 | 11.3 | 0.264 | 0.0490 | 1.1 |
| 20 | 0.95 | 11.3 | 0.261 | 0.0474 | 1.4 |
| 21 | 0.97 | 11.3 | 0.257 | 0.0436 | 1.2 |
| 22 | 0.99 | 11.3 | 0.320 | 0.0416 | 2.1 |
| 23 | 1.01 | 11.3 | 0.310 | 0.0422 | 1.8 |
| 24 | 1.03 | 11.3 | 0.303 | 0.0451 | 1.8 |
| 25 | 1.05 | 11.3 | 0.293 | 0.0448 | 1.7 |
| 26 | 1.08 | 11.3 | 0.289 | 0.0481 | 1.6 |
| 27 | 1.11 | 11.3 | 0.246 | 0.0471 | 1.1 |
| 28 | 1.13 | 11.3 | 0.357 | 0.0471 | 2.4 |
| 29 | 1.16 | 11.3 | 0.363 | 0.0525 | 2.2 |
| 30 | 1.19 | 11.3 | 0.369 | 0.0508 | 2.7 |
| 31 | 1.22 | 11.3 | 0.307 | 0.0748 | 1.1 |
| 32 | 1.25 | 11.3 | 0.181 | 0.0902 | 0.4 |
| 33 | 1.28 | 11.3 | 0.206 | 0.0616 | 0.8 |
| 34 | 1.29 | 11.3 | 0.185 | 0.0683 | 0.4 |
| 35 | 1.30 | 11.3 | 0.200 | 0.0707 | 0.5 |
| 36 | 1.32 | 11.3 | 0.213 | 0.0914 | 0.4 |
| 37 | 1.33 | 11.3 | 0.239 | 0.0846 | 0.6 |
| 38 | 1.34 | 11.3 | 0.251 | 0.0722 | 0.8 |
| 39 | 1.36 | 11.3 | 0.316 | 0.0705 | 1.3 |
| 40 | 1.37 | 11.3 | 0.320 | 0.0652 | 1.3 |
| 41 | 1.39 | 11.3 | 0.266 | 0.0670 | 0.8 |
| 42 | 1.40 | 11.3 | 0.253 | 0.0640 | 0.8 |
| 43 | 1.42 | 11.3 | 0.244 | 0.0566 | 0.9 |
| 44 | 1.43 | 11.3 | 0.244 | 0.0540 | 1.0 |
| 45 | 1.45 | 11.3 | 0.242 | 0.0548 | 1.0 |
| 46 | 1.47 | 11.3 | 0.220 | 0.0524 | 0.9 |
| 47 | 1.49 | 11.3 | 0.208 | 0.0614 | 0.7 |
| 48 | 1.51 | 11.3 | 0.175 | 0.0704 | 0.4 |
| 49 | 1.53 | 11.3 | 0.228 | 0.0717 | 0.7 |
| 50 | 1.55 | 11.3 | 0.258 | 0.0733 | 0.9 |
| 51 | 1.57 | 11.3 | 0.211 | 0.0715 | 0.5 |
| 52 | 1.59 | 11.3 | 0.251 | 0.0741 | 0.8 |
| 53 | 1.62 | 11.3 | 0.216 | 0.0718 | 0.6 |
| 54 | 1.65 | 11.3 | 0.255 | 0.0731 | 0.8 |
| 55 | 1.68 | 11.3 | 0.324 | 0.0764 | 1.2 |
| 56 | 1.70 | 11.3 | 0.261 | 0.0770 | 0.7 |
| 57 | 1.73 | 11.3 | 0.307 | 0.0832 | 0.9 |
| 58 | 1.76 | 11.3 | 0.388 | 0.0921 | 1.3 |
| 59 | 1.78 | 11.3 | 0.357 | 0.0999 | 0.9 |
| 60 | 1.81 | 11.3 | 0.459 | 0.1091 | 1.4 |
| 61 | 1.83 | 11.3 | 0.296 | 0.1151 | 0.6 |
| 62 | 1.85 | 11.3 | 0.356 | 0.1590 | 0.6 |
| 63 | 1.88 | 11.3 | 0.371 | 0.1461 | 0.6 |
| 64 | 1.90 | 11.2 | 0.284 | 0.1209 | 0.4 |
| 65 | 1.92 | 11.2 | 0.351 | 0.1487 | 0.6 |
| 66 | 1.96 | 11.2 | 0.312 | 0.1486 | 0.5 |
| 67 | 1.99 | 11.2 | 0.242 | 0.1161 | 0.5 |
| 68 | 2.02 | 11.2 | 0.149 | 0.0797 | 0.2 |
| 69 | 2.06 | 11.2 | 0.301 | 0.1117 | 0.6 |
| 70 | 2.09 | 11.2 | 0.185 | 0.1181 | 0.3 |
| 71 | 2.14 | 11.2 | 0.204 | 0.1521 | 0.2 |
| 72 | 2.17 | 11.2 | 0.176 | 0.2116 | 0.1 |
| 73 | 2.20 | 11.2 | 0.279 | 0.2401 | 0.2 |
| 74 | 2.27 | 11.2 | 0.179 | 0.3335 | 0.1 |
| 75 | 2.32 | 11.2 | 0.302 | 0.3101 | 0.2 |
| 76 | 2.35 | 11.2 | 0.285 | 0.3148 | 0.2 |
| 77 | 2.77 | 11.2 | 0.041 | 0.3303 | 0.0 |
| 78 | 2.82 | 11.1 | 0.151 | 0.1919 | 0.1 |
| 79 | 2.90 | 11.1 | 0.069 | 0.2331 | 0.0 |
| 80 | 2.94 | 11.1 | 0.160 | 0.1301 | 0.2 |
| 81 | 3.22 | 11.1 | 0.466 | 0.0987 | 1.6 |
| 82 | 3.29 | 11.1 | 0.343 | 0.0961 | 0.8 |
| 83 | 3.42 | 11.1 | 0.207 | 0.0877 | 0.3 |
| 84 | 3.51 | 11.0 | 0.354 | 0.0905 | 1.1 |
| 85 | 3.58 | 11.0 | 0.586 | 0.1054 | 2.2 |
| 86 | 3.63 | 11.0 | 0.559 | 0.0940 | 2.8 |
| 87 | 3.91 | 11.0 | 0.554 | 0.0736 | 3.4 |
| 88 | 3.95 | 11.0 | 0.225 | 0.0754 | 0.9 |
| 89 | 4.06 | 10.9 | 0.716 | 0.0777 | 4.9 |
| 90 | 4.12 | 10.9 | 0.567 | 0.0801 | 3.6 |
| 91 | 4.26 | 10.9 | 0.176 | 0.0739 | 0.3 |
| 92 | 4.39 | 10.9 | 0.202 | 0.1511 | 0.3 |
| 93 | 4.51 | 10.9 | 0.898 | 0.0710 | 8.5 |
| 94 | 4.54 | 10.9 | 0.794 | 0.0907 | 6.3 |
| 95 | 4.68 | 10.8 | 0.225 | 0.1037 | 0.3 |
| 96 | 4.72 | 10.8 | 0.225 | 0.0978 | 0.3 |
| 97 | 5.06 | 10.7 | 0.445 | 0.1071 | 1.5 |
| 98 | 5.09 | 10.7 | 0.409 | 0.0982 | 1.3 |
| 99 | 5.20 | 10.7 | 0.481 | 0.0928 | 2.0 |
| 100 | 5.26 | 10.7 | 0.539 | 0.0911 | 2.5 |
| 101 | 5.42 | 10.7 | 0.113 | 0.0787 | 0.1 |
| 102 | 5.56 | 10.6 | 0.416 | 0.0842 | 1.9 |
| 103 | 5.61 | 10.6 | 0.535 | 0.0855 | 2.6 |
| 104 | 5.64 | 10.6 | 0.253 | 0.0852 | 0.8 |
| 105 | 5.74 | 10.6 | 0.381 | 0.0744 | 1.6 |
| 106 | 5.78 | 10.6 | 0.238 | 0.0774 | 0.9 |
| 107 | 6.02 | 10.5 | 0.503 | 0.0466 | 4.2 |
| 108 | 6.04 | 10.5 | 0.490 | 0.0519 | 3.3 |
| 109 | 6.15 | 10.5 | 0.245 | 0.0376 | 1.4 |
| 110 | 6.21 | 10.4 | 0.080 | 0.0358 | 0.1 |
| 111 | 6.27 | 10.4 | 0.234 | 0.0248 | 1.4 |
| 112 | 6.31 | 10.4 | 0.239 | 0.0298 | 1.2 |
| 113 | 6.86 | 10.3 | 0.074 | 0.3573 | 0.0 |
| 114 | 6.87 | 10.3 | 0.068 | 0.3861 | 0.0 |
| 115 | 6.92 | 10.2 | 0.046 | the rule fails | 0.0 |
| 116 | 6.95 | 10.2 | 0.017 | 1.4553 | 0.0 |
| 117 | 9.04 | 9.6 | 0.012 | the rule fails | 0.0 |
| 118 | 9.06 | 9.5 | 0.010 | the rule fails | 0.0 |
| 119 | 9.08 | 9.5 | 0.042 | the rule fails | 0.0 |
| 120 | 9.13 | 9.5 | 0.020 | the rule fails | 0.0 |

The heat capacity comes to 1.33 MJ/(m³ K), and the last column to 0.227 W/(m K). The mean mode moves at 0.30 km/s and has a width of 0.20 THz, against a mean spacing between branches of 9.14/120 = 0.076 THz. Weighted by the particle conductivity, the median speed is 0.77 km/s, the median lifetime 4.3 ps and the median mean free path 2.4 nm.

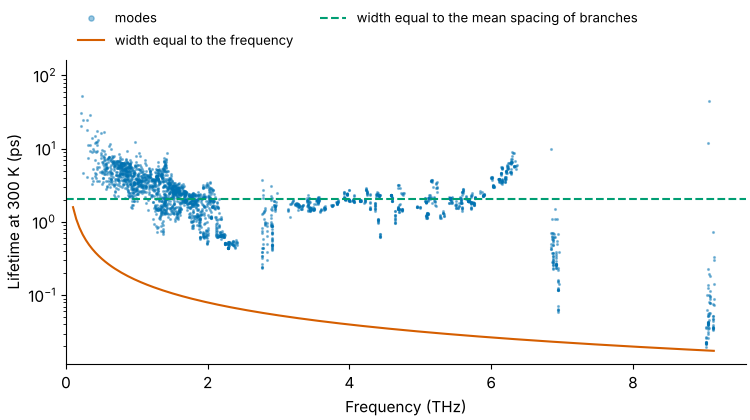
The lifetimes at 300 K of 2,500 modes of ordering F2-19, picked at random from the mesh's distinct wave vectors. Modes below the dashed line overlap their neighbours, as do some above it where branches crowd. Below the solid line a mode would hardly oscillate, and none of those drawn lies there. The short lifetimes in flat branches from 6.9 THz up are probably artefacts of the rule for isotopes, which fails there.

#### The conductivity

Conductivities are in W/(m K). x, y and z are the Cartesian axes in which the conventional cell's unit vectors are a = (0.418, −0.908, −0.001), b = (−1.000, 0.000, 0.001), c = (0.070, 0.251, −0.965).

| T (K) | xx | yy | zz | yz | xz | xy | Mean as particles | Mean between branches | Mean in total | Width ÷ frequency, capped at 100%, mean by heat capacity |
| --- | --- | --- | --- | --- | --- | --- | --- | --- | --- | --- |
| 50 | 1.181 | 1.401 | 1.150 | −0.239 | 0.337 | 0.216 | 1.110 | 0.134 | 1.244 | 0.8% |
| 100 | 0.756 | 1.000 | 0.665 | −0.151 | 0.218 | 0.250 | 0.622 | 0.185 | 0.807 | 1.5% |
| 150 | 0.590 | 0.801 | 0.503 | −0.115 | 0.167 | 0.218 | 0.436 | 0.196 | 0.631 | 2.1% |
| 200 | 0.494 | 0.675 | 0.417 | −0.094 | 0.136 | 0.187 | 0.334 | 0.195 | 0.529 | 2.8% |
| 300 | 0.387 | 0.527 | 0.325 | −0.068 | 0.099 | 0.145 | 0.227 | 0.186 | 0.413 | 4.2% |
| 400 | 0.328 | 0.444 | 0.274 | −0.053 | 0.076 | 0.120 | 0.171 | 0.178 | 0.349 | 5.5% |
| 500 | 0.290 | 0.391 | 0.242 | −0.041 | 0.059 | 0.104 | 0.137 | 0.171 | 0.308 | 6.9% |
| 600 | 0.265 | 0.355 | 0.220 | −0.033 | 0.047 | 0.092 | 0.115 | 0.165 | 0.280 | 8.2% |
| 750 | 0.239 | 0.317 | 0.197 | −0.022 | 0.032 | 0.080 | 0.092 | 0.159 | 0.251 | 10.3% |
| 900 | 0.221 | 0.291 | 0.182 | −0.015 | 0.020 | 0.071 | 0.077 | 0.155 | 0.232 | 12.3% |

At 300 K the principal values are 0.189, 0.431 and 0.618, and the terms between branches give 45% of the mean. From 300 to 600 K the mean goes as T to the power −0.56, where particles with a classical heat capacity would give −1. The value at 50 K hangs on few modes, and is the least sure.

With the heat capacity C, the mean conductivity gives the diffusivity κ/C, which sets how fast a change of temperature spreads, and the effusivity √(κC), which sets how much heat a surface takes up.

| T (K) | κ (W/(m K)) | C (MJ/(m³ K)) | Diffusivity (mm²/s) | Effusivity (W √s/(m² K)) |
| --- | --- | --- | --- | --- |
| 100 | 0.807 | 1.13 | 0.712 | 960 |
| 300 | 0.413 | 1.33 | 0.311 | 740 |
| 600 | 0.280 | 1.35 | 0.207 | 610 |

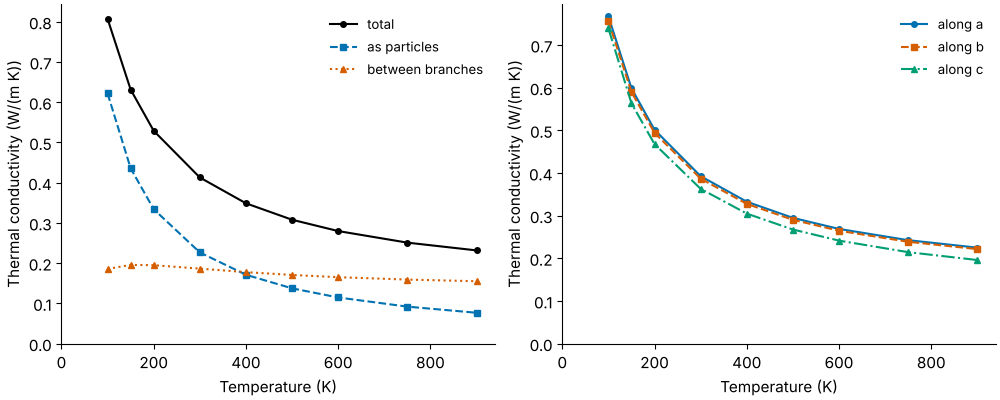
The lattice's thermal conductivity of ordering F2-19, from the first run (on a mesh, with Lorentzian lines), as the mean over directions with its two parts (left), and in total along the conventional cell's axes (right).

#### Which phonons carry it

| Frequency (THz) | Particle conductivity at 300 K (mW/(m K)) |
| --- | --- |
| 0.00 to 0.46 | 64.7 |
| 0.46 to 0.91 | 44.7 |
| 0.91 to 1.37 | 28.3 |
| 1.37 to 1.83 | 18.1 |
| 1.83 to 2.29 | 5.6 |
| 2.29 to 2.74 | 0.3 |
| 2.74 to 3.20 | 0.9 |
| 3.20 to 3.66 | 7.2 |
| 3.66 to 4.11 | 7.0 |
| 4.11 to 4.57 | 16.0 |
| 4.57 to 5.03 | 7.0 |
| 5.03 to 5.49 | 7.5 |
| 5.49 to 5.94 | 8.6 |
| 5.94 to 6.40 | 10.6 |
| 6.40 to 6.86 | 0.0 |
| 6.86 to 7.31 | 0.0 |
| 7.31 to 7.77 | 0.0 |
| 7.77 to 8.23 | 0.0 |
| 8.23 to 8.69 | 0.0 |
| 8.69 to 9.14 | 0.0 |

| Mean free path up to (nm) | Share of the particle conductivity |
| --- | --- |
| 0.24 | 0.7% |
| 0.48 | 3.6% |
| 0.96 | 13.1% |
| 1.9 | 38.0% |
| 3.9 | 64.8% |
| 7.7 | 73.4% |
| 15 | 85.1% |
| 31 | 92.3% |

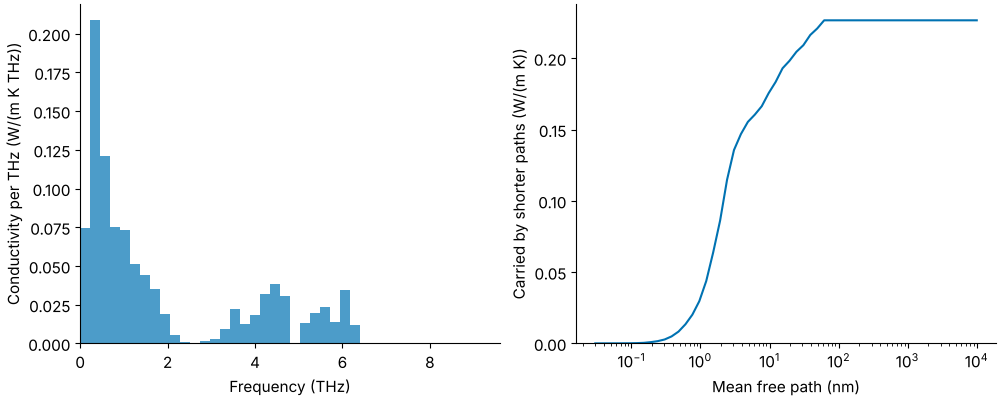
Which phonons of ordering F2-19 carry the particle part of the conductivity at 300 K, by frequency (left) and accumulated over mean free path (right). Half of it comes from under 1.0 THz, and half from paths shorter than 2.4 nm.

Walls a distance L apart add a rate of about v/L to each mode. This is the mean conductivity with them, taking the terms between branches as unchanged, beside that of an isotopically pure crystal.

| T (K) | Large crystal | L = 10 nm | L = 30 nm | L = 100 nm | L = 1,000 nm | No isotopes |
| --- | --- | --- | --- | --- | --- | --- |
| 100 | 0.807 | 0.491 | 0.610 | 0.708 | 0.792 | 0.810 |
| 300 | 0.413 | 0.346 | 0.378 | 0.399 | 0.411 | 0.414 |
| 600 | 0.280 | 0.257 | 0.269 | 0.276 | 0.279 | 0.280 |

#### Convergence

At 300 K, as means over directions in W/(m K):

| Run | Wave vectors | Range of the constants (Å) | As particles | Between branches | Total |
| --- | --- | --- | --- | --- | --- |
| Main | 125 | 6.94 | 0.227 | 0.186 | 0.413 |
| Coarser mesh | 48 | 6.94 | 0.192 | 0.205 | 0.397 |
| Coarser mesh and shorter range | 48 | 5.69 | 0.185 | 0.204 | 0.389 |

The runs' differences give an error bar on the mean at 300 K. Where the finer mesh gives more, what a mesh misses is taken to go as its spacing.

| Source | Arithmetic | Change (W/(m K)) |
| --- | --- | --- |
| Mesh, carried on to an endless one | (0.413 − 0.397)/(∛(125/48) − 1) | 0.043 |
| Range of the constants | 0.389 − 0.397 | −0.008 |

The root of the sum of their squares is 0.044 W/(m K).

A finite mesh misses the longest sound waves, and relaxation times treat collisions that keep the crystal momentum as if they resisted the flow. Both tend to make the value too low, and leaving out four-phonon scattering and defects makes it too high.

### Ordering F2-64

The structure (40 atoms in the primitive cell) is at rest in the potential, and its harmonic constants come from a supercell of 1360 atoms.

#### How anharmonic it is

Six supercells were drawn at each temperature from the harmonic phonons' own distribution of displacements, with zero-point motion and without modes under 0.3 THz. The measure is the rms of the force that the harmonic constants miss, over the rms of the whole force. The test's supercell is smaller than the phonons', and has harmonic constants of its own. Perturbation theory is taken here to be rough where that passes 0.4.

| T (K) | All atoms | Au | Cl | I |
| --- | --- | --- | --- | --- |
| 100 | 0.212 | 0.223 | 0.227 | 0.190 |
| 300 | 0.364 | 0.395 | 0.329 | 0.317 |
| 600 | 0.532 | 0.585 | 0.473 | 0.433 |

#### Third-order force constants

Each atom of the primitive cell was moved by ±0.03 Å along each axis, together with each atom within 6.95 Å of it, in a supercell of 160 atoms. That took 64,152 supercells. From the force F on a third atom, Φ = −[F(+,+) − F(+,−) − F(−,+) + F(−,−)]/(4h²), where h is the step. The constants were kept for the 39,280 ordered sets of three atoms, the first in the primitive cell, that all lie within that range of one another. They should not depend on the order of the three, and averaging over the orders changed them by 0.46%. They should also sum to zero over any one atom, since moving the whole crystal costs nothing. The cut-off breaks that rule slightly, and restoring it changed them by 0.33%.

#### Widths

A mode decays into two others, or merges with one, at a rate given by the golden rule, and its width is that rate over 2π. The sum runs over a mesh of 100 wave vectors, of which 51 are distinct, with tetrahedra for the conservation of energy. Natural isotopes add a width that doesn't depend on temperature. Widths here are full widths in THz, and a lifetime is τ = 1/(2π × width). These are the optical modes at Γ. The rule fails for a mode that is wider than its frequency, and overstates the isotopes' width in a flat branch. No separate long-range electric term is added to the phonons, so the splitting of longitudinal from transverse optical modes is missing at Γ and rough near it.

| Mode | THz | Width at 100 K | 300 K | 600 K | From isotopes | Lifetime at 300 K (ps) |
| --- | --- | --- | --- | --- | --- | --- |
| 4 | 0.45 | 0.0052 | 0.0159 | 0.0319 | 0.0000 | 10.0 |
| 5 | 0.63 | 0.0072 | 0.0223 | 0.0447 | 0.0000 | 7.14 |
| 6 | 0.64 | 0.0068 | 0.0221 | 0.0446 | 0.0000 | 7.21 |
| 7 | 0.72 | 0.0075 | 0.0236 | 0.0475 | 0.0000 | 6.73 |
| 8 | 0.73 | 0.0066 | 0.0205 | 0.0411 | 0.0000 | 7.78 |
| 9 | 0.74 | 0.0084 | 0.0259 | 0.0520 | 0.0000 | 6.15 |
| 10 | 0.77 | 0.0090 | 0.0277 | 0.0556 | 0.0000 | 5.74 |
| 11 | 0.79 | 0.0087 | 0.0270 | 0.0541 | 0.0000 | 5.90 |
| 12 | 0.83 | 0.0077 | 0.0238 | 0.0477 | 0.0000 | 6.70 |
| 13 | 0.84 | 0.0103 | 0.0322 | 0.0646 | 0.0000 | 4.95 |
| 14 | 0.85 | 0.0128 | 0.0399 | 0.0801 | 0.0000 | 3.99 |
| 15 | 0.86 | 0.0099 | 0.0307 | 0.0616 | 0.0000 | 5.19 |
| 16 | 0.87 | 0.0084 | 0.0261 | 0.0524 | 0.0000 | 6.10 |
| 17 | 0.88 | 0.0072 | 0.0224 | 0.0449 | 0.0000 | 7.11 |
| 18 | 0.89 | 0.0078 | 0.0241 | 0.0484 | 0.0000 | 6.59 |
| 19 | 0.90 | 0.0184 | 0.0575 | 0.1154 | 0.0000 | 2.77 |
| 20 | 0.93 | 0.0104 | 0.0324 | 0.0651 | 0.0000 | 4.91 |
| 21 | 0.95 | 0.0138 | 0.0431 | 0.0865 | 0.0000 | 3.69 |
| 22 | 0.96 | 0.0145 | 0.0450 | 0.0903 | 0.0000 | 3.54 |
| 23 | 1.00 | 0.0088 | 0.0273 | 0.0548 | 0.0000 | 5.82 |
| 24 | 1.02 | 0.0058 | 0.0180 | 0.0362 | 0.0000 | 8.83 |
| 25 | 1.04 | 0.0057 | 0.0177 | 0.0354 | 0.0000 | 9.02 |
| 26 | 1.06 | 0.0105 | 0.0324 | 0.0649 | 0.0000 | 4.91 |
| 27 | 1.06 | 0.0149 | 0.0454 | 0.0910 | 0.0000 | 3.50 |
| 28 | 1.07 | 0.0087 | 0.0268 | 0.0537 | 0.0000 | 5.95 |
| 29 | 1.18 | 0.0228 | 0.0696 | 0.1395 | 0.0000 | 2.29 |
| 30 | 1.22 | 0.0221 | 0.0669 | 0.1339 | 0.0000 | 2.38 |
| 31 | 1.23 | 0.0119 | 0.0362 | 0.0724 | 0.0000 | 4.40 |
| 32 | 1.28 | 0.0084 | 0.0259 | 0.0519 | 0.0000 | 6.15 |
| 33 | 1.31 | 0.0111 | 0.0340 | 0.0682 | 0.0000 | 4.68 |
| 34 | 1.31 | 0.0510 | 0.1561 | 0.3129 | 0.0000 | 1.02 |
| 35 | 1.33 | 0.0143 | 0.0440 | 0.0882 | 0.0000 | 3.62 |
| 36 | 1.35 | 0.0344 | 0.1053 | 0.2109 | 0.0000 | 1.51 |
| 37 | 1.37 | 0.0285 | 0.0874 | 0.1752 | 0.0000 | 1.82 |
| 38 | 1.38 | 0.0478 | 0.1468 | 0.2944 | 0.0000 | 1.08 |
| 39 | 1.41 | 0.0519 | 0.1588 | 0.3183 | 0.0000 | 1.00 |
| 40 | 1.43 | 0.0095 | 0.0302 | 0.0607 | 0.0000 | 5.28 |
| 41 | 1.44 | 0.0326 | 0.0997 | 0.1998 | 0.0000 | 1.60 |
| 42 | 1.44 | 0.0382 | 0.1165 | 0.2333 | 0.0000 | 1.37 |
| 43 | 1.47 | 0.0354 | 0.1079 | 0.2162 | 0.0000 | 1.48 |
| 44 | 1.48 | 0.0113 | 0.0348 | 0.0697 | 0.0000 | 4.58 |
| 45 | 1.50 | 0.0471 | 0.1436 | 0.2877 | 0.0000 | 1.11 |
| 46 | 1.51 | 0.0359 | 0.1091 | 0.2184 | 0.0000 | 1.46 |
| 47 | 1.53 | 0.0397 | 0.1213 | 0.2430 | 0.0000 | 1.31 |
| 48 | 1.54 | 0.0313 | 0.0955 | 0.1912 | 0.0000 | 1.67 |
| 49 | 1.57 | 0.0500 | 0.1523 | 0.3051 | 0.0000 | 1.04 |
| 50 | 1.57 | 0.0288 | 0.0874 | 0.1751 | 0.0000 | 1.82 |
| 51 | 1.58 | 0.0373 | 0.1131 | 0.2264 | 0.0000 | 1.41 |
| 52 | 1.59 | 0.0227 | 0.0687 | 0.1376 | 0.0000 | 2.32 |
| 53 | 1.60 | 0.0365 | 0.1107 | 0.2216 | 0.0000 | 1.44 |
| 54 | 1.63 | 0.0315 | 0.0952 | 0.1905 | 0.0000 | 1.67 |
| 55 | 1.65 | 0.0449 | 0.1364 | 0.2731 | 0.0000 | 1.17 |
| 56 | 1.66 | 0.0475 | 0.1437 | 0.2877 | 0.0000 | 1.11 |
| 57 | 1.68 | 0.0379 | 0.1149 | 0.2300 | 0.0000 | 1.39 |
| 58 | 1.71 | 0.0352 | 0.1063 | 0.2127 | 0.0000 | 1.50 |
| 59 | 1.72 | 0.0426 | 0.1279 | 0.2558 | 0.0000 | 1.24 |
| 60 | 1.74 | 0.0398 | 0.1198 | 0.2397 | 0.0000 | 1.33 |
| 61 | 1.76 | 0.0309 | 0.0929 | 0.1858 | 0.0000 | 1.71 |
| 62 | 1.79 | 0.0373 | 0.1117 | 0.2235 | 0.0000 | 1.42 |
| 63 | 1.83 | 0.0388 | 0.1161 | 0.2322 | 0.0000 | 1.37 |
| 64 | 1.86 | 0.0237 | 0.0712 | 0.1423 | 0.0000 | 2.24 |
| 65 | 1.91 | 0.0221 | 0.0664 | 0.1328 | 0.0000 | 2.40 |
| 66 | 1.95 | 0.0146 | 0.0443 | 0.0888 | 0.0000 | 3.59 |
| 67 | 1.98 | 0.0194 | 0.0581 | 0.1162 | 0.0000 | 2.74 |
| 68 | 1.99 | 0.0184 | 0.0555 | 0.1111 | 0.0000 | 2.87 |
| 69 | 2.01 | 0.0711 | 0.2434 | 0.4933 | 0.0000 | 0.654 |
| 70 | 2.03 | 0.0313 | 0.0935 | 0.1870 | 0.0000 | 1.70 |
| 71 | 2.09 | 0.0351 | 0.1053 | 0.2105 | 0.0000 | 1.51 |
| 72 | 2.23 | 0.0734 | 0.2212 | 0.4427 | 0.0001 | 0.719 |
| 73 | 2.27 | 0.0698 | 0.2095 | 0.4191 | 0.0000 | 0.760 |
| 74 | 2.31 | 0.0733 | 0.2187 | 0.4373 | 0.0000 | 0.728 |
| 75 | 2.42 | 0.1109 | 0.3368 | 0.6746 | 0.0000 | 0.473 |
| 76 | 2.47 | 0.1002 | 0.2948 | 0.5886 | 0.0001 | 0.540 |
| 77 | 2.53 | 0.0469 | 0.1392 | 0.2782 | 0.2500 | 0.409 |
| 78 | 2.72 | 0.0157 | 0.0475 | 0.0951 | 0.0799 | 1.25 |
| 79 | 2.87 | 0.0125 | 0.0369 | 0.0736 | 0.0620 | 1.61 |
| 80 | 3.09 | 0.0286 | 0.0895 | 0.1799 | 0.0000 | 1.78 |
| 81 | 3.24 | 0.0186 | 0.0550 | 0.1098 | 0.0482 | 1.54 |
| 82 | 3.25 | 0.0332 | 0.0993 | 0.1986 | 0.0026 | 1.56 |
| 83 | 3.30 | 0.0356 | 0.1085 | 0.2174 | 0.0000 | 1.47 |
| 84 | 3.66 | 0.0216 | 0.0664 | 0.1332 | 0.0000 | 2.40 |
| 85 | 3.73 | 0.0270 | 0.0839 | 0.1684 | 0.0000 | 1.90 |
| 86 | 3.74 | 0.0284 | 0.0886 | 0.1781 | 0.0000 | 1.80 |
| 87 | 3.78 | 0.0272 | 0.0843 | 0.1691 | 0.0000 | 1.89 |
| 88 | 3.79 | 0.0289 | 0.0896 | 0.1800 | 0.0000 | 1.78 |
| 89 | 3.84 | 0.0317 | 0.0967 | 0.1938 | 0.0000 | 1.65 |
| 90 | 3.86 | 0.0323 | 0.0988 | 0.1981 | 0.0000 | 1.61 |
| 91 | 4.22 | 0.0147 | 0.0473 | 0.0954 | 0.0002 | 3.35 |
| 92 | 4.43 | 0.1370 | 0.3847 | 0.7644 | 0.0004 | 0.413 |
| 93 | 4.57 | 0.0188 | 0.0574 | 0.1152 | 0.0013 | 2.71 |
| 94 | 4.66 | 0.0208 | 0.0607 | 0.1210 | 0.0000 | 2.62 |
| 95 | 4.72 | 0.0172 | 0.0501 | 0.0999 | 0.0000 | 3.18 |
| 96 | 4.83 | 0.0229 | 0.0670 | 0.1337 | 0.0000 | 2.38 |
| 97 | 4.91 | 0.0344 | 0.1044 | 0.2090 | 0.0000 | 1.53 |
| 98 | 5.01 | 0.0299 | 0.0906 | 0.1814 | 0.0000 | 1.76 |
| 99 | 5.02 | 0.0334 | 0.0993 | 0.1985 | 0.0000 | 1.60 |
| 100 | 5.23 | 0.0254 | 0.0742 | 0.1482 | 0.0060 | 1.98 |
| 101 | 5.41 | 0.0188 | 0.0536 | 0.1066 | 0.0233 | 2.07 |
| 102 | 5.61 | 0.0138 | 0.0398 | 0.0793 | 0.0016 | 3.84 |
| 103 | 5.83 | 0.0212 | 0.0582 | 0.1153 | 0.0000 | 2.74 |
| 104 | 5.86 | 0.0205 | 0.0562 | 0.1113 | 0.0000 | 2.83 |
| 105 | 5.87 | 0.0229 | 0.0631 | 0.1251 | 0.0000 | 2.52 |
| 106 | 5.91 | 0.0253 | 0.0694 | 0.1374 | 0.0000 | 2.29 |
| 107 | 5.92 | 0.0247 | 0.0675 | 0.1337 | 0.0000 | 2.36 |
| 108 | 5.94 | 0.0246 | 0.0673 | 0.1333 | 0.0000 | 2.37 |
| 109 | 6.01 | 0.0162 | 0.0468 | 0.0932 | 0.0001 | 3.40 |
| 110 | 6.28 | 0.0065 | 0.0176 | 0.0349 | 0.0000 | 9.02 |
| 111 | 6.34 | 0.0086 | 0.0234 | 0.0463 | 0.0000 | 6.81 |
| 112 | 6.39 | 0.0099 | 0.0270 | 0.0534 | 0.0000 | 5.89 |
| 113 | 6.73 | 0.0417 | 0.1258 | 0.2518 | the rule fails | none |
| 114 | 6.81 | 0.0058 | 0.0158 | 0.0313 | the rule fails | none |
| 115 | 6.93 | 0.0067 | 0.0182 | 0.0360 | the rule fails | none |
| 116 | 7.38 | 0.0763 | 0.2411 | 0.4855 | 0.1833 | 0.375 |
| 117 | 8.81 | 0.0637 | 0.1701 | 0.3358 | the rule fails | none |
| 118 | 9.05 | 0.0020 | 0.0049 | 0.0095 | the rule fails | none |
| 119 | 9.08 | 0.0008 | 0.0021 | 0.0040 | the rule fails | none |
| 120 | 9.61 | 0.0088 | 0.0240 | 0.0474 | the rule fails | none |

Over the whole mesh at 300 K, with the branches numbered by frequency and the means weighted by heat capacity:

| Branch | Mean THz | Heat capacity (kJ/(m³ K)) | Mean speed (km/s) | Mean width (THz) | Particle conductivity (mW/(m K)) |
| --- | --- | --- | --- | --- | --- |
| 1 | 0.37 | 11.2 | 0.692 | 0.0183 | 25.5 |
| 2 | 0.40 | 11.2 | 0.696 | 0.0235 | 22.8 |
| 3 | 0.49 | 11.2 | 0.540 | 0.0267 | 17.4 |
| 4 | 0.53 | 11.3 | 0.452 | 0.0244 | 8.8 |
| 5 | 0.59 | 11.3 | 0.359 | 0.0258 | 4.3 |
| 6 | 0.62 | 11.3 | 0.311 | 0.0300 | 2.6 |
| 7 | 0.66 | 11.3 | 0.294 | 0.0318 | 2.2 |
| 8 | 0.69 | 11.3 | 0.340 | 0.0332 | 2.7 |
| 9 | 0.71 | 11.3 | 0.279 | 0.0348 | 1.6 |
| 10 | 0.74 | 11.3 | 0.278 | 0.0363 | 1.6 |
| 11 | 0.77 | 11.3 | 0.246 | 0.0320 | 1.5 |
| 12 | 0.79 | 11.3 | 0.227 | 0.0334 | 1.1 |
| 13 | 0.81 | 11.3 | 0.273 | 0.0351 | 1.8 |
| 14 | 0.83 | 11.3 | 0.271 | 0.0396 | 1.6 |
| 15 | 0.85 | 11.3 | 0.263 | 0.0361 | 1.6 |
| 16 | 0.87 | 11.3 | 0.243 | 0.0408 | 1.2 |
| 17 | 0.89 | 11.3 | 0.216 | 0.0418 | 0.9 |
| 18 | 0.91 | 11.3 | 0.243 | 0.0414 | 1.3 |
| 19 | 0.93 | 11.3 | 0.268 | 0.0449 | 1.3 |
| 20 | 0.94 | 11.3 | 0.246 | 0.0458 | 1.2 |
| 21 | 0.97 | 11.3 | 0.254 | 0.0426 | 1.3 |
| 22 | 0.98 | 11.3 | 0.261 | 0.0431 | 1.2 |
| 23 | 1.00 | 11.3 | 0.307 | 0.0407 | 1.8 |
| 24 | 1.02 | 11.3 | 0.323 | 0.0414 | 2.1 |
| 25 | 1.04 | 11.3 | 0.294 | 0.0410 | 1.8 |
| 26 | 1.07 | 11.3 | 0.354 | 0.0421 | 2.3 |
| 27 | 1.10 | 11.3 | 0.335 | 0.0438 | 2.3 |
| 28 | 1.12 | 11.3 | 0.319 | 0.0448 | 2.1 |
| 29 | 1.15 | 11.3 | 0.379 | 0.0465 | 2.6 |
| 30 | 1.19 | 11.3 | 0.391 | 0.0453 | 3.1 |
| 31 | 1.22 | 11.3 | 0.430 | 0.0603 | 2.3 |
| 32 | 1.26 | 11.3 | 0.208 | 0.0414 | 1.0 |
| 33 | 1.27 | 11.3 | 0.241 | 0.0489 | 1.1 |
| 34 | 1.29 | 11.3 | 0.231 | 0.0665 | 1.0 |
| 35 | 1.30 | 11.3 | 0.236 | 0.0592 | 0.8 |
| 36 | 1.32 | 11.2 | 0.290 | 0.0600 | 1.4 |
| 37 | 1.34 | 11.2 | 0.266 | 0.0710 | 0.9 |
| 38 | 1.35 | 11.2 | 0.313 | 0.0837 | 1.0 |
| 39 | 1.36 | 11.2 | 0.309 | 0.0786 | 1.0 |
| 40 | 1.38 | 11.2 | 0.278 | 0.0707 | 0.9 |
| 41 | 1.39 | 11.2 | 0.260 | 0.0669 | 0.9 |
| 42 | 1.40 | 11.2 | 0.285 | 0.0640 | 1.1 |
| 43 | 1.42 | 11.2 | 0.291 | 0.0664 | 1.1 |
| 44 | 1.44 | 11.2 | 0.364 | 0.0719 | 1.6 |
| 45 | 1.46 | 11.2 | 0.271 | 0.0638 | 1.1 |
| 46 | 1.48 | 11.2 | 0.232 | 0.0693 | 0.7 |
| 47 | 1.50 | 11.2 | 0.226 | 0.0652 | 0.7 |
| 48 | 1.52 | 11.2 | 0.234 | 0.0691 | 0.8 |
| 49 | 1.54 | 11.2 | 0.181 | 0.0729 | 0.4 |
| 50 | 1.56 | 11.2 | 0.240 | 0.0710 | 0.8 |
| 51 | 1.58 | 11.2 | 0.274 | 0.0735 | 1.0 |
| 52 | 1.60 | 11.2 | 0.288 | 0.0766 | 1.0 |
| 53 | 1.63 | 11.2 | 0.248 | 0.0738 | 0.9 |
| 54 | 1.65 | 11.2 | 0.218 | 0.0753 | 0.6 |
| 55 | 1.68 | 11.2 | 0.227 | 0.0801 | 0.6 |
| 56 | 1.70 | 11.2 | 0.276 | 0.0872 | 0.8 |
| 57 | 1.73 | 11.2 | 0.325 | 0.0862 | 1.1 |
| 58 | 1.75 | 11.2 | 0.322 | 0.0954 | 0.9 |
| 59 | 1.77 | 11.2 | 0.410 | 0.1218 | 1.0 |
| 60 | 1.80 | 11.2 | 0.289 | 0.0975 | 0.6 |
| 61 | 1.82 | 11.2 | 0.348 | 0.1111 | 0.8 |
| 62 | 1.85 | 11.2 | 0.348 | 0.1286 | 0.7 |
| 63 | 1.87 | 11.2 | 0.358 | 0.1277 | 0.7 |
| 64 | 1.90 | 11.2 | 0.434 | 0.1458 | 1.0 |
| 65 | 1.92 | 11.2 | 0.316 | 0.1112 | 0.6 |
| 66 | 1.95 | 11.2 | 0.324 | 0.1262 | 0.6 |
| 67 | 1.97 | 11.2 | 0.370 | 0.1269 | 0.7 |
| 68 | 2.00 | 11.2 | 0.336 | 0.1313 | 0.6 |
| 69 | 2.03 | 11.2 | 0.264 | 0.1493 | 0.4 |
| 70 | 2.07 | 11.2 | 0.322 | 0.1140 | 0.6 |
| 71 | 2.12 | 11.2 | 0.322 | 0.1444 | 0.5 |
| 72 | 2.20 | 11.2 | 0.218 | 0.2365 | 0.1 |
| 73 | 2.23 | 11.2 | 0.135 | 0.2201 | 0.1 |
| 74 | 2.27 | 11.2 | 0.250 | 0.2523 | 0.2 |
| 75 | 2.37 | 11.2 | 0.372 | 0.3438 | 0.3 |
| 76 | 2.44 | 11.1 | 0.202 | 0.2887 | 0.1 |
| 77 | 2.53 | 11.1 | 0.028 | 0.2625 | 0.0 |
| 78 | 2.75 | 11.1 | 0.168 | 0.1872 | 0.1 |
| 79 | 2.85 | 11.1 | 0.198 | 0.1282 | 0.2 |
| 80 | 3.17 | 11.1 | 0.358 | 0.1003 | 0.9 |
| 81 | 3.24 | 11.0 | 0.265 | 0.1552 | 0.4 |
| 82 | 3.29 | 11.0 | 0.348 | 0.1312 | 1.1 |
| 83 | 3.35 | 11.0 | 0.360 | 0.1051 | 1.0 |
| 84 | 3.51 | 11.0 | 0.546 | 0.1007 | 2.2 |
| 85 | 3.58 | 11.0 | 0.812 | 0.0978 | 4.0 |
| 86 | 3.61 | 11.0 | 0.753 | 0.0943 | 3.7 |
| 87 | 3.70 | 11.0 | 0.302 | 0.0801 | 1.3 |
| 88 | 3.99 | 10.9 | 1.113 | 0.0752 | 10.2 |
| 89 | 4.03 | 10.9 | 0.980 | 0.0778 | 8.3 |
| 90 | 4.09 | 10.9 | 0.920 | 0.0888 | 6.3 |
| 91 | 4.25 | 10.9 | 0.193 | 0.0688 | 0.4 |
| 92 | 4.39 | 10.8 | 0.236 | 0.2047 | 0.3 |
| 93 | 4.49 | 10.8 | 0.576 | 0.0671 | 4.7 |
| 94 | 4.53 | 10.8 | 0.822 | 0.0671 | 7.0 |
| 95 | 4.57 | 10.8 | 0.857 | 0.0733 | 6.6 |
| 96 | 4.63 | 10.8 | 0.516 | 0.0751 | 3.9 |
| 97 | 5.12 | 10.7 | 0.615 | 0.1101 | 2.7 |
| 98 | 5.16 | 10.7 | 0.840 | 0.1286 | 3.7 |
| 99 | 5.19 | 10.7 | 0.881 | 0.1326 | 3.9 |
| 100 | 5.29 | 10.6 | 0.541 | 0.0908 | 2.8 |
| 101 | 5.44 | 10.6 | 0.185 | 0.0803 | 0.3 |
| 102 | 5.56 | 10.6 | 0.381 | 0.0803 | 1.5 |
| 103 | 5.65 | 10.6 | 0.923 | 0.0819 | 6.2 |
| 104 | 5.68 | 10.5 | 0.627 | 0.0792 | 4.0 |
| 105 | 5.71 | 10.5 | 0.803 | 0.0973 | 4.2 |
| 106 | 5.97 | 10.5 | 0.135 | 0.0574 | 0.4 |
| 107 | 6.04 | 10.5 | 0.553 | 0.0497 | 3.9 |
| 108 | 6.07 | 10.4 | 0.583 | 0.0453 | 5.0 |
| 109 | 6.10 | 10.4 | 0.514 | 0.0412 | 4.8 |
| 110 | 6.26 | 10.4 | 0.234 | 0.0247 | 1.4 |
| 111 | 6.31 | 10.4 | 0.234 | 0.0261 | 1.3 |
| 112 | 6.35 | 10.4 | 0.302 | 0.0290 | 2.0 |
| 113 | 6.74 | 10.3 | 0.035 | the rule fails | 0.0 |
| 114 | 6.82 | 10.2 | 0.065 | the rule fails | 0.0 |
| 115 | 6.93 | 10.2 | 0.022 | the rule fails | 0.0 |
| 116 | 7.39 | 10.1 | 0.047 | 0.9629 | 0.0 |
| 117 | 8.81 | 9.6 | 0.010 | the rule fails | 0.0 |
| 118 | 9.06 | 9.5 | 0.039 | the rule fails | 0.0 |
| 119 | 9.09 | 9.5 | 0.067 | the rule fails | 0.0 |
| 120 | 9.61 | 9.3 | 0.017 | the rule fails | 0.0 |

The heat capacity comes to 1.32 MJ/(m³ K), and the last column to 0.272 W/(m K). The mean mode moves at 0.35 km/s and has a width of 0.22 THz, against a mean spacing between branches of 9.62/120 = 0.080 THz. Weighted by the particle conductivity, the median speed is 0.82 km/s, the median lifetime 3.5 ps and the median mean free path 2.3 nm.

#### The conductivity

Conductivities are in W/(m K). x, y and z are the Cartesian axes in which the conventional cell's unit vectors are a = (1.000, 0.000, 0.002), b = (−0.423, 0.906, −0.002), c = (−0.196, −0.168, 0.966).

| T (K) | xx | yy | zz | yz | xz | xy | Mean as particles | Mean between branches | Mean in total | Width ÷ frequency, capped at 100%, mean by heat capacity |
| --- | --- | --- | --- | --- | --- | --- | --- | --- | --- | --- |
| 50 | 1.238 | 1.557 | 1.113 | 0.260 | −0.374 | 0.309 | 1.160 | 0.143 | 1.303 | 0.8% |
| 100 | 0.841 | 1.218 | 0.654 | 0.152 | −0.232 | 0.380 | 0.709 | 0.195 | 0.904 | 1.5% |
| 150 | 0.662 | 0.987 | 0.498 | 0.110 | −0.175 | 0.327 | 0.512 | 0.204 | 0.715 | 2.1% |
| 200 | 0.553 | 0.829 | 0.415 | 0.086 | −0.142 | 0.275 | 0.397 | 0.202 | 0.599 | 2.8% |
| 300 | 0.428 | 0.639 | 0.325 | 0.058 | −0.101 | 0.206 | 0.272 | 0.192 | 0.464 | 4.1% |
| 400 | 0.359 | 0.532 | 0.275 | 0.042 | −0.077 | 0.166 | 0.206 | 0.183 | 0.389 | 5.5% |
| 500 | 0.315 | 0.464 | 0.244 | 0.030 | −0.059 | 0.139 | 0.165 | 0.175 | 0.341 | 6.8% |
| 600 | 0.285 | 0.417 | 0.222 | 0.021 | −0.046 | 0.121 | 0.138 | 0.170 | 0.308 | 8.2% |
| 750 | 0.254 | 0.368 | 0.200 | 0.011 | −0.031 | 0.101 | 0.111 | 0.164 | 0.274 | 10.2% |
| 900 | 0.234 | 0.336 | 0.186 | 0.003 | −0.018 | 0.088 | 0.092 | 0.159 | 0.252 | 12.2% |

At 300 K the principal values are 0.196, 0.431 and 0.765, and the terms between branches give 41% of the mean. From 300 to 600 K the mean goes as T to the power −0.59, where particles with a classical heat capacity would give −1. The value at 50 K hangs on few modes, and is the least sure.

With the heat capacity C, the mean conductivity gives the diffusivity κ/C, which sets how fast a change of temperature spreads, and the effusivity √(κC), which sets how much heat a surface takes up.

| T (K) | κ (W/(m K)) | C (MJ/(m³ K)) | Diffusivity (mm²/s) | Effusivity (W √s/(m² K)) |
| --- | --- | --- | --- | --- |
| 100 | 0.904 | 1.13 | 0.802 | 1010 |
| 300 | 0.464 | 1.32 | 0.351 | 780 |
| 600 | 0.308 | 1.35 | 0.229 | 640 |

#### Which phonons carry it

| Frequency (THz) | Particle conductivity at 300 K (mW/(m K)) |
| --- | --- |
| 0.00 to 0.48 | 62.6 |
| 0.48 to 0.96 | 40.8 |
| 0.96 to 1.44 | 35.8 |
| 1.44 to 1.92 | 17.2 |
| 1.92 to 2.40 | 4.3 |
| 2.40 to 2.89 | 0.4 |
| 2.89 to 3.37 | 2.5 |
| 3.37 to 3.85 | 13.2 |
| 3.85 to 4.33 | 24.2 |
| 4.33 to 4.81 | 22.5 |
| 4.81 to 5.29 | 8.0 |
| 5.29 to 5.77 | 20.0 |
| 5.77 to 6.25 | 16.2 |
| 6.25 to 6.73 | 3.8 |
| 6.73 to 7.21 | 0.0 |
| 7.21 to 7.69 | 0.0 |
| 7.69 to 8.18 | 0.0 |
| 8.18 to 8.66 | 0.0 |
| 8.66 to 9.14 | 0.0 |
| 9.14 to 9.62 | 0.0 |

| Mean free path up to (nm) | Share of the particle conductivity |
| --- | --- |
| 0.24 | 0.5% |
| 0.48 | 2.5% |
| 0.96 | 11.2% |
| 1.9 | 38.4% |
| 3.9 | 73.1% |
| 7.7 | 79.4% |
| 15 | 89.4% |
| 31 | 97.7% |

Walls a distance L apart add a rate of about v/L to each mode. This is the mean conductivity with them, taking the terms between branches as unchanged, beside that of an isotopically pure crystal.

| T (K) | Large crystal | L = 10 nm | L = 30 nm | L = 100 nm | L = 1,000 nm | No isotopes |
| --- | --- | --- | --- | --- | --- | --- |
| 100 | 0.904 | 0.566 | 0.705 | 0.812 | 0.892 | 0.911 |
| 300 | 0.464 | 0.393 | 0.429 | 0.451 | 0.462 | 0.467 |
| 600 | 0.308 | 0.285 | 0.298 | 0.304 | 0.308 | 0.309 |

#### Convergence

At 300 K, as means over directions in W/(m K):

| Run | Wave vectors | Range of the constants (Å) | As particles | Between branches | Total |
| --- | --- | --- | --- | --- | --- |
| Main | 100 | 6.95 | 0.272 | 0.192 | 0.464 |
| Coarser mesh | 48 | 6.95 | 0.230 | 0.214 | 0.444 |
| Coarser mesh and shorter range | 48 | 5.70 | 0.225 | 0.213 | 0.438 |

The runs' differences give an error bar on the mean at 300 K. Where the finer mesh gives more, what a mesh misses is taken to go as its spacing.

| Source | Arithmetic | Change (W/(m K)) |
| --- | --- | --- |
| Mesh, carried on to an endless one | (0.464 − 0.444)/(∛(100/48) − 1) | 0.072 |
| Range of the constants | 0.438 − 0.444 | −0.006 |

The root of the sum of their squares is 0.072 W/(m K).

A finite mesh misses the longest sound waves, and relaxation times treat collisions that keep the crystal momentum as if they resisted the flow. Both tend to make the value too low, and leaving out four-phonon scattering and defects makes it too high.

### Ordering F2-1

The structure (20 atoms in the primitive cell) is at rest in the potential, and its harmonic constants come from a supercell of 1340 atoms.

#### How anharmonic it is

Six supercells were drawn at each temperature from the harmonic phonons' own distribution of displacements, with zero-point motion and without modes under 0.3 THz. The measure is the rms of the force that the harmonic constants miss, over the rms of the whole force. The test's supercell is smaller than the phonons', and has harmonic constants of its own. Perturbation theory is taken here to be rough where that passes 0.4.

| T (K) | All atoms | Cl | I | Au |
| --- | --- | --- | --- | --- |
| 100 | 0.216 | 0.180 | 0.193 | 0.238 |
| 300 | 0.365 | 0.299 | 0.307 | 0.407 |
| 600 | 0.529 | 0.435 | 0.464 | 0.575 |

#### Third-order force constants

Each atom of the primitive cell was moved by ±0.03 Å along each axis, together with each atom within 6.93 Å of it, in a supercell of 120 atoms. That took 32,544 supercells. From the force F on a third atom, Φ = −[F(+,+) − F(+,−) − F(−,+) + F(−,−)]/(4h²), where h is the step. The constants were kept for the 20,856 ordered sets of three atoms, the first in the primitive cell, that all lie within that range of one another. They should not depend on the order of the three, and averaging over the orders changed them by 0.47%. They should also sum to zero over any one atom, since moving the whole crystal costs nothing. The cut-off breaks that rule slightly, and restoring it changed them by 0.34%.

#### Widths

A mode decays into two others, or merges with one, at a rate given by the golden rule, and its width is that rate over 2π. The sum runs over a mesh of 360 wave vectors, of which 110 are distinct, with tetrahedra for the conservation of energy. Natural isotopes add a width that doesn't depend on temperature. Widths here are full widths in THz, and a lifetime is τ = 1/(2π × width). These are the optical modes at Γ. The rule fails for a mode that is wider than its frequency, and overstates the isotopes' width in a flat branch. No separate long-range electric term is added to the phonons, so the splitting of longitudinal from transverse optical modes is missing at Γ and rough near it.

| Mode | THz | Width at 100 K | 300 K | 600 K | From isotopes | Lifetime at 300 K (ps) |
| --- | --- | --- | --- | --- | --- | --- |
| 4 | 0.56 | 0.0052 | 0.0160 | 0.0321 | 0.0000 | 9.95 |
| 5 | 0.69 | 0.0057 | 0.0177 | 0.0354 | 0.0000 | 9.02 |
| 6 | 0.71 | 0.0052 | 0.0160 | 0.0321 | 0.0000 | 9.93 |
| 7 | 0.79 | 0.0037 | 0.0114 | 0.0229 | 0.0000 | 13.9 |
| 8 | 0.82 | 0.0066 | 0.0205 | 0.0410 | 0.0000 | 7.78 |
| 9 | 0.86 | 0.0054 | 0.0167 | 0.0335 | 0.0000 | 9.53 |
| 10 | 0.88 | 0.0053 | 0.0164 | 0.0328 | 0.0000 | 9.72 |
| 11 | 0.92 | 0.0051 | 0.0158 | 0.0317 | 0.0000 | 10.1 |
| 12 | 1.05 | 0.0143 | 0.0437 | 0.0876 | 0.0000 | 3.64 |
| 13 | 1.05 | 0.0046 | 0.0142 | 0.0284 | 0.0000 | 11.2 |
| 14 | 1.05 | 0.0048 | 0.0149 | 0.0298 | 0.0000 | 10.7 |
| 15 | 1.22 | 0.0122 | 0.0372 | 0.0745 | 0.0000 | 4.28 |
| 16 | 1.24 | 0.0211 | 0.0644 | 0.1291 | 0.0000 | 2.47 |
| 17 | 1.27 | 0.0175 | 0.0530 | 0.1061 | 0.0000 | 3.00 |
| 18 | 1.28 | 0.0069 | 0.0212 | 0.0425 | 0.0000 | 7.50 |
| 19 | 1.31 | 0.0035 | 0.0113 | 0.0228 | 0.0000 | 14.1 |
| 20 | 1.36 | 0.0060 | 0.0187 | 0.0375 | 0.0000 | 8.52 |
| 21 | 1.42 | 0.0055 | 0.0172 | 0.0346 | 0.0000 | 9.24 |
| 22 | 1.44 | 0.0141 | 0.0426 | 0.0853 | 0.0000 | 3.74 |
| 23 | 1.50 | 0.0051 | 0.0157 | 0.0315 | 0.0000 | 10.1 |
| 24 | 1.51 | 0.0063 | 0.0192 | 0.0385 | 0.0000 | 8.29 |
| 25 | 1.56 | 0.0139 | 0.0421 | 0.0842 | 0.0000 | 3.78 |
| 26 | 1.58 | 0.0206 | 0.0622 | 0.1246 | 0.0000 | 2.56 |
| 27 | 1.65 | 0.0179 | 0.0542 | 0.1086 | 0.0000 | 2.93 |
| 28 | 1.69 | 0.0171 | 0.0513 | 0.1027 | 0.0000 | 3.10 |
| 29 | 1.76 | 0.0161 | 0.0491 | 0.0983 | 0.0000 | 3.24 |
| 30 | 1.91 | 0.0244 | 0.0739 | 0.1480 | 0.0000 | 2.15 |
| 31 | 2.08 | 0.0110 | 0.0333 | 0.0666 | 0.0000 | 4.79 |
| 32 | 2.09 | 0.0561 | 0.1686 | 0.3375 | 0.0000 | 0.944 |
| 33 | 2.10 | 0.0495 | 0.1508 | 0.3021 | 0.0000 | 1.06 |
| 34 | 2.12 | 0.0583 | 0.1753 | 0.3508 | 0.0000 | 0.908 |
| 35 | 2.14 | 0.0379 | 0.1125 | 0.2248 | 0.0000 | 1.41 |
| 36 | 2.19 | 0.0680 | 0.2031 | 0.4060 | 0.0000 | 0.784 |
| 37 | 2.33 | 0.0890 | 0.2645 | 0.5285 | 0.0000 | 0.602 |
| 38 | 2.34 | 0.0952 | 0.2826 | 0.5647 | 0.0000 | 0.563 |
| 39 | 3.03 | 0.0173 | 0.0508 | 0.1014 | 0.0189 | 2.28 |
| 40 | 3.04 | 0.0177 | 0.0523 | 0.1044 | 0.0158 | 2.34 |
| 41 | 3.13 | 0.0346 | 0.1089 | 0.2189 | 0.0000 | 1.46 |
| 42 | 3.25 | 0.0302 | 0.0943 | 0.1895 | 0.0000 | 1.69 |
| 43 | 3.32 | 0.0310 | 0.0958 | 0.1923 | 0.0000 | 1.66 |
| 44 | 4.29 | 0.0219 | 0.0677 | 0.1357 | 0.0035 | 2.24 |
| 45 | 4.30 | 0.0185 | 0.0575 | 0.1154 | 0.0040 | 2.59 |
| 46 | 4.64 | 0.0227 | 0.0663 | 0.1323 | 0.0000 | 2.40 |
| 47 | 4.67 | 0.0174 | 0.0506 | 0.1009 | 0.0000 | 3.14 |
| 48 | 4.76 | 0.0244 | 0.0710 | 0.1415 | 0.0000 | 2.24 |
| 49 | 4.91 | 0.0378 | 0.1145 | 0.2292 | 0.0000 | 1.39 |
| 50 | 4.98 | 0.0328 | 0.0972 | 0.1942 | 0.0000 | 1.64 |
| 51 | 5.02 | 0.0396 | 0.1163 | 0.2322 | 0.0000 | 1.37 |
| 52 | 5.58 | 0.0170 | 0.0491 | 0.0979 | 0.0026 | 3.08 |
| 53 | 5.63 | 0.0237 | 0.0681 | 0.1358 | 0.0000 | 2.33 |
| 54 | 6.23 | 0.0041 | 0.0114 | 0.0226 | 0.0000 | 14.0 |
| 55 | 6.28 | 0.0055 | 0.0151 | 0.0300 | 0.0000 | 10.5 |
| 56 | 6.32 | 0.0089 | 0.0238 | 0.0471 | 0.0000 | 6.67 |
| 57 | 6.86 | 0.0036 | 0.0105 | 0.0209 | 0.1658 | 0.903 |
| 58 | 6.87 | 0.0035 | 0.0104 | 0.0207 | 0.1852 | 0.814 |
| 59 | 9.05 | 0.0036 | 0.0089 | 0.0173 | the rule fails | none |
| 60 | 9.12 | 0.0013 | 0.0031 | 0.0061 | the rule fails | none |

Over the whole mesh at 300 K, with the branches numbered by frequency and the means weighted by heat capacity:

| Branch | Mean THz | Heat capacity (kJ/(m³ K)) | Mean speed (km/s) | Mean width (THz) | Particle conductivity (mW/(m K)) |
| --- | --- | --- | --- | --- | --- |
| 1 | 0.49 | 22.7 | 0.700 | 0.0286 | 39.0 |
| 2 | 0.55 | 22.7 | 0.709 | 0.0293 | 47.2 |
| 3 | 0.62 | 22.7 | 0.578 | 0.0318 | 29.8 |
| 4 | 0.68 | 22.8 | 0.414 | 0.0318 | 9.0 |
| 5 | 0.73 | 22.8 | 0.445 | 0.0360 | 10.5 |
| 6 | 0.78 | 22.8 | 0.389 | 0.0356 | 8.1 |
| 7 | 0.83 | 22.8 | 0.386 | 0.0341 | 7.8 |
| 8 | 0.87 | 22.8 | 0.354 | 0.0382 | 5.7 |
| 9 | 0.90 | 22.8 | 0.381 | 0.0375 | 7.2 |
| 10 | 0.94 | 22.8 | 0.396 | 0.0357 | 7.9 |
| 11 | 0.99 | 22.8 | 0.483 | 0.0372 | 10.9 |
| 12 | 1.03 | 22.8 | 0.373 | 0.0418 | 6.2 |
| 13 | 1.07 | 22.8 | 0.390 | 0.0436 | 6.6 |
| 14 | 1.11 | 22.8 | 0.442 | 0.0490 | 9.1 |
| 15 | 1.17 | 22.7 | 0.302 | 0.0597 | 5.1 |
| 16 | 1.23 | 22.7 | 0.300 | 0.0634 | 5.3 |
| 17 | 1.28 | 22.7 | 0.259 | 0.0589 | 2.6 |
| 18 | 1.31 | 22.7 | 0.217 | 0.0628 | 1.6 |
| 19 | 1.33 | 22.7 | 0.256 | 0.0595 | 2.1 |
| 20 | 1.36 | 22.7 | 0.352 | 0.0617 | 4.0 |
| 21 | 1.40 | 22.7 | 0.344 | 0.0659 | 4.1 |
| 22 | 1.42 | 22.7 | 0.327 | 0.0530 | 4.1 |
| 23 | 1.45 | 22.7 | 0.282 | 0.0498 | 3.3 |
| 24 | 1.49 | 22.7 | 0.278 | 0.0589 | 2.5 |
| 25 | 1.55 | 22.7 | 0.246 | 0.0616 | 2.2 |
| 26 | 1.59 | 22.7 | 0.388 | 0.0666 | 4.9 |
| 27 | 1.63 | 22.7 | 0.269 | 0.0699 | 1.8 |
| 28 | 1.71 | 22.7 | 0.316 | 0.0718 | 2.0 |
| 29 | 1.76 | 22.7 | 0.438 | 0.0764 | 4.1 |
| 30 | 1.81 | 22.7 | 0.365 | 0.0852 | 2.4 |
| 31 | 1.87 | 22.6 | 0.585 | 0.1319 | 3.9 |
| 32 | 1.92 | 22.6 | 0.451 | 0.1304 | 2.3 |
| 33 | 1.96 | 22.6 | 0.503 | 0.1637 | 3.1 |
| 34 | 2.02 | 22.6 | 0.421 | 0.1472 | 2.5 |
| 35 | 2.07 | 22.6 | 0.286 | 0.1234 | 1.4 |
| 36 | 2.13 | 22.6 | 0.326 | 0.1049 | 1.5 |
| 37 | 2.19 | 22.6 | 0.373 | 0.1916 | 1.3 |
| 38 | 2.22 | 22.6 | 0.338 | 0.1792 | 1.1 |
| 39 | 2.94 | 22.4 | 0.187 | 0.0998 | 0.6 |
| 40 | 2.97 | 22.4 | 0.242 | 0.0871 | 1.0 |
| 41 | 3.37 | 22.3 | 0.703 | 0.1116 | 6.0 |
| 42 | 3.44 | 22.2 | 0.677 | 0.1031 | 6.0 |
| 43 | 3.51 | 22.2 | 0.591 | 0.0986 | 5.4 |
| 44 | 4.14 | 22.0 | 0.687 | 0.0764 | 9.9 |
| 45 | 4.18 | 22.0 | 0.583 | 0.0779 | 8.0 |
| 46 | 4.29 | 21.9 | 0.841 | 0.0805 | 12.1 |
| 47 | 4.48 | 21.9 | 0.458 | 0.1007 | 5.3 |
| 48 | 4.50 | 21.9 | 0.523 | 0.0955 | 7.3 |
| 49 | 5.27 | 21.5 | 0.649 | 0.1131 | 5.7 |
| 50 | 5.30 | 21.5 | 0.609 | 0.1107 | 5.1 |
| 51 | 5.39 | 21.4 | 0.780 | 0.1207 | 7.6 |
| 52 | 5.60 | 21.3 | 0.450 | 0.0719 | 4.5 |
| 53 | 5.64 | 21.3 | 0.390 | 0.0828 | 3.5 |
| 54 | 6.11 | 21.1 | 0.472 | 0.0330 | 8.0 |
| 55 | 6.13 | 21.1 | 0.447 | 0.0353 | 7.3 |
| 56 | 6.15 | 21.1 | 0.498 | 0.0378 | 8.0 |
| 57 | 6.90 | 20.6 | 0.090 | 0.2461 | 0.1 |
| 58 | 6.92 | 20.6 | 0.100 | 0.2359 | 0.1 |
| 59 | 9.06 | 19.2 | 0.045 | the rule fails | 0.0 |
| 60 | 9.09 | 19.2 | 0.071 | the rule fails | 0.0 |

The heat capacity comes to 1.33 MJ/(m³ K), and the last column to 0.386 W/(m K). The mean mode moves at 0.41 km/s and has a width of 0.11 THz, against a mean spacing between branches of 9.12/60 = 0.15 THz. Weighted by the particle conductivity, the median speed is 0.82 km/s, the median lifetime 4.4 ps and the median mean free path 2.6 nm.

#### The conductivity

Conductivities are in W/(m K). x, y and z are the Cartesian axes in which the conventional cell's unit vectors are a = (1.000, 0.000, 0.000), b = (0.000, 1.000, 0.000), c = (−0.079, 0.000, 0.997).

| T (K) | xx | yy | zz | yz | xz | xy | Mean as particles | Mean between branches | Mean in total | Width ÷ frequency, capped at 100%, mean by heat capacity |
| --- | --- | --- | --- | --- | --- | --- | --- | --- | --- | --- |
| 50 | 1.637 | 2.682 | 1.477 | 0.000 | −0.509 | 0.000 | 1.848 | 0.084 | 1.932 | 0.7% |
| 100 | 0.888 | 1.845 | 0.778 | 0.000 | −0.300 | 0.000 | 1.051 | 0.119 | 1.170 | 1.4% |
| 150 | 0.642 | 1.415 | 0.556 | 0.000 | −0.221 | 0.000 | 0.739 | 0.132 | 0.871 | 2.0% |
| 200 | 0.518 | 1.149 | 0.446 | 0.000 | −0.179 | 0.000 | 0.568 | 0.136 | 0.704 | 2.6% |
| 300 | 0.389 | 0.845 | 0.334 | 0.000 | −0.131 | 0.000 | 0.386 | 0.137 | 0.523 | 3.8% |
| 400 | 0.321 | 0.680 | 0.278 | 0.000 | −0.103 | 0.000 | 0.291 | 0.135 | 0.426 | 5.0% |
| 500 | 0.278 | 0.576 | 0.244 | 0.000 | −0.083 | 0.000 | 0.234 | 0.132 | 0.366 | 6.3% |
| 600 | 0.249 | 0.505 | 0.221 | 0.000 | −0.068 | 0.000 | 0.195 | 0.130 | 0.325 | 7.5% |
| 750 | 0.219 | 0.433 | 0.199 | 0.000 | −0.050 | 0.000 | 0.156 | 0.127 | 0.284 | 9.4% |
| 900 | 0.198 | 0.384 | 0.184 | 0.000 | −0.036 | 0.000 | 0.131 | 0.125 | 0.256 | 11.2% |

At 300 K the principal values are 0.228, 0.495 and 0.845, and the terms between branches give 26% of the mean. From 300 to 600 K the mean goes as T to the power −0.69, where particles with a classical heat capacity would give −1. The value at 50 K hangs on few modes, and is the least sure.

With the heat capacity C, the mean conductivity gives the diffusivity κ/C, which sets how fast a change of temperature spreads, and the effusivity √(κC), which sets how much heat a surface takes up.

| T (K) | κ (W/(m K)) | C (MJ/(m³ K)) | Diffusivity (mm²/s) | Effusivity (W √s/(m² K)) |
| --- | --- | --- | --- | --- |
| 100 | 1.17 | 1.14 | 1.03 | 1150 |
| 300 | 0.523 | 1.33 | 0.392 | 840 |
| 600 | 0.325 | 1.36 | 0.239 | 660 |

#### Which phonons carry it

| Frequency (THz) | Particle conductivity at 300 K (mW/(m K)) |
| --- | --- |
| 0.00 to 0.46 | 76.6 |
| 0.46 to 0.91 | 87.7 |
| 0.91 to 1.37 | 60.0 |
| 1.37 to 1.83 | 33.7 |
| 1.83 to 2.28 | 15.9 |
| 2.28 to 2.74 | 0.2 |
| 2.74 to 3.19 | 2.1 |
| 3.19 to 3.65 | 11.1 |
| 3.65 to 4.11 | 17.5 |
| 4.11 to 4.56 | 22.6 |
| 4.56 to 5.02 | 8.1 |
| 5.02 to 5.48 | 14.3 |
| 5.48 to 5.93 | 13.5 |
| 5.93 to 6.39 | 22.0 |
| 6.39 to 6.84 | 0.0 |
| 6.84 to 7.30 | 0.1 |
| 7.30 to 7.76 | 0.0 |
| 7.76 to 8.21 | 0.0 |
| 8.21 to 8.67 | 0.0 |
| 8.67 to 9.13 | 0.0 |

| Mean free path up to (nm) | Share of the particle conductivity |
| --- | --- |
| 0.24 | 0.3% |
| 0.48 | 1.6% |
| 0.96 | 8.4% |
| 1.9 | 29.0% |
| 3.9 | 64.0% |
| 7.7 | 79.2% |
| 15 | 86.0% |
| 31 | 90.9% |
| 62 | 97.8% |
| 124 | 98.8% |

Walls a distance L apart add a rate of about v/L to each mode. This is the mean conductivity with them, taking the terms between branches as unchanged, beside that of an isotopically pure crystal.

| T (K) | Large crystal | L = 10 nm | L = 30 nm | L = 100 nm | L = 1,000 nm | No isotopes |
| --- | --- | --- | --- | --- | --- | --- |
| 100 | 1.17 | 0.625 | 0.837 | 1.00 | 1.14 | 1.18 |
| 300 | 0.523 | 0.408 | 0.463 | 0.497 | 0.519 | 0.526 |
| 600 | 0.325 | 0.286 | 0.306 | 0.318 | 0.324 | 0.327 |

#### Convergence

At 300 K, as means over directions in W/(m K):

| Run | Wave vectors | Range of the constants (Å) | As particles | Between branches | Total |
| --- | --- | --- | --- | --- | --- |
| Main | 360 | 6.93 | 0.386 | 0.137 | 0.523 |
| Coarser mesh | 140 | 6.93 | 0.417 | 0.115 | 0.532 |
| Coarser mesh and shorter range | 140 | 5.68 | 0.400 | 0.115 | 0.515 |

The runs' differences give an error bar on the mean at 300 K. Where the finer mesh gives more, what a mesh misses is taken to go as its spacing.

| Source | Arithmetic | Change (W/(m K)) |
| --- | --- | --- |
| Mesh | 0.532 − 0.523 | 0.009 |
| Range of the constants | 0.515 − 0.532 | −0.017 |

The root of the sum of their squares is 0.019 W/(m K).

A finite mesh misses the longest sound waves, and relaxation times treat collisions that keep the crystal momentum as if they resisted the flow. Both tend to make the value too low, and leaving out four-phonon scattering and defects makes it too high.

### Ordering F2-186

The structure (40 atoms in the primitive cell) is at rest in the potential, and its harmonic constants come from a supercell of 1360 atoms.

#### How anharmonic it is

Six supercells were drawn at each temperature from the harmonic phonons' own distribution of displacements, with zero-point motion and without modes under 0.3 THz. The measure is the rms of the force that the harmonic constants miss, over the rms of the whole force. The test's supercell is smaller than the phonons', and has harmonic constants of its own. Perturbation theory is taken here to be rough where that passes 0.4.

| T (K) | All atoms | Au | Cl | I |
| --- | --- | --- | --- | --- |
| 100 | 0.208 | 0.224 | 0.183 | 0.193 |
| 300 | 0.360 | 0.400 | 0.315 | 0.297 |
| 600 | 0.582 | 0.646 | 0.502 | 0.442 |

#### Third-order force constants

Each atom of the primitive cell was moved by ±0.03 Å along each axis, together with each atom within 7.04 Å of it, in a supercell of 160 atoms. That took 65,304 supercells. From the force F on a third atom, Φ = −[F(+,+) − F(+,−) − F(−,+) + F(−,−)]/(4h²), where h is the step. The constants were kept for the 40,504 ordered sets of three atoms, the first in the primitive cell, that all lie within that range of one another. They should not depend on the order of the three, and averaging over the orders changed them by 0.46%. They should also sum to zero over any one atom, since moving the whole crystal costs nothing. The cut-off breaks that rule slightly, and restoring it changed them by 0.33%.

#### Widths

A mode decays into two others, or merges with one, at a rate given by the golden rule, and its width is that rate over 2π. The sum runs over a mesh of 125 wave vectors, of which 63 are distinct, with tetrahedra for the conservation of energy. Natural isotopes add a width that doesn't depend on temperature. Widths here are full widths in THz, and a lifetime is τ = 1/(2π × width). These are the optical modes at Γ. The rule fails for a mode that is wider than its frequency, and overstates the isotopes' width in a flat branch. No separate long-range electric term is added to the phonons, so the splitting of longitudinal from transverse optical modes is missing at Γ and rough near it.

| Mode | THz | Width at 100 K | 300 K | 600 K | From isotopes | Lifetime at 300 K (ps) |
| --- | --- | --- | --- | --- | --- | --- |
| 4 | 0.50 | 0.0057 | 0.0177 | 0.0354 | 0.0000 | 9.01 |
| 5 | 0.60 | 0.0064 | 0.0199 | 0.0399 | 0.0000 | 8.00 |
| 6 | 0.66 | 0.0064 | 0.0197 | 0.0396 | 0.0000 | 8.07 |
| 7 | 0.70 | 0.0060 | 0.0188 | 0.0377 | 0.0000 | 8.48 |
| 8 | 0.71 | 0.0066 | 0.0205 | 0.0412 | 0.0000 | 7.75 |
| 9 | 0.77 | 0.0091 | 0.0285 | 0.0573 | 0.0000 | 5.59 |
| 10 | 0.78 | 0.0092 | 0.0284 | 0.0570 | 0.0000 | 5.60 |
| 11 | 0.81 | 0.0088 | 0.0273 | 0.0548 | 0.0000 | 5.82 |
| 12 | 0.82 | 0.0091 | 0.0280 | 0.0561 | 0.0000 | 5.69 |
| 13 | 0.85 | 0.0073 | 0.0225 | 0.0451 | 0.0000 | 7.07 |
| 14 | 0.85 | 0.0115 | 0.0357 | 0.0716 | 0.0000 | 4.46 |
| 15 | 0.86 | 0.0097 | 0.0301 | 0.0605 | 0.0000 | 5.28 |
| 16 | 0.88 | 0.0114 | 0.0353 | 0.0708 | 0.0000 | 4.51 |
| 17 | 0.89 | 0.0124 | 0.0386 | 0.0775 | 0.0000 | 4.12 |
| 18 | 0.89 | 0.0105 | 0.0338 | 0.0681 | 0.0000 | 4.71 |
| 19 | 0.91 | 0.0120 | 0.0376 | 0.0755 | 0.0000 | 4.24 |
| 20 | 0.93 | 0.0134 | 0.0415 | 0.0834 | 0.0000 | 3.83 |
| 21 | 0.93 | 0.0098 | 0.0303 | 0.0607 | 0.0000 | 5.26 |
| 22 | 0.96 | 0.0172 | 0.0536 | 0.1077 | 0.0000 | 2.97 |
| 23 | 0.97 | 0.0154 | 0.0477 | 0.0958 | 0.0000 | 3.33 |
| 24 | 1.01 | 0.0055 | 0.0168 | 0.0337 | 0.0000 | 9.46 |
| 25 | 1.04 | 0.0074 | 0.0228 | 0.0458 | 0.0000 | 6.97 |
| 26 | 1.05 | 0.0096 | 0.0299 | 0.0600 | 0.0000 | 5.32 |
| 27 | 1.07 | 0.0080 | 0.0248 | 0.0497 | 0.0000 | 6.43 |
| 28 | 1.10 | 0.0156 | 0.0472 | 0.0945 | 0.0000 | 3.37 |
| 29 | 1.18 | 0.0205 | 0.0622 | 0.1246 | 0.0000 | 2.56 |
| 30 | 1.20 | 0.0218 | 0.0661 | 0.1324 | 0.0000 | 2.41 |
| 31 | 1.23 | 0.0126 | 0.0383 | 0.0768 | 0.0000 | 4.15 |
| 32 | 1.29 | 0.0121 | 0.0383 | 0.0770 | 0.0000 | 4.16 |
| 33 | 1.30 | 0.0097 | 0.0295 | 0.0590 | 0.0000 | 5.40 |
| 34 | 1.33 | 0.0295 | 0.0904 | 0.1811 | 0.0000 | 1.76 |
| 35 | 1.33 | 0.0428 | 0.1314 | 0.2634 | 0.0000 | 1.21 |
| 36 | 1.35 | 0.0219 | 0.0670 | 0.1343 | 0.0000 | 2.37 |
| 37 | 1.37 | 0.0149 | 0.0459 | 0.0920 | 0.0000 | 3.47 |
| 38 | 1.38 | 0.0274 | 0.0838 | 0.1679 | 0.0000 | 1.90 |
| 39 | 1.40 | 0.0346 | 0.1059 | 0.2122 | 0.0000 | 1.50 |
| 40 | 1.41 | 0.0645 | 0.1974 | 0.3956 | 0.0000 | 0.806 |
| 41 | 1.44 | 0.0251 | 0.0766 | 0.1534 | 0.0000 | 2.08 |
| 42 | 1.45 | 0.0190 | 0.0576 | 0.1154 | 0.0000 | 2.76 |
| 43 | 1.48 | 0.0356 | 0.1079 | 0.2161 | 0.0000 | 1.47 |
| 44 | 1.49 | 0.0353 | 0.1129 | 0.2279 | 0.0000 | 1.41 |
| 45 | 1.50 | 0.0396 | 0.1242 | 0.2499 | 0.0000 | 1.28 |
| 46 | 1.52 | 0.0381 | 0.1161 | 0.2326 | 0.0000 | 1.37 |
| 47 | 1.53 | 0.0480 | 0.1463 | 0.2930 | 0.0000 | 1.09 |
| 48 | 1.53 | 0.0306 | 0.0928 | 0.1859 | 0.0000 | 1.71 |
| 49 | 1.54 | 0.0488 | 0.1486 | 0.2977 | 0.0000 | 1.07 |
| 50 | 1.55 | 0.0282 | 0.0861 | 0.1725 | 0.0000 | 1.85 |
| 51 | 1.57 | 0.0236 | 0.0715 | 0.1432 | 0.0000 | 2.23 |
| 52 | 1.58 | 0.0293 | 0.0893 | 0.1790 | 0.0000 | 1.78 |
| 53 | 1.61 | 0.0523 | 0.1583 | 0.3170 | 0.0000 | 1.01 |
| 54 | 1.62 | 0.0325 | 0.0989 | 0.1980 | 0.0000 | 1.61 |
| 55 | 1.63 | 0.0461 | 0.1396 | 0.2795 | 0.0000 | 1.14 |
| 56 | 1.65 | 0.0596 | 0.1798 | 0.3599 | 0.0000 | 0.885 |
| 57 | 1.68 | 0.0358 | 0.1081 | 0.2164 | 0.0000 | 1.47 |
| 58 | 1.69 | 0.0302 | 0.0912 | 0.1824 | 0.0000 | 1.75 |
| 59 | 1.71 | 0.0299 | 0.0900 | 0.1802 | 0.0000 | 1.77 |
| 60 | 1.72 | 0.0340 | 0.1022 | 0.2044 | 0.0000 | 1.56 |
| 61 | 1.76 | 0.0331 | 0.0997 | 0.1995 | 0.0000 | 1.60 |
| 62 | 1.77 | 0.0412 | 0.1242 | 0.2486 | 0.0000 | 1.28 |
| 63 | 1.80 | 0.0344 | 0.1035 | 0.2071 | 0.0000 | 1.54 |
| 64 | 1.81 | 0.0384 | 0.1155 | 0.2310 | 0.0000 | 1.38 |
| 65 | 1.87 | 0.0228 | 0.0684 | 0.1368 | 0.0000 | 2.33 |
| 66 | 1.92 | 0.0251 | 0.0753 | 0.1506 | 0.0000 | 2.11 |
| 67 | 1.94 | 0.0124 | 0.0378 | 0.0757 | 0.0000 | 4.21 |
| 68 | 1.98 | 0.0196 | 0.0587 | 0.1174 | 0.0000 | 2.71 |
| 69 | 1.99 | 0.0217 | 0.0651 | 0.1303 | 0.0000 | 2.44 |
| 70 | 2.03 | 0.0356 | 0.1065 | 0.2130 | 0.0000 | 1.49 |
| 71 | 2.08 | 0.0406 | 0.1220 | 0.2440 | 0.0000 | 1.30 |
| 72 | 2.21 | 0.0877 | 0.2661 | 0.5331 | 0.0000 | 0.598 |
| 73 | 2.27 | 0.0793 | 0.2382 | 0.4766 | 0.0000 | 0.668 |
| 74 | 2.34 | 0.0829 | 0.2460 | 0.4915 | 0.0000 | 0.647 |
| 75 | 2.37 | 0.1006 | 0.2978 | 0.5948 | 0.0019 | 0.531 |
| 76 | 2.50 | 0.0615 | 0.1815 | 0.3626 | 0.0422 | 0.711 |
| 77 | 2.52 | 0.1257 | 0.3694 | 0.7374 | 0.0006 | 0.430 |
| 78 | 2.77 | 0.0152 | 0.0452 | 0.0903 | 0.4514 | 0.320 |
| 79 | 2.85 | 0.0163 | 0.0491 | 0.0982 | the rule fails | none |
| 80 | 3.16 | 0.0324 | 0.0999 | 0.2003 | 0.0000 | 1.59 |
| 81 | 3.20 | 0.0349 | 0.1071 | 0.2148 | 0.0000 | 1.49 |
| 82 | 3.24 | 0.0152 | 0.0445 | 0.0888 | 0.0571 | 1.57 |
| 83 | 3.44 | 0.0234 | 0.0712 | 0.1428 | 0.0000 | 2.23 |
| 84 | 3.53 | 0.0233 | 0.0691 | 0.1381 | 0.0000 | 2.30 |
| 85 | 3.70 | 0.0283 | 0.0882 | 0.1772 | 0.0000 | 1.80 |
| 86 | 3.76 | 0.0276 | 0.0861 | 0.1730 | 0.0000 | 1.85 |
| 87 | 3.76 | 0.0302 | 0.0937 | 0.1882 | 0.0000 | 1.70 |
| 88 | 3.81 | 0.0305 | 0.0942 | 0.1891 | 0.0000 | 1.69 |
| 89 | 3.83 | 0.0309 | 0.0947 | 0.1899 | 0.0000 | 1.68 |
| 90 | 4.00 | 0.0198 | 0.0597 | 0.1196 | 0.0000 | 2.66 |
| 91 | 4.04 | 0.0220 | 0.0658 | 0.1317 | 0.0000 | 2.42 |
| 92 | 4.59 | 0.0355 | 0.1211 | 0.2457 | 0.0047 | 1.27 |
| 93 | 4.64 | 0.0321 | 0.0981 | 0.1967 | 0.0012 | 1.60 |
| 94 | 4.64 | 0.0300 | 0.0956 | 0.1926 | 0.0023 | 1.62 |
| 95 | 4.69 | 0.0167 | 0.0488 | 0.0973 | 0.0000 | 3.26 |
| 96 | 4.76 | 0.0216 | 0.0633 | 0.1263 | 0.0000 | 2.51 |
| 97 | 4.97 | 0.0347 | 0.1040 | 0.2081 | 0.0000 | 1.53 |
| 98 | 5.00 | 0.0353 | 0.1071 | 0.2146 | 0.0000 | 1.49 |
| 99 | 5.17 | 0.0136 | 0.0401 | 0.0800 | 0.0010 | 3.88 |
| 100 | 5.21 | 0.0216 | 0.0631 | 0.1260 | 0.0008 | 2.49 |
| 101 | 5.29 | 0.0280 | 0.0820 | 0.1637 | 0.0042 | 1.85 |
| 102 | 5.68 | 0.0283 | 0.0797 | 0.1583 | 0.0070 | 1.84 |
| 103 | 5.69 | 0.0285 | 0.0796 | 0.1582 | 0.0074 | 1.83 |
| 104 | 5.85 | 0.0227 | 0.0626 | 0.1242 | 0.0000 | 2.54 |
| 105 | 5.87 | 0.0220 | 0.0606 | 0.1202 | 0.0000 | 2.63 |
| 106 | 5.89 | 0.0227 | 0.0625 | 0.1239 | 0.0000 | 2.55 |
| 107 | 5.92 | 0.0221 | 0.0608 | 0.1205 | 0.0000 | 2.62 |
| 108 | 6.03 | 0.0201 | 0.0588 | 0.1175 | 0.0001 | 2.70 |
| 109 | 6.14 | 0.0107 | 0.0298 | 0.0592 | 0.0001 | 5.32 |
| 110 | 6.21 | 0.0111 | 0.0307 | 0.0609 | 0.0000 | 5.18 |
| 111 | 6.30 | 0.0101 | 0.0271 | 0.0537 | 0.0000 | 5.86 |
| 112 | 6.38 | 0.0085 | 0.0235 | 0.0467 | 0.0000 | 6.76 |
| 113 | 6.71 | 0.0409 | 0.1267 | 0.2544 | 0.0000 | 1.26 |
| 114 | 6.85 | 0.0108 | 0.0289 | 0.0571 | the rule fails | none |
| 115 | 6.89 | 0.0157 | 0.0413 | 0.0814 | the rule fails | none |
| 116 | 7.39 | 0.2048 | 0.7127 | 1.4501 | the rule fails | none |
| 117 | 8.88 | 0.2743 | 0.7158 | 1.4085 | the rule fails | none |
| 118 | 9.04 | 0.0008 | 0.0019 | 0.0038 | the rule fails | none |
| 119 | 9.11 | 0.0009 | 0.0022 | 0.0043 | the rule fails | none |
| 120 | 9.65 | 0.0085 | 0.0234 | 0.0464 | the rule fails | none |

Over the whole mesh at 300 K, with the branches numbered by frequency and the means weighted by heat capacity:

| Branch | Mean THz | Heat capacity (kJ/(m³ K)) | Mean speed (km/s) | Mean width (THz) | Particle conductivity (mW/(m K)) |
| --- | --- | --- | --- | --- | --- |
| 1 | 0.37 | 11.2 | 0.695 | 0.0196 | 26.5 |
| 2 | 0.40 | 11.2 | 0.715 | 0.0238 | 25.8 |
| 3 | 0.49 | 11.2 | 0.556 | 0.0257 | 18.7 |
| 4 | 0.54 | 11.3 | 0.374 | 0.0277 | 4.8 |
| 5 | 0.59 | 11.3 | 0.334 | 0.0278 | 4.4 |
| 6 | 0.62 | 11.3 | 0.306 | 0.0297 | 2.7 |
| 7 | 0.66 | 11.3 | 0.329 | 0.0340 | 2.6 |
| 8 | 0.69 | 11.3 | 0.331 | 0.0356 | 2.7 |
| 9 | 0.72 | 11.3 | 0.306 | 0.0350 | 2.1 |
| 10 | 0.74 | 11.3 | 0.277 | 0.0367 | 1.6 |
| 11 | 0.77 | 11.3 | 0.259 | 0.0344 | 1.6 |
| 12 | 0.79 | 11.3 | 0.235 | 0.0333 | 1.3 |
| 13 | 0.81 | 11.3 | 0.242 | 0.0357 | 1.3 |
| 14 | 0.83 | 11.3 | 0.261 | 0.0406 | 1.4 |
| 15 | 0.85 | 11.3 | 0.239 | 0.0372 | 1.2 |
| 16 | 0.87 | 11.3 | 0.238 | 0.0402 | 1.1 |
| 17 | 0.89 | 11.3 | 0.231 | 0.0480 | 1.0 |
| 18 | 0.91 | 11.3 | 0.244 | 0.0453 | 1.2 |
| 19 | 0.93 | 11.3 | 0.240 | 0.0493 | 0.9 |
| 20 | 0.94 | 11.3 | 0.279 | 0.0471 | 1.3 |
| 21 | 0.96 | 11.3 | 0.259 | 0.0486 | 1.1 |
| 22 | 0.98 | 11.3 | 0.253 | 0.0445 | 1.1 |
| 23 | 1.00 | 11.3 | 0.260 | 0.0452 | 1.2 |
| 24 | 1.02 | 11.3 | 0.301 | 0.0446 | 1.7 |
| 25 | 1.04 | 11.3 | 0.286 | 0.0451 | 1.5 |
| 26 | 1.07 | 11.3 | 0.281 | 0.0457 | 1.5 |
| 27 | 1.10 | 11.3 | 0.313 | 0.0432 | 1.9 |
| 28 | 1.13 | 11.3 | 0.357 | 0.0457 | 2.3 |
| 29 | 1.15 | 11.3 | 0.419 | 0.0478 | 2.8 |
| 30 | 1.19 | 11.3 | 0.424 | 0.0431 | 3.6 |
| 31 | 1.23 | 11.3 | 0.411 | 0.0563 | 2.2 |
| 32 | 1.26 | 11.3 | 0.246 | 0.0492 | 1.1 |
| 33 | 1.28 | 11.3 | 0.207 | 0.0467 | 0.7 |
| 34 | 1.29 | 11.2 | 0.246 | 0.0682 | 0.8 |
| 35 | 1.31 | 11.2 | 0.277 | 0.0672 | 0.9 |
| 36 | 1.33 | 11.2 | 0.270 | 0.0678 | 0.8 |
| 37 | 1.34 | 11.2 | 0.295 | 0.0663 | 1.1 |
| 38 | 1.35 | 11.2 | 0.302 | 0.0623 | 1.1 |
| 39 | 1.36 | 11.2 | 0.295 | 0.0658 | 1.1 |
| 40 | 1.38 | 11.2 | 0.245 | 0.0678 | 0.8 |
| 41 | 1.39 | 11.2 | 0.267 | 0.0658 | 0.8 |
| 42 | 1.40 | 11.2 | 0.260 | 0.0650 | 0.8 |
| 43 | 1.42 | 11.2 | 0.260 | 0.0633 | 0.8 |
| 44 | 1.44 | 11.2 | 0.273 | 0.0678 | 0.9 |
| 45 | 1.45 | 11.2 | 0.270 | 0.0705 | 1.0 |
| 46 | 1.47 | 11.2 | 0.245 | 0.0703 | 0.8 |
| 47 | 1.50 | 11.2 | 0.217 | 0.0790 | 0.5 |
| 48 | 1.51 | 11.2 | 0.227 | 0.0793 | 0.6 |
| 49 | 1.53 | 11.2 | 0.206 | 0.0662 | 0.6 |
| 50 | 1.55 | 11.2 | 0.233 | 0.0705 | 0.7 |
| 51 | 1.58 | 11.2 | 0.282 | 0.0730 | 0.9 |
| 52 | 1.60 | 11.2 | 0.221 | 0.0742 | 0.7 |
| 53 | 1.63 | 11.2 | 0.246 | 0.0816 | 0.8 |
| 54 | 1.65 | 11.2 | 0.254 | 0.0837 | 0.8 |
| 55 | 1.67 | 11.2 | 0.252 | 0.0803 | 0.6 |
| 56 | 1.70 | 11.2 | 0.334 | 0.0872 | 1.0 |
| 57 | 1.72 | 11.2 | 0.325 | 0.0882 | 1.0 |
| 58 | 1.74 | 11.2 | 0.316 | 0.1058 | 0.7 |
| 59 | 1.76 | 11.2 | 0.338 | 0.1182 | 0.7 |
| 60 | 1.79 | 11.2 | 0.316 | 0.1160 | 0.6 |
| 61 | 1.82 | 11.2 | 0.305 | 0.1394 | 0.5 |
| 62 | 1.84 | 11.2 | 0.341 | 0.1682 | 0.5 |
| 63 | 1.86 | 11.2 | 0.368 | 0.1535 | 0.6 |
| 64 | 1.87 | 11.2 | 0.356 | 0.1478 | 0.6 |
| 65 | 1.90 | 11.2 | 0.382 | 0.1544 | 0.7 |
| 66 | 1.92 | 11.2 | 0.273 | 0.1236 | 0.5 |
| 67 | 1.94 | 11.2 | 0.257 | 0.1287 | 0.5 |
| 68 | 1.96 | 11.2 | 0.290 | 0.1419 | 0.5 |
| 69 | 1.99 | 11.2 | 0.347 | 0.1493 | 0.6 |
| 70 | 2.03 | 11.2 | 0.248 | 0.0910 | 0.5 |
| 71 | 2.11 | 11.2 | 0.260 | 0.1160 | 0.4 |
| 72 | 2.18 | 11.2 | 0.222 | 0.2603 | 0.1 |
| 73 | 2.21 | 11.2 | 0.258 | 0.2357 | 0.2 |
| 74 | 2.30 | 11.2 | 0.226 | 0.3203 | 0.1 |
| 75 | 2.35 | 11.2 | 0.126 | 0.2856 | 0.0 |
| 76 | 2.49 | 11.1 | 0.112 | 0.2857 | 0.0 |
| 77 | 2.51 | 11.1 | 0.034 | 0.2814 | 0.0 |
| 78 | 2.77 | 11.1 | 0.033 | 0.4513 | 0.0 |
| 79 | 2.85 | 11.1 | 0.037 | the rule fails | 0.0 |
| 80 | 3.19 | 11.0 | 0.213 | 0.1401 | 0.5 |
| 81 | 3.25 | 11.0 | 0.333 | 0.1181 | 0.9 |
| 82 | 3.29 | 11.0 | 0.308 | 0.1051 | 0.8 |
| 83 | 3.44 | 11.0 | 0.329 | 0.0868 | 1.0 |
| 84 | 3.49 | 11.0 | 0.361 | 0.0857 | 1.3 |
| 85 | 3.58 | 11.0 | 0.357 | 0.0922 | 1.3 |
| 86 | 3.62 | 11.0 | 0.539 | 0.0939 | 2.6 |
| 87 | 3.72 | 11.0 | 0.149 | 0.0964 | 0.6 |
| 88 | 3.91 | 10.9 | 0.622 | 0.0767 | 3.9 |
| 89 | 3.95 | 10.9 | 0.241 | 0.0711 | 1.0 |
| 90 | 4.07 | 10.9 | 0.548 | 0.0724 | 4.3 |
| 91 | 4.10 | 10.9 | 0.739 | 0.0798 | 4.6 |
| 92 | 4.51 | 10.8 | 0.853 | 0.0899 | 6.7 |
| 93 | 4.54 | 10.8 | 0.639 | 0.0806 | 4.2 |
| 94 | 4.62 | 10.8 | 0.142 | 0.1084 | 0.2 |
| 95 | 4.68 | 10.8 | 0.156 | 0.0918 | 0.2 |
| 96 | 4.73 | 10.8 | 0.272 | 0.0870 | 0.5 |
| 97 | 5.06 | 10.7 | 0.380 | 0.1008 | 1.1 |
| 98 | 5.09 | 10.7 | 0.461 | 0.1115 | 1.4 |
| 99 | 5.21 | 10.7 | 0.386 | 0.0898 | 1.5 |
| 100 | 5.24 | 10.6 | 0.295 | 0.0864 | 0.9 |
| 101 | 5.32 | 10.6 | 0.425 | 0.0996 | 1.5 |
| 102 | 5.61 | 10.6 | 0.776 | 0.1051 | 3.9 |
| 103 | 5.64 | 10.6 | 0.477 | 0.0870 | 2.9 |
| 104 | 5.75 | 10.5 | 0.245 | 0.0705 | 0.9 |
| 105 | 5.78 | 10.5 | 0.395 | 0.0709 | 1.6 |
| 106 | 5.98 | 10.5 | 0.223 | 0.0635 | 0.8 |
| 107 | 6.04 | 10.5 | 0.320 | 0.0479 | 1.6 |
| 108 | 6.08 | 10.4 | 0.394 | 0.0493 | 2.5 |
| 109 | 6.15 | 10.4 | 0.178 | 0.0354 | 0.6 |
| 110 | 6.19 | 10.4 | 0.113 | 0.0353 | 0.2 |
| 111 | 6.28 | 10.4 | 0.234 | 0.0253 | 1.3 |
| 112 | 6.34 | 10.4 | 0.223 | 0.0269 | 1.1 |
| 113 | 6.72 | 10.3 | 0.038 | 1.2023 | 0.0 |
| 114 | 6.86 | 10.2 | 0.031 | the rule fails | 0.0 |
| 115 | 6.90 | 10.2 | 0.036 | the rule fails | 0.0 |
| 116 | 7.40 | 10.1 | 0.038 | the rule fails | 0.0 |
| 117 | 8.88 | 9.6 | 0.009 | the rule fails | 0.0 |
| 118 | 9.04 | 9.5 | 0.024 | the rule fails | 0.0 |
| 119 | 9.11 | 9.5 | 0.011 | the rule fails | 0.0 |
| 120 | 9.66 | 9.3 | 0.021 | the rule fails | 0.0 |

The heat capacity comes to 1.32 MJ/(m³ K), and the last column to 0.214 W/(m K). The mean mode moves at 0.29 km/s and has a width of 0.31 THz, against a mean spacing between branches of 9.66/120 = 0.081 THz. Weighted by the particle conductivity, the median speed is 0.75 km/s, the median lifetime 4.3 ps and the median mean free path 2.2 nm.

#### The conductivity

Conductivities are in W/(m K). x, y and z are the Cartesian axes in which the conventional cell's unit vectors are a = (1.000, 0.002, 0.001), b = (−0.423, 0.906, −0.002), c = (−0.197, −0.167, 0.966).

| T (K) | xx | yy | zz | yz | xz | xy | Mean as particles | Mean between branches | Mean in total | Width ÷ frequency, capped at 100%, mean by heat capacity |
| --- | --- | --- | --- | --- | --- | --- | --- | --- | --- | --- |
| 50 | 1.201 | 1.296 | 1.112 | 0.203 | −0.342 | 0.185 | 1.063 | 0.140 | 1.203 | 0.8% |
| 100 | 0.765 | 0.940 | 0.654 | 0.123 | −0.216 | 0.222 | 0.590 | 0.196 | 0.787 | 1.5% |
| 150 | 0.598 | 0.762 | 0.501 | 0.089 | −0.163 | 0.195 | 0.412 | 0.208 | 0.620 | 2.2% |
| 200 | 0.503 | 0.649 | 0.419 | 0.070 | −0.131 | 0.168 | 0.315 | 0.208 | 0.524 | 2.9% |
| 300 | 0.396 | 0.517 | 0.330 | 0.046 | −0.092 | 0.131 | 0.214 | 0.201 | 0.414 | 4.4% |
| 400 | 0.337 | 0.442 | 0.282 | 0.031 | −0.068 | 0.109 | 0.161 | 0.193 | 0.354 | 5.8% |
| 500 | 0.300 | 0.395 | 0.251 | 0.021 | −0.051 | 0.095 | 0.129 | 0.186 | 0.315 | 7.2% |
| 600 | 0.275 | 0.363 | 0.230 | 0.013 | −0.037 | 0.084 | 0.108 | 0.181 | 0.289 | 8.7% |
| 750 | 0.250 | 0.330 | 0.208 | 0.003 | −0.022 | 0.073 | 0.086 | 0.176 | 0.262 | 10.8% |
| 900 | 0.233 | 0.308 | 0.194 | −0.005 | −0.010 | 0.065 | 0.072 | 0.173 | 0.245 | 13.0% |

At 300 K the principal values are 0.218, 0.423 and 0.601, and the terms between branches give 48% of the mean. From 300 to 600 K the mean goes as T to the power −0.52, where particles with a classical heat capacity would give −1. The value at 50 K hangs on few modes, and is the least sure.

With the heat capacity C, the mean conductivity gives the diffusivity κ/C, which sets how fast a change of temperature spreads, and the effusivity √(κC), which sets how much heat a surface takes up.

| T (K) | κ (W/(m K)) | C (MJ/(m³ K)) | Diffusivity (mm²/s) | Effusivity (W √s/(m² K)) |
| --- | --- | --- | --- | --- |
| 100 | 0.787 | 1.13 | 0.697 | 940 |
| 300 | 0.414 | 1.32 | 0.314 | 740 |
| 600 | 0.289 | 1.35 | 0.215 | 620 |

#### Which phonons carry it

| Frequency (THz) | Particle conductivity at 300 K (mW/(m K)) |
| --- | --- |
| 0.00 to 0.48 | 65.9 |
| 0.48 to 0.97 | 39.1 |
| 0.97 to 1.45 | 32.1 |
| 1.45 to 1.93 | 15.2 |
| 1.93 to 2.42 | 2.7 |
| 2.42 to 2.90 | 0.0 |
| 2.90 to 3.38 | 2.2 |
| 3.38 to 3.87 | 8.5 |
| 3.87 to 4.35 | 12.1 |
| 4.35 to 4.83 | 11.8 |
| 4.83 to 5.32 | 4.4 |
| 5.32 to 5.80 | 10.1 |
| 5.80 to 6.28 | 7.8 |
| 6.28 to 6.76 | 1.6 |
| 6.76 to 7.25 | 0.0 |
| 7.25 to 7.73 | 0.0 |
| 7.73 to 8.21 | 0.0 |
| 8.21 to 8.70 | 0.0 |
| 8.70 to 9.18 | 0.0 |
| 9.18 to 9.66 | 0.0 |

| Mean free path up to (nm) | Share of the particle conductivity |
| --- | --- |
| 0.24 | 0.6% |
| 0.48 | 3.4% |
| 0.96 | 14.4% |
| 1.9 | 42.7% |
| 3.9 | 65.2% |
| 7.7 | 72.6% |
| 15 | 86.6% |
| 31 | 92.8% |

Walls a distance L apart add a rate of about v/L to each mode. This is the mean conductivity with them, taking the terms between branches as unchanged, beside that of an isotopically pure crystal.

| T (K) | Large crystal | L = 10 nm | L = 30 nm | L = 100 nm | L = 1,000 nm | No isotopes |
| --- | --- | --- | --- | --- | --- | --- |
| 100 | 0.787 | 0.492 | 0.603 | 0.696 | 0.773 | 0.788 |
| 300 | 0.414 | 0.352 | 0.382 | 0.401 | 0.413 | 0.415 |
| 600 | 0.289 | 0.268 | 0.279 | 0.286 | 0.289 | 0.289 |

#### Convergence

At 300 K, as means over directions in W/(m K):

| Run | Wave vectors | Range of the constants (Å) | As particles | Between branches | Total |
| --- | --- | --- | --- | --- | --- |
| Main | 125 | 7.04 | 0.214 | 0.201 | 0.414 |
| Coarser mesh | 48 | 7.04 | 0.182 | 0.212 | 0.393 |
| Coarser mesh and shorter range | 48 | 5.77 | 0.174 | 0.211 | 0.385 |

The runs' differences give an error bar on the mean at 300 K. Where the finer mesh gives more, what a mesh misses is taken to go as its spacing.

| Source | Arithmetic | Change (W/(m K)) |
| --- | --- | --- |
| Mesh, carried on to an endless one | (0.414 − 0.393)/(∛(125/48) − 1) | 0.056 |
| Range of the constants | 0.385 − 0.393 | −0.008 |

The root of the sum of their squares is 0.057 W/(m K).

A finite mesh misses the longest sound waves, and relaxation times treat collisions that keep the crystal momentum as if they resisted the flow. Both tend to make the value too low, and leaving out four-phonon scattering and defects makes it too high.

### The polymorph's values

| T (K) | Mean over directions (W/(m K)) | Share from coherence between branches | Spread among orderings |
| --- | --- | --- | --- |
| 100 | 0.919 | 19% | 0.15 |
| 200 | 0.590 | 31% | 0.070 |
| 300 | 0.454 | 39% | 0.044 |
| 600 | 0.300 | 53% | 0.018 |
| 900 | 0.245 | 62% | 0.010 |

At 300 K the mean is 0.45 ± 0.05 W/(m K). That bar is the mean's alone, and covers the mesh and the range of the third-order constants, but those constants weren't tested against DFT for ordering F2-19, ordering F2-64, ordering F2-1 or ordering F2-186. It doesn't cover the harmonic supercell's size, four-phonon scattering, the shift of frequencies with temperature or defects, which may matter more.

At 300 K ordering F2-19 conducts 0.392, 0.387 and 0.363 W/(m K) along its conventional axes a, b and c. Half of its particle part comes from mean free paths under 2.4 nm, and grains of 30 nm would bring the average over the orderings down to 0.414 W/(m K).

The error bar is the weighted mean of the orderings' own, which are 0.044 for ordering F2-19, 0.072 for ordering F2-64, 0.019 for ordering F2-1 and 0.057 for ordering F2-186. The formula for the coherence counts beating within one layer, chain or molecular unit as flow, even where no force joins that unit to the next. So it can overstate the conductivity across weak bonds, and with it the mean, which the bar doesn't cover. In ordering F2-19 51% of the rms force at 600 K isn't harmonic, so its values at that temperature and above are rough. In ordering F2-64 53% of the rms force at 600 K isn't harmonic, so its values at that temperature and above are rough. In ordering F2-1 53% of the rms force at 600 K isn't harmonic, so its values at that temperature and above are rough. For Au in ordering F2-1 41% of the rms force isn't harmonic at 300 K, so that element's motion is rough from there. In ordering F2-186 58% of the rms force at 600 K isn't harmonic, so its values at that temperature and above are rough. For Au in ordering F2-186 40% of the rms force isn't harmonic at 300 K, so that element's motion is rough from there. No separate long-range electric term is added to the phonons, so the splitting of longitudinal from transverse optical modes is missing at Γ and rough near it. The values are for a perfect crystal, and assume that the phase survives at each temperature.



## Powder patterns and thermal motion of polymorph F2

DFT here is VASP in r²SCAN+rVV10.

The phonons here are calculated in the learned interatomic potential that was used for the structure search.

A powder pattern is how a laboratory would recognise the phase. The lines' places follow from the cell by Bragg's law, λ = 2d sin θ, and their strengths from the structure factor F = Σ f·exp(−2π² g·U·g)·exp(2πi g·r), summed over the atoms. Here g is the reciprocal vector of length 1/d, r an atom's place, U its tensor of mean square displacements, and f its scattering strength. For X-rays f starts at the atomic number and falls with sin θ/λ, and for neutrons it's a fixed length, which doesn't grow with the atomic number. Both come from standard tables for neutral, natural atoms. The wavelength is set to λ = 1.5406 Å (copper Kα₁) throughout.

Polymorph F2 is an ensemble of orderings. Patterns were simulated for ordering F2-19 (P1, 40 atoms), ordering F2-64 (P1, 40 atoms), ordering F2-1 (C2/m, 20 atoms) and ordering F2-186 (P1, 40 atoms), which stand for 34%, 29%, 24% and 13% of its weight at 300 K, each for itself and for any uncalculated orderings that are assigned to it. The drawn pattern is their sum with those weights. Each is a periodic ordering, so disorder within a crystal isn't included.

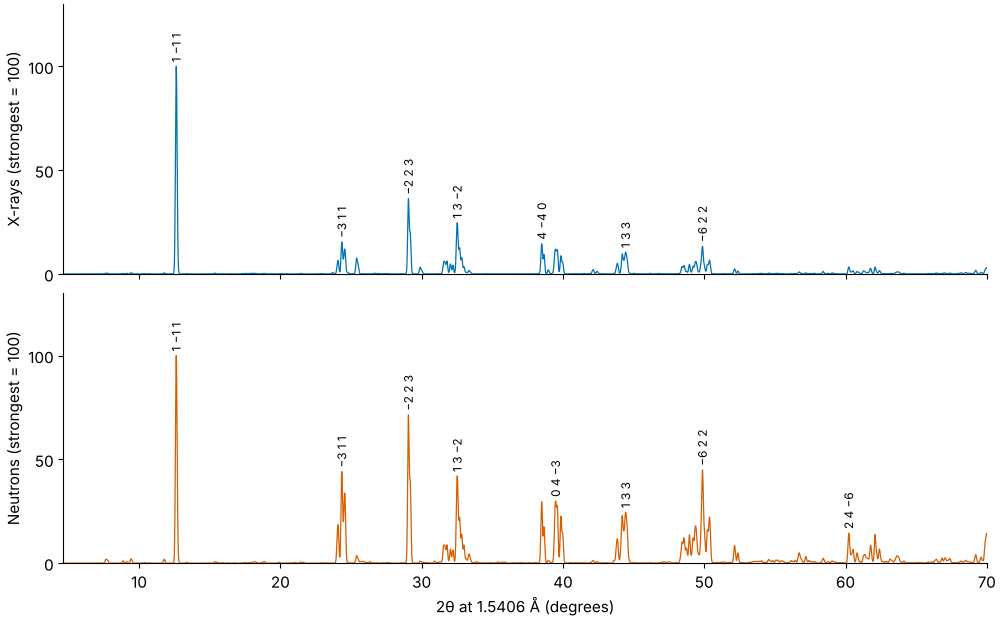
The calculated powder pattern of ordering F2-19, ordering F2-64, ordering F2-1 and ordering F2-186, added by their weights as separate crystallites, for X-rays (top) and neutrons (bottom). Lines are given a full width of 0.12°, and some strong peaks are labelled, in the conventional cell of ordering F2-19, by the reflection that adds the most at their top.

### Ordering F2-19

DFT's static cell, in P1, has a = 10.981, b = 11.079 and c = 11.683 Å, with α = 95.4°, β = 99.9° and γ = 116.0°. The thermal strain comes from the learned potential's phonons in twelve strained cells. To first order it is the elastic compliance times Σ E·γ/V, where E is a mode's energy with its zero-point part, γ its Grüneisen tensor and V the volume. At 300 K that gives 0.86%, 0.90% and 0.85% along a, b and c. The cell then has a = 11.076, b = 11.180 and c = 11.783 Å, with α = 94.5°, β = 101.2° and γ = 115.0°, which is 3.3% larger in volume. The fractional coordinates are left as DFT's.

#### Thermal motion

An atom of mass m has U = Σ E·e·e*/(m·ω²), averaged over the mesh's wave vectors and summed over the branches, where E is a mode's energy with its zero-point part and e the atom's part of its eigenvector. These come from the learned potential's harmonic phonons, on a mesh of 8×8×6. A finite mesh misses a little of the longest waves' motion. At 300 K the distinct sites have the following, in Å², with B = 8π²U for the mean.

| Element and Wyckoff letter | x | y | z | Least U | Middle | Greatest | Mean U | B |
| --- | --- | --- | --- | --- | --- | --- | --- | --- |
| Cl a | 0.4710 | 0.8289 | 0.5861 | 0.0310 | 0.0319 | 0.0429 | 0.0353 | 2.78 |
| Cl a | 0.3341 | 0.7694 | 0.2102 | 0.0307 | 0.0321 | 0.0401 | 0.0343 | 2.71 |
| Cl a | 0.7619 | 0.9268 | 0.3965 | 0.0284 | 0.0320 | 0.0395 | 0.0333 | 2.63 |
| Cl a | 0.8365 | 0.2729 | 0.2105 | 0.0294 | 0.0319 | 0.0371 | 0.0328 | 2.59 |
| I a | 0.9489 | 0.9674 | 0.8301 | 0.0247 | 0.0313 | 0.0346 | 0.0302 | 2.39 |
| I a | 0.3502 | 0.1336 | 0.9800 | 0.0301 | 0.0306 | 0.0334 | 0.0314 | 2.48 |
| I a | 0.2504 | 0.0629 | 0.6183 | 0.0251 | 0.0288 | 0.0377 | 0.0306 | 2.41 |
| I a | 0.6467 | 0.8758 | 0.0455 | 0.0220 | 0.0256 | 0.0414 | 0.0296 | 2.34 |
| I a | 0.6451 | 0.2220 | 0.7661 | 0.0225 | 0.0265 | 0.0362 | 0.0284 | 2.24 |
| I a | 0.5504 | 0.1499 | 0.4068 | 0.0220 | 0.0291 | 0.0377 | 0.0296 | 2.34 |
| I a | 0.0414 | 0.0444 | 0.1875 | 0.0207 | 0.0255 | 0.0400 | 0.0287 | 2.27 |
| I a | 0.4477 | 0.4717 | 0.8262 | 0.0251 | 0.0312 | 0.0341 | 0.0301 | 2.38 |
| I a | 0.9446 | 0.3225 | 0.5623 | 0.0232 | 0.0252 | 0.0386 | 0.0290 | 2.29 |
| I a | 0.8515 | 0.6325 | 0.9768 | 0.0290 | 0.0317 | 0.0345 | 0.0317 | 2.51 |
| I a | 0.7546 | 0.5629 | 0.6214 | 0.0241 | 0.0306 | 0.0344 | 0.0297 | 2.34 |
| I a | 0.2527 | 0.4458 | 0.3815 | 0.0224 | 0.0296 | 0.0354 | 0.0291 | 2.30 |
| I a | 0.1454 | 0.3745 | 0.0333 | 0.0214 | 0.0264 | 0.0378 | 0.0286 | 2.25 |
| I a | 0.1569 | 0.7320 | 0.7634 | 0.0212 | 0.0260 | 0.0379 | 0.0284 | 2.24 |
| I a | 0.0582 | 0.6599 | 0.4113 | 0.0210 | 0.0320 | 0.0348 | 0.0293 | 2.31 |
| I a | 0.5501 | 0.5439 | 0.1858 | 0.0260 | 0.0272 | 0.0374 | 0.0302 | 2.38 |
| Au a | 0.4517 | 0.6534 | 0.6989 | 0.0241 | 0.0270 | 0.0345 | 0.0285 | 2.25 |
| Au a | 0.6017 | 0.2017 | 0.1007 | 0.0248 | 0.0261 | 0.0344 | 0.0284 | 2.24 |
| Au a | 0.3472 | 0.9477 | 0.1022 | 0.0244 | 0.0267 | 0.0358 | 0.0290 | 2.29 |
| Au a | 0.5024 | 0.5010 | 0.5012 | 0.0220 | 0.0282 | 0.0317 | 0.0273 | 2.16 |
| Au a | 0.7531 | 0.7499 | 0.5023 | 0.0236 | 0.0257 | 0.0322 | 0.0272 | 2.15 |
| Au a | 0.4016 | 0.8009 | 0.9030 | 0.0199 | 0.0281 | 0.0304 | 0.0261 | 2.06 |
| Au a | 0.6505 | 0.0485 | 0.9039 | 0.0205 | 0.0271 | 0.0308 | 0.0262 | 2.07 |
| Au a | 0.2971 | 0.1003 | 0.2976 | 0.0200 | 0.0269 | 0.0300 | 0.0256 | 2.02 |
| Au a | 0.5514 | 0.3499 | 0.3006 | 0.0222 | 0.0263 | 0.0324 | 0.0270 | 2.13 |
| Au a | 0.7011 | 0.8990 | 0.7022 | 0.0235 | 0.0264 | 0.0345 | 0.0281 | 2.22 |
| Au a | 0.9499 | 0.1481 | 0.6984 | 0.0208 | 0.0282 | 0.0329 | 0.0273 | 2.15 |
| Au a | 0.1016 | 0.7009 | 0.0995 | 0.0244 | 0.0272 | 0.0363 | 0.0293 | 2.31 |
| Au a | 0.8477 | 0.4480 | 0.1006 | 0.0243 | 0.0266 | 0.0342 | 0.0284 | 2.24 |
| Au a | 0.9989 | 0.9973 | 0.5001 | 0.0244 | 0.0258 | 0.0331 | 0.0278 | 2.19 |
| Au a | 0.2532 | 0.2529 | 0.4981 | 0.0227 | 0.0276 | 0.0322 | 0.0275 | 2.17 |
| Au a | 0.8965 | 0.2990 | 0.8980 | 0.0207 | 0.0279 | 0.0302 | 0.0263 | 2.07 |
| Au a | 0.1479 | 0.5509 | 0.8968 | 0.0202 | 0.0286 | 0.0298 | 0.0262 | 2.07 |
| Au a | 0.8025 | 0.6010 | 0.3014 | 0.0226 | 0.0266 | 0.0321 | 0.0271 | 2.14 |
| Au a | 0.0483 | 0.8509 | 0.2981 | 0.0203 | 0.0272 | 0.0295 | 0.0257 | 2.03 |
| Au a | 0.1958 | 0.3987 | 0.6963 | 0.0214 | 0.0286 | 0.0328 | 0.0276 | 2.18 |

| T (K) | Mean U of Cl | Mean U of I | Mean U of Au |
| --- | --- | --- | --- |
| 0 | 0.0041 | 0.0024 | 0.0019 |
| 100 | 0.0122 | 0.0102 | 0.0093 |
| 200 | 0.0229 | 0.0199 | 0.0183 |
| 300 | 0.0339 | 0.0297 | 0.0273 |
| 400 | 0.0450 | 0.0395 | 0.0364 |
| 600 | 0.0673 | 0.0592 | 0.0545 |
| 900 | 0.1008 | 0.0887 | 0.0818 |

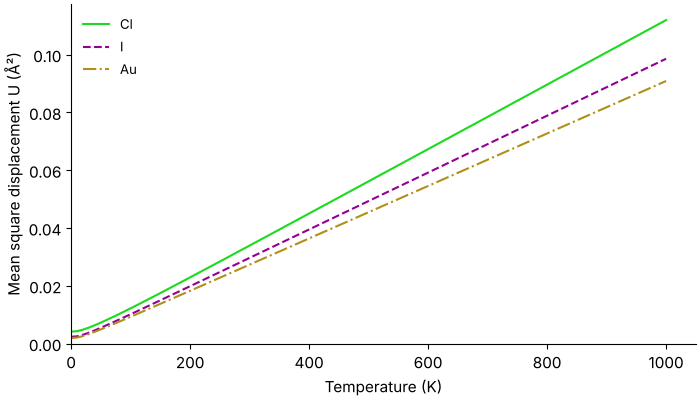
The harmonic mean square displacement along one direction in ordering F2-19, averaged over directions and over each element's atoms. What remains at 0 K is zero-point motion.

#### The strongest X-ray line, worked through

For 1 −1 1, d = 6.9805 Å, so 2θ = 12.67° and sin θ/λ = 0.0716 per Å. Each element's sum is over its atoms in the calculated cell of 40, and holds their phases and thermal factors.

| Element | f (electrons) | Sum, real part | Imaginary part |
| --- | --- | --- | --- |
| Cl | 16.03 | 0.551 | 0.008 |
| I | 50.86 | 5.779 | −0.025 |
| Au | 76.92 | −19.741 | −0.001 |

Adding f times each sum gives |F| = 1215.7 electrons. The line's strength is |F|² times the number of equivalent reflections, 2, times the Lorentz and polarisation factor (1 + cos²2θ)/(sin²θ·cos θ) = 161.3. Neutrons have the same form without the factor 1 + cos²2θ.

#### Lines

From 2θ = 3.1° to 70°, 94 distinct reflections reach 1% of the strongest for X-rays or for neutrons. Reflections that overlap are listed apart.

| h k l | d (Å) | 2θ (°) | Equivalents | X-ray F (electrons) | X-ray strength (strongest = 100) | Neutron F (fm) | Neutron strength (strongest = 100) |
| --- | --- | --- | --- | --- | --- | --- | --- |
| 0 0 1 | 11.3671 | 7.77 | 2 | 61.2 | 0.7 | 12.2 | 3.0 |
| 0 1 0 | 9.9615 | 8.87 | 2 | 53.9 | 0.4 | 9.4 | 1.4 |
| 1 −1 0 | 9.3621 | 9.44 | 2 | 87.2 | 0.9 | 15.6 | 3.3 |
| −1 1 1 | 7.5006 | 11.79 | 2 | 72.2 | 0.4 | 12.9 | 1.5 |
| 1 −1 1 | 6.9805 | 12.67 | 2 | 1215.7 | 100.0 | 114.8 | 100.0 |
| 1 −3 0 | 3.6891 | 24.10 | 2 | 715.5 | 9.2 | 111.1 | 26.6 |
| −3 1 1 | 3.6530 | 24.35 | 2 | 700.9 | 8.7 | 109.4 | 25.3 |
| 1 1 −3 | 3.6199 | 24.57 | 2 | 707.1 | 8.7 | 110.1 | 25.1 |
| 1 1 2 | 3.6167 | 24.59 | 2 | 693.0 | 8.3 | 108.6 | 24.4 |
| 2 −2 2 | 3.4903 | 25.50 | 2 | 794.9 | 10.1 | 50.3 | 4.9 |
| 2 0 −3 | 3.4368 | 25.90 | 2 | 15.8 | 0.0 | 23.5 | 1.0 |
| −2 2 3 | 3.0564 | 29.20 | 2 | 2004.6 | 48.3 | 253.4 | 95.9 |
| 2 2 −1 | 2.9875 | 29.88 | 2 | 613.8 | 4.3 | 30.2 | 1.3 |
| −3 3 2 | 2.8239 | 31.66 | 2 | 1072.3 | 11.6 | 112.6 | 16.2 |
| −1 1 4 | 2.7762 | 32.22 | 2 | 1044.0 | 10.6 | 108.6 | 14.6 |
| 1 3 −2 | 2.7548 | 32.47 | 2 | 1500.6 | 21.5 | 172.2 | 36.3 |
| 3 1 0 | 2.7383 | 32.68 | 2 | 1558.1 | 22.9 | 180.5 | 39.4 |
| 2 −4 1 | 2.7363 | 32.70 | 2 | 434.1 | 1.8 | 60.4 | 4.4 |
| 4 −2 0 | 2.7135 | 32.98 | 2 | 457.1 | 1.9 | 63.7 | 4.8 |
| 0 2 −4 | 2.6864 | 33.33 | 2 | 439.1 | 1.7 | 61.7 | 4.4 |
| 2 0 3 | 2.6774 | 33.44 | 2 | 461.5 | 1.9 | 65.0 | 4.9 |
| 3 −3 3 | 2.3268 | 38.66 | 2 | 1734.9 | 19.7 | 219.0 | 42.6 |
| −4 4 1 | 2.3263 | 38.67 | 2 | 729.1 | 3.5 | 51.2 | 2.3 |
| 0 4 −3 | 2.2790 | 39.51 | 2 | 1676.9 | 17.5 | 228.6 | 44.6 |
| 0 0 5 | 2.2734 | 39.61 | 2 | 734.7 | 3.3 | 53.3 | 2.4 |
| 4 0 1 | 2.2604 | 39.85 | 2 | 1629.0 | 16.2 | 222.6 | 41.7 |
| 0 4 2 | 2.1429 | 42.13 | 2 | 590.5 | 1.9 | 34.5 | 0.9 |
| 4 0 −4 | 2.1300 | 42.40 | 2 | 585.6 | 1.8 | 34.8 | 0.9 |
| 3 −5 2 | 2.0642 | 43.82 | 2 | 299.4 | 0.4 | 65.7 | 3.1 |
| −1 5 1 | 2.0614 | 43.88 | 2 | 1291.2 | 8.2 | 159.4 | 18.0 |
| 5 −3 1 | 2.0509 | 44.12 | 2 | 273.1 | 0.4 | 61.8 | 2.7 |
| −5 1 3 | 2.0431 | 44.30 | 2 | 1334.7 | 8.6 | 166.6 | 19.3 |
| 1 3 3 | 2.0359 | 44.46 | 2 | 1348.1 | 8.7 | 169.7 | 19.9 |
| 1 −3 5 | 2.0333 | 44.52 | 2 | 286.8 | 0.4 | 63.5 | 2.8 |
| 3 1 −5 | 2.0315 | 44.57 | 2 | 1297.9 | 8.0 | 162.1 | 18.1 |
| 3 −1 4 | 2.0261 | 44.69 | 2 | 260.7 | 0.3 | 60.0 | 2.5 |
| −3 5 3 | 1.8740 | 48.54 | 2 | 456.5 | 0.8 | 89.1 | 4.7 |
| 5 −5 0 | 1.8724 | 48.58 | 2 | 1499.2 | 8.8 | 201.9 | 24.3 |
| −5 3 4 | 1.8649 | 48.79 | 2 | 447.5 | 0.8 | 87.4 | 4.5 |
| −1 3 5 | 1.8504 | 49.20 | 2 | 434.3 | 0.7 | 85.7 | 4.3 |
| −3 1 6 | 1.8466 | 49.31 | 2 | 444.2 | 0.7 | 86.7 | 4.4 |
| 2 −6 0 | 1.8445 | 49.37 | 2 | 1462.6 | 8.1 | 213.4 | 26.4 |
| 1 −5 4 | 1.8432 | 49.41 | 2 | 569.3 | 1.2 | 53.1 | 1.6 |
| 1 5 −1 | 1.8377 | 49.56 | 2 | 522.9 | 1.0 | 99.3 | 5.7 |
| 1 −1 6 | 1.8310 | 49.76 | 2 | 1479.5 | 8.1 | 201.5 | 23.2 |
| 5 −1 2 | 1.8284 | 49.83 | 2 | 542.9 | 1.1 | 48.9 | 1.4 |
| −6 2 2 | 1.8265 | 49.89 | 2 | 1420.0 | 7.4 | 207.3 | 24.5 |
| 3 3 −4 | 1.8249 | 49.93 | 2 | 517.3 | 1.0 | 98.0 | 5.5 |
| 5 1 −2 | 1.8243 | 49.95 | 2 | 495.4 | 0.9 | 94.9 | 5.1 |
| 3 3 1 | 1.8237 | 49.97 | 2 | 488.9 | 0.9 | 94.4 | 5.1 |
| 2 2 −6 | 1.8100 | 50.38 | 2 | 1429.4 | 7.4 | 208.9 | 24.4 |
| 2 2 4 | 1.8084 | 50.42 | 2 | 1393.8 | 7.0 | 204.3 | 23.3 |
| 4 −4 4 | 1.7451 | 52.39 | 2 | 1045.9 | 3.6 | 155.8 | 12.7 |
| −4 6 2 | 1.7083 | 53.60 | 2 | 280.3 | 0.2 | 46.1 | 1.1 |
| −6 4 3 | 1.6995 | 53.91 | 2 | 297.2 | 0.3 | 48.9 | 1.2 |
| 0 6 −2 | 1.6774 | 54.67 | 2 | 286.4 | 0.2 | 47.7 | 1.1 |
| 0 2 6 | 1.6730 | 54.83 | 2 | 306.6 | 0.3 | 51.8 | 1.3 |
| 2 0 −7 | 1.6721 | 54.86 | 2 | 291.8 | 0.3 | 49.1 | 1.2 |
| 2 4 −5 | 1.6627 | 55.20 | 2 | 292.5 | 0.3 | 49.0 | 1.2 |
| 6 0 −1 | 1.6617 | 55.23 | 2 | 337.1 | 0.3 | 56.3 | 1.5 |
| 4 2 2 | 1.6563 | 55.43 | 2 | 341.6 | 0.3 | 57.5 | 1.6 |
| 4 −6 3 | 1.6290 | 56.44 | 2 | 476.6 | 0.6 | 82.9 | 3.2 |
| 6 −4 2 | 1.6207 | 56.76 | 2 | 477.5 | 0.6 | 83.4 | 3.2 |
| 2 −4 6 | 1.6091 | 57.20 | 2 | 471.5 | 0.6 | 82.6 | 3.1 |
| 4 −2 5 | 1.6039 | 57.41 | 2 | 472.1 | 0.6 | 83.2 | 3.1 |
| 3 −7 1 | 1.5940 | 57.79 | 2 | 549.3 | 0.8 | 55.9 | 1.4 |
| −7 3 1 | 1.5792 | 58.39 | 2 | 522.5 | 0.7 | 51.8 | 1.2 |
| 1 3 −7 | 1.5632 | 59.05 | 2 | 530.2 | 0.7 | 53.5 | 1.2 |
| 3 1 5 | 1.5591 | 59.22 | 2 | 512.0 | 0.7 | 49.9 | 1.1 |
| 6 −6 1 | 1.5309 | 60.42 | 2 | 950.8 | 2.2 | 148.8 | 9.3 |
| −4 4 6 | 1.5282 | 60.54 | 2 | 1274.5 | 3.9 | 198.4 | 16.5 |
| 2 −6 5 | 1.5124 | 61.24 | 2 | 803.8 | 1.5 | 84.4 | 2.9 |
| −5 7 1 | 1.5048 | 61.58 | 2 | 214.2 | 0.1 | 54.7 | 1.2 |
| 6 −2 3 | 1.5015 | 61.73 | 2 | 842.4 | 1.6 | 91.2 | 3.4 |
| 2 −2 7 | 1.5006 | 61.77 | 2 | 915.7 | 1.9 | 143.6 | 8.4 |
| −5 5 5 | 1.5001 | 61.79 | 2 | 783.8 | 1.4 | 100.6 | 4.1 |
| −7 5 2 | 1.4974 | 61.92 | 2 | 196.7 | 0.1 | 51.5 | 1.1 |
| 4 4 −2 | 1.4938 | 62.09 | 2 | 1377.6 | 4.3 | 216.8 | 18.9 |
| −3 3 7 | 1.4857 | 62.46 | 2 | 754.0 | 1.3 | 95.1 | 3.6 |
| 1 −7 3 | 1.4813 | 62.67 | 2 | 225.9 | 0.1 | 57.5 | 1.3 |
| 1 5 −6 | 1.4677 | 63.31 | 2 | 217.0 | 0.1 | 55.4 | 1.2 |
| 3 5 −3 | 1.4632 | 63.53 | 2 | 787.5 | 1.3 | 101.9 | 4.0 |
| 5 3 −1 | 1.4582 | 63.77 | 2 | 705.1 | 1.1 | 87.9 | 3.0 |
| −6 6 4 | 1.4120 | 66.12 | 2 | 581.7 | 0.7 | 53.5 | 1.1 |
| −1 7 2 | 1.4057 | 66.46 | 2 | 365.1 | 0.3 | 79.9 | 2.3 |
| −7 1 5 | 1.3943 | 67.07 | 2 | 347.9 | 0.2 | 75.9 | 2.1 |
| 1 5 4 | 1.3935 | 67.11 | 2 | 334.0 | 0.2 | 74.6 | 2.0 |
| 5 1 −7 | 1.3887 | 67.38 | 2 | 355.1 | 0.2 | 76.9 | 2.1 |
| −2 2 8 | 1.3881 | 67.41 | 2 | 584.5 | 0.6 | 56.0 | 1.1 |
| 4 −8 2 | 1.3681 | 68.53 | 2 | 729.0 | 1.0 | 79.5 | 2.2 |
| 8 −4 0 | 1.3567 | 69.19 | 2 | 760.1 | 1.0 | 86.0 | 2.6 |
| 2 6 1 | 1.3453 | 69.86 | 2 | 1214.6 | 2.6 | 200.3 | 13.7 |
| −3 7 4 | 1.3448 | 69.89 | 2 | 898.3 | 1.4 | 129.4 | 5.7 |
| 0 4 −8 | 1.3432 | 69.99 | 2 | 725.7 | 0.9 | 81.8 | 2.3 |

### Ordering F2-64

DFT's static cell, in P1, has a = 10.960, b = 11.117 and c = 11.735 Å, with α = 95.5°, β = 99.7° and γ = 116.2°. The thermal strain comes from the learned potential's phonons in twelve strained cells. To first order it is the elastic compliance times Σ E·γ/V, where E is a mode's energy with its zero-point part, γ its Grüneisen tensor and V the volume. At 300 K that gives 0.94%, 0.96% and 1.00% along a, b and c. The cell then has a = 11.059, b = 11.221 and c = 11.850 Å, with α = 94.5°, β = 101.1° and γ = 115.4°, which is 3.3% larger in volume. The fractional coordinates are left as DFT's.

#### Thermal motion

An atom of mass m has U = Σ E·e·e*/(m·ω²), averaged over the mesh's wave vectors and summed over the branches, where E is a mode's energy with its zero-point part and e the atom's part of its eigenvector. These come from the learned potential's harmonic phonons, on a mesh of 8×8×6. A finite mesh misses a little of the longest waves' motion. At 300 K the distinct sites have the following, in Å², with B = 8π²U for the mean.

| Element and Wyckoff letter | x | y | z | Least U | Middle | Greatest | Mean U | B |
| --- | --- | --- | --- | --- | --- | --- | --- | --- |
| Au a | 0.4494 | 0.6497 | 0.7002 | 0.0207 | 0.0295 | 0.0349 | 0.0283 | 2.24 |
| Au a | 0.5996 | 0.1989 | 0.0994 | 0.0220 | 0.0280 | 0.0329 | 0.0276 | 2.18 |
| Cl a | 0.9334 | 0.9785 | 0.8059 | 0.0306 | 0.0391 | 0.0423 | 0.0373 | 2.95 |
| I a | 0.4480 | 0.8309 | 0.5713 | 0.0253 | 0.0309 | 0.0338 | 0.0300 | 2.37 |
| Au a | 0.3505 | 0.9478 | 0.1017 | 0.0204 | 0.0283 | 0.0299 | 0.0262 | 2.07 |
| Au a | 0.5007 | 0.4994 | 0.4995 | 0.0200 | 0.0281 | 0.0300 | 0.0261 | 2.06 |
| I a | 0.3552 | 0.7594 | 0.2196 | 0.0213 | 0.0255 | 0.0383 | 0.0284 | 2.24 |
| I a | 0.3442 | 0.1356 | 0.9844 | 0.0216 | 0.0320 | 0.0368 | 0.0301 | 2.38 |
| Au a | 0.7477 | 0.7519 | 0.4972 | 0.0197 | 0.0274 | 0.0302 | 0.0258 | 2.03 |
| Au a | 0.4021 | 0.8020 | 0.9006 | 0.0223 | 0.0274 | 0.0312 | 0.0270 | 2.13 |
| I a | 0.2463 | 0.0654 | 0.6334 | 0.0214 | 0.0260 | 0.0363 | 0.0279 | 2.20 |
| I a | 0.7533 | 0.9317 | 0.3645 | 0.0208 | 0.0265 | 0.0420 | 0.0298 | 2.35 |
| Au a | 0.6489 | 0.0539 | 0.8948 | 0.0216 | 0.0282 | 0.0306 | 0.0268 | 2.11 |
| Au a | 0.2973 | 0.1000 | 0.2991 | 0.0250 | 0.0278 | 0.0400 | 0.0310 | 2.44 |
| I a | 0.6596 | 0.8718 | 0.0169 | 0.0228 | 0.0296 | 0.0351 | 0.0292 | 2.30 |
| I a | 0.6508 | 0.2398 | 0.7708 | 0.0225 | 0.0283 | 0.0381 | 0.0296 | 2.34 |
| Au a | 0.5486 | 0.3539 | 0.2959 | 0.0240 | 0.0278 | 0.0343 | 0.0287 | 2.27 |
| Au a | 0.6979 | 0.9018 | 0.6960 | 0.0230 | 0.0273 | 0.0372 | 0.0292 | 2.30 |
| I a | 0.5487 | 0.1730 | 0.4216 | 0.0294 | 0.0329 | 0.0361 | 0.0328 | 2.59 |
| Cl a | 0.0642 | 0.0284 | 0.1877 | 0.0332 | 0.0361 | 0.0416 | 0.0370 | 2.92 |
| Au a | 0.9485 | 0.1508 | 0.6980 | 0.0229 | 0.0253 | 0.0439 | 0.0307 | 2.42 |
| Au a | 0.1014 | 0.6985 | 0.1018 | 0.0201 | 0.0277 | 0.0297 | 0.0258 | 2.04 |
| I a | 0.4478 | 0.4681 | 0.8295 | 0.0243 | 0.0287 | 0.0366 | 0.0299 | 2.36 |
| Cl a | 0.9647 | 0.3223 | 0.5886 | 0.0309 | 0.0401 | 0.0419 | 0.0376 | 2.97 |
| Au a | 0.8493 | 0.4491 | 0.1020 | 0.0216 | 0.0273 | 0.0328 | 0.0272 | 2.15 |
| Au a | 0.9996 | 0.9997 | 0.4997 | 0.0197 | 0.0278 | 0.0296 | 0.0257 | 2.03 |
| I a | 0.8508 | 0.2645 | 0.2266 | 0.0254 | 0.0277 | 0.0380 | 0.0304 | 2.40 |
| I a | 0.8483 | 0.6401 | 0.9859 | 0.0216 | 0.0312 | 0.0355 | 0.0294 | 2.32 |
| Au a | 0.2495 | 0.2469 | 0.5032 | 0.0200 | 0.0288 | 0.0295 | 0.0261 | 2.06 |
| Au a | 0.8993 | 0.3013 | 0.8986 | 0.0217 | 0.0279 | 0.0308 | 0.0268 | 2.12 |
| I a | 0.7527 | 0.5770 | 0.6315 | 0.0220 | 0.0244 | 0.0413 | 0.0292 | 2.31 |
| I a | 0.2477 | 0.4247 | 0.3720 | 0.0211 | 0.0264 | 0.0420 | 0.0298 | 2.35 |
| Au a | 0.1503 | 0.5470 | 0.9024 | 0.0222 | 0.0271 | 0.0316 | 0.0270 | 2.13 |
| Au a | 0.7941 | 0.6014 | 0.2967 | 0.0238 | 0.0270 | 0.0344 | 0.0284 | 2.24 |
| I a | 0.1475 | 0.3574 | 0.0229 | 0.0231 | 0.0302 | 0.0354 | 0.0296 | 2.34 |
| I a | 0.1477 | 0.7287 | 0.7758 | 0.0249 | 0.0261 | 0.0411 | 0.0307 | 2.42 |
| Au a | 0.0505 | 0.8525 | 0.2969 | 0.0248 | 0.0269 | 0.0400 | 0.0306 | 2.41 |
| Au a | 0.1997 | 0.3993 | 0.7008 | 0.0227 | 0.0272 | 0.0369 | 0.0289 | 2.28 |
| I a | 0.0443 | 0.6680 | 0.4200 | 0.0293 | 0.0314 | 0.0353 | 0.0320 | 2.53 |
| Cl a | 0.5599 | 0.5291 | 0.1865 | 0.0286 | 0.0322 | 0.0399 | 0.0336 | 2.65 |

| T (K) | Mean U of Au | Mean U of Cl | Mean U of I |
| --- | --- | --- | --- |
| 0 | 0.0019 | 0.0042 | 0.0024 |
| 100 | 0.0094 | 0.0130 | 0.0102 |
| 200 | 0.0185 | 0.0246 | 0.0200 |
| 300 | 0.0277 | 0.0364 | 0.0299 |
| 400 | 0.0369 | 0.0483 | 0.0398 |
| 600 | 0.0553 | 0.0722 | 0.0597 |
| 900 | 0.0829 | 0.1082 | 0.0895 |

#### The strongest X-ray line, worked through

For 1 −1 1, d = 7.0133 Å, so 2θ = 12.61° and sin θ/λ = 0.0713 per Å. Each element's sum is over its atoms in the calculated cell of 40, and holds their phases and thermal factors.

| Element | f (electrons) | Sum, real part | Imaginary part |
| --- | --- | --- | --- |
| Au | 76.94 | −19.729 | 0.226 |
| Cl | 16.04 | 0.550 | 1.935 |
| I | 50.88 | 5.698 | −1.864 |

Adding f times each sum gives |F| = 1220.1 electrons. The line's strength is |F|² times the number of equivalent reflections, 2, times the Lorentz and polarisation factor (1 + cos²2θ)/(sin²θ·cos θ) = 162.8. Neutrons have the same form without the factor 1 + cos²2θ.

#### Lines

From 2θ = 3.1° to 70°, 88 distinct reflections reach 1% of the strongest for X-rays or for neutrons. Reflections that overlap are listed apart.

| h k l | d (Å) | 2θ (°) | Equivalents | X-ray F (electrons) | X-ray strength (strongest = 100) | Neutron F (fm) | Neutron strength (strongest = 100) |
| --- | --- | --- | --- | --- | --- | --- | --- |
| 1 0 0 | 9.6677 | 9.14 | 2 | 66.8 | 0.6 | 8.7 | 1.1 |
| 1 −1 0 | 9.3925 | 9.41 | 2 | 55.7 | 0.4 | 13.0 | 2.2 |
| −1 1 1 | 7.5310 | 11.74 | 2 | 80.9 | 0.5 | 12.9 | 1.4 |
| 1 −1 1 | 7.0133 | 12.61 | 2 | 1220.1 | 100.0 | 115.7 | 100.0 |
| 0 0 2 | 5.7182 | 15.48 | 2 | 37.6 | 0.1 | 15.3 | 1.2 |
| 1 −3 0 | 3.7003 | 24.03 | 2 | 728.8 | 9.5 | 112.4 | 26.7 |
| −3 1 1 | 3.6444 | 24.40 | 2 | 708.4 | 8.7 | 110.3 | 25.0 |
| 1 1 −3 | 3.6305 | 24.50 | 2 | 713.4 | 8.7 | 110.7 | 25.0 |
| 1 1 2 | 3.6221 | 24.56 | 2 | 695.2 | 8.2 | 108.5 | 23.9 |
| 2 −2 2 | 3.5067 | 25.38 | 2 | 791.6 | 10.0 | 49.9 | 4.8 |
| −2 2 3 | 3.0707 | 29.06 | 2 | 2028.9 | 49.2 | 256.1 | 96.5 |
| 2 2 −1 | 2.9743 | 30.02 | 2 | 617.3 | 4.2 | 30.8 | 1.3 |
| −3 3 2 | 2.8340 | 31.54 | 2 | 1085.1 | 11.8 | 115.4 | 16.8 |
| −1 1 4 | 2.7921 | 32.03 | 2 | 1021.9 | 10.1 | 104.9 | 13.5 |
| 1 3 −2 | 2.7518 | 32.51 | 2 | 1482.8 | 20.6 | 168.6 | 33.9 |
| 2 −4 1 | 2.7479 | 32.56 | 2 | 419.4 | 1.6 | 57.5 | 3.9 |
| 3 1 0 | 2.7250 | 32.84 | 2 | 1568.9 | 22.6 | 183.4 | 39.3 |
| 4 −2 0 | 2.7117 | 33.01 | 2 | 455.0 | 1.9 | 63.9 | 4.7 |
| 0 2 −4 | 2.7002 | 33.15 | 2 | 437.8 | 1.7 | 61.6 | 4.4 |
| 2 0 3 | 2.6841 | 33.36 | 2 | 476.4 | 2.0 | 68.3 | 5.3 |
| 3 −3 3 | 2.3378 | 38.48 | 2 | 1726.4 | 19.3 | 217.3 | 41.3 |
| −4 4 1 | 2.3337 | 38.55 | 2 | 700.0 | 3.2 | 47.4 | 2.0 |
| 0 0 5 | 2.2873 | 39.36 | 2 | 729.3 | 3.3 | 52.6 | 2.3 |
| 0 4 −3 | 2.2837 | 39.43 | 2 | 1681.3 | 17.4 | 228.7 | 43.8 |
| 4 0 1 | 2.2532 | 39.98 | 2 | 1623.2 | 15.7 | 221.6 | 40.1 |
| 0 4 2 | 2.1458 | 42.08 | 2 | 572.8 | 1.7 | 32.7 | 0.8 |
| 4 0 −4 | 2.1272 | 42.46 | 2 | 570.4 | 1.7 | 32.4 | 0.8 |
| 3 −5 2 | 2.0739 | 43.61 | 2 | 318.1 | 0.5 | 67.1 | 3.2 |
| −1 5 1 | 2.0658 | 43.79 | 2 | 1269.4 | 7.8 | 153.8 | 16.4 |
| 5 −3 1 | 2.0526 | 44.08 | 2 | 286.6 | 0.4 | 62.7 | 2.7 |
| 1 −3 5 | 2.0451 | 44.25 | 2 | 292.2 | 0.4 | 63.1 | 2.7 |
| 1 3 3 | 2.0383 | 44.41 | 2 | 1383.3 | 9.0 | 176.6 | 21.1 |
| −5 1 3 | 2.0381 | 44.41 | 2 | 1334.3 | 8.4 | 166.9 | 18.9 |
| 3 1 −5 | 2.0332 | 44.53 | 2 | 1304.7 | 8.0 | 162.6 | 17.8 |
| 3 −1 4 | 2.0326 | 44.54 | 2 | 263.8 | 0.3 | 58.9 | 2.3 |
| −3 5 3 | 1.8821 | 48.32 | 2 | 502.7 | 1.0 | 95.1 | 5.3 |
| 5 −5 0 | 1.8785 | 48.42 | 2 | 1498.1 | 8.7 | 200.2 | 23.4 |
| −5 3 4 | 1.8683 | 48.70 | 2 | 488.5 | 0.9 | 93.3 | 5.0 |
| −1 3 5 | 1.8593 | 48.95 | 2 | 463.0 | 0.8 | 89.0 | 4.5 |
| −3 1 6 | 1.8543 | 49.09 | 2 | 474.7 | 0.8 | 90.9 | 4.7 |
| 1 −5 4 | 1.8503 | 49.20 | 2 | 577.9 | 1.2 | 57.3 | 1.9 |
| 2 −6 0 | 1.8501 | 49.21 | 2 | 1488.7 | 8.3 | 216.3 | 26.6 |
| 1 −1 6 | 1.8422 | 49.44 | 2 | 1499.1 | 8.3 | 204.6 | 23.6 |
| 1 5 −1 | 1.8354 | 49.63 | 2 | 528.5 | 1.0 | 99.6 | 5.6 |
| 5 −1 2 | 1.8260 | 49.90 | 2 | 539.5 | 1.1 | 49.0 | 1.3 |
| −6 2 2 | 1.8222 | 50.01 | 2 | 1433.4 | 7.4 | 209.5 | 24.3 |
| 3 3 −4 | 1.8209 | 50.05 | 2 | 516.0 | 1.0 | 97.9 | 5.3 |
| 3 3 1 | 1.8178 | 50.15 | 2 | 483.5 | 0.8 | 92.9 | 4.8 |
| 2 2 −6 | 1.8153 | 50.22 | 2 | 1436.4 | 7.4 | 209.7 | 24.2 |
| 5 1 −2 | 1.8148 | 50.23 | 2 | 491.3 | 0.9 | 94.5 | 4.9 |
| 2 2 4 | 1.8111 | 50.34 | 2 | 1395.9 | 6.9 | 203.6 | 22.7 |
| 4 −4 4 | 1.7533 | 52.12 | 2 | 1047.6 | 3.6 | 155.1 | 12.4 |
| −6 4 3 | 1.7018 | 53.83 | 2 | 306.4 | 0.3 | 49.4 | 1.2 |
| 0 2 6 | 1.6814 | 54.53 | 2 | 352.6 | 0.4 | 60.4 | 1.8 |
| 2 0 −7 | 1.6808 | 54.55 | 2 | 322.8 | 0.3 | 54.6 | 1.4 |
| 2 4 −5 | 1.6631 | 55.19 | 2 | 285.5 | 0.2 | 46.9 | 1.0 |
| 6 0 −1 | 1.6538 | 55.52 | 2 | 342.5 | 0.3 | 58.9 | 1.6 |
| 4 2 2 | 1.6517 | 55.60 | 2 | 359.4 | 0.4 | 62.7 | 1.8 |
| 4 −6 3 | 1.6369 | 56.14 | 2 | 478.1 | 0.6 | 81.6 | 3.1 |
| 6 −4 2 | 1.6235 | 56.65 | 2 | 477.4 | 0.6 | 83.4 | 3.1 |
| 2 −4 6 | 1.6186 | 56.84 | 2 | 477.3 | 0.6 | 83.0 | 3.1 |
| 4 −2 5 | 1.6096 | 57.18 | 2 | 475.8 | 0.6 | 84.6 | 3.2 |
| 3 −7 1 | 1.6000 | 57.56 | 2 | 546.8 | 0.8 | 59.2 | 1.5 |
| −7 3 1 | 1.5767 | 58.49 | 2 | 512.3 | 0.7 | 51.4 | 1.1 |
| 1 3 −7 | 1.5700 | 58.77 | 2 | 517.8 | 0.7 | 53.3 | 1.2 |
| 6 −6 1 | 1.5361 | 60.20 | 2 | 962.1 | 2.2 | 149.9 | 9.3 |
| −4 4 6 | 1.5353 | 60.23 | 2 | 1328.7 | 4.2 | 206.3 | 17.5 |
| 2 −6 5 | 1.5195 | 60.92 | 2 | 783.1 | 1.4 | 81.8 | 2.7 |
| −5 7 1 | 1.5110 | 61.30 | 2 | 250.7 | 0.1 | 59.4 | 1.4 |
| 2 −2 7 | 1.5095 | 61.37 | 2 | 906.6 | 1.9 | 141.0 | 8.0 |
| −5 5 5 | 1.5062 | 61.52 | 2 | 788.5 | 1.4 | 103.1 | 4.2 |
| 6 −2 3 | 1.5015 | 61.73 | 2 | 842.8 | 1.6 | 92.0 | 3.4 |
| −7 5 2 | 1.4994 | 61.82 | 2 | 226.2 | 0.1 | 55.6 | 1.2 |
| −3 3 7 | 1.4935 | 62.10 | 2 | 713.6 | 1.1 | 87.1 | 3.0 |
| 4 4 −2 | 1.4872 | 62.39 | 2 | 1371.1 | 4.1 | 215.8 | 18.2 |
| 1 −7 3 | 1.4846 | 62.51 | 2 | 252.1 | 0.1 | 60.2 | 1.4 |
| 1 5 −6 | 1.4709 | 63.16 | 2 | 233.7 | 0.1 | 56.9 | 1.2 |
| 3 5 −3 | 1.4589 | 63.74 | 2 | 808.7 | 1.4 | 107.9 | 4.4 |
| 5 3 −1 | 1.4508 | 64.14 | 2 | 695.3 | 1.0 | 84.5 | 2.7 |
| −1 7 2 | 1.4083 | 66.32 | 2 | 400.0 | 0.3 | 84.4 | 2.6 |
| 1 5 4 | 1.3951 | 67.03 | 2 | 352.8 | 0.2 | 76.3 | 2.1 |
| −7 1 5 | 1.3912 | 67.24 | 2 | 369.9 | 0.3 | 80.1 | 2.3 |
| 5 1 −7 | 1.3888 | 67.37 | 2 | 372.9 | 0.3 | 80.3 | 2.3 |
| 4 −8 2 | 1.3739 | 68.20 | 2 | 698.5 | 0.9 | 75.3 | 2.0 |
| 8 −4 0 | 1.3558 | 69.24 | 2 | 747.3 | 1.0 | 84.2 | 2.4 |
| 0 4 −8 | 1.3501 | 69.58 | 2 | 719.0 | 0.9 | 81.0 | 2.2 |
| −3 7 4 | 1.3500 | 69.58 | 2 | 886.4 | 1.4 | 124.3 | 5.2 |
| 2 6 1 | 1.3431 | 70.00 | 2 | 1225.9 | 2.6 | 201.1 | 13.5 |

### Ordering F2-1

DFT's static cell, in C2/m, has a = 23.016, b = 5.822 and c = 9.298 Å, with α = 90.0°, β = 92.6° and γ = 90.0°. The thermal strain comes from the learned potential's phonons in twelve strained cells. To first order it is the elastic compliance times Σ E·γ/V, where E is a mode's energy with its zero-point part, γ its Grüneisen tensor and V the volume. At 300 K that gives 0.66%, 2.63% and 0.22% along a, b and c. The cell then has a = 23.159, b = 5.975 and c = 9.315 Å, with α = 90.0°, β = 93.9° and γ = 90.0°, which is 3.3% larger in volume. The fractional coordinates are left as DFT's.

#### Thermal motion

An atom of mass m has U = Σ E·e·e*/(m·ω²), averaged over the mesh's wave vectors and summed over the branches, where E is a mode's energy with its zero-point part and e the atom's part of its eigenvector. These come from the learned potential's harmonic phonons, on a mesh of 14×8×6. A finite mesh misses a little of the longest waves' motion. At 300 K the distinct sites have the following, in Å², with B = 8π²U for the mean.

| Element and Wyckoff letter | x | y | z | Least U | Middle | Greatest | Mean U | B |
| --- | --- | --- | --- | --- | --- | --- | --- | --- |
| Cl i | 0.2035 | 0.5000 | 0.3631 | 0.0287 | 0.0314 | 0.0358 | 0.0320 | 2.52 |
| I i | 0.0907 | 0.0000 | 0.0136 | 0.0280 | 0.0298 | 0.0337 | 0.0305 | 2.41 |
| I i | 0.3802 | 0.5000 | 0.4306 | 0.0225 | 0.0254 | 0.0392 | 0.0291 | 2.29 |
| I i | 0.0159 | 0.5000 | 0.7783 | 0.0228 | 0.0266 | 0.0340 | 0.0278 | 2.19 |
| I i | 0.1975 | 0.5000 | 0.7964 | 0.0215 | 0.0258 | 0.0374 | 0.0282 | 2.23 |
| Au j | 0.1500 | 0.7462 | 0.1980 | 0.0249 | 0.0254 | 0.0332 | 0.0278 | 2.20 |
| Au j | 0.4496 | 0.7496 | 0.6010 | 0.0208 | 0.0269 | 0.0307 | 0.0261 | 2.06 |
| Au e | 0.2500 | 0.7500 | 0.0000 | 0.0204 | 0.0255 | 0.0299 | 0.0253 | 1.99 |

| T (K) | Mean U of Cl | Mean U of I | Mean U of Au |
| --- | --- | --- | --- |
| 0 | 0.0040 | 0.0023 | 0.0019 |
| 100 | 0.0115 | 0.0099 | 0.0091 |
| 200 | 0.0216 | 0.0194 | 0.0178 |
| 300 | 0.0320 | 0.0289 | 0.0266 |
| 400 | 0.0424 | 0.0385 | 0.0355 |
| 600 | 0.0634 | 0.0576 | 0.0532 |
| 900 | 0.0949 | 0.0864 | 0.0797 |

#### The strongest X-ray line, worked through

For 2 0 1, d = 7.0091 Å, so 2θ = 12.62° and sin θ/λ = 0.0713 per Å. Each element's sum is over its atoms in the calculated cell of 20, and holds their phases and thermal factors.

| Element | f (electrons) | Sum, real part | Imaginary part |
| --- | --- | --- | --- |
| Cl | 16.04 | 0.251 | 0.000 |
| I | 50.88 | 2.834 | 0.000 |
| Au | 76.94 | −9.878 | 0.000 |

Adding f times each sum gives |F| = 611.8 electrons. The line's strength is |F|² times the number of equivalent reflections, 2, times the Lorentz and polarisation factor (1 + cos²2θ)/(sin²θ·cos θ) = 162.6. Neutrons have the same form without the factor 1 + cos²2θ.

#### Lines

From 2θ = 3.1° to 70°, 78 distinct reflections reach 1% of the strongest for X-rays or for neutrons. Reflections that overlap are listed apart.

| h k l | d (Å) | 2θ (°) | Equivalents | X-ray F (electrons) | X-ray strength (strongest = 100) | Neutron F (fm) | Neutron strength (strongest = 100) |
| --- | --- | --- | --- | --- | --- | --- | --- |
| 2 0 0 | 11.5521 | 7.65 | 2 | 41.2 | 1.2 | 8.9 | 6.4 |
| 0 0 1 | 9.2931 | 9.51 | 2 | 40.4 | 0.8 | 6.1 | 2.0 |
| 2 0 −1 | 7.4974 | 11.79 | 2 | 51.2 | 0.8 | 9.7 | 3.2 |
| 2 0 1 | 7.0091 | 12.62 | 2 | 611.8 | 100.0 | 58.0 | 100.0 |
| 1 1 1 | 4.8733 | 18.19 | 4 | 51.5 | 0.7 | 8.6 | 2.1 |
| 3 1 1 | 4.1389 | 21.45 | 4 | 66.9 | 0.8 | 7.8 | 1.3 |
| 4 0 −2 | 3.7487 | 23.72 | 2 | 141.1 | 1.5 | 2.9 | 0.1 |
| 5 1 0 | 3.6552 | 24.33 | 4 | 350.3 | 17.0 | 54.8 | 49.4 |
| 1 1 −2 | 3.6534 | 24.34 | 4 | 352.6 | 17.2 | 55.0 | 49.7 |
| 1 1 2 | 3.5924 | 24.76 | 4 | 101.2 | 1.4 | 2.4 | 0.1 |
| 4 0 2 | 3.5046 | 25.39 | 2 | 395.0 | 9.9 | 24.7 | 4.6 |
| 5 1 −1 | 3.4665 | 25.68 | 4 | 21.3 | 0.1 | 10.9 | 1.8 |
| 3 1 −2 | 3.3837 | 26.32 | 4 | 6.8 | 0.0 | 12.0 | 2.0 |
| 5 1 1 | 3.3402 | 26.67 | 4 | 103.6 | 1.2 | 0.8 | 0.0 |
| 6 0 −2 | 3.0706 | 29.06 | 2 | 996.3 | 47.2 | 126.0 | 93.1 |
| 0 2 0 | 2.9873 | 29.89 | 2 | 304.2 | 4.1 | 14.7 | 1.2 |
| 7 1 0 | 2.8891 | 30.93 | 4 | 2.0 | 0.0 | 13.5 | 1.9 |
| 8 0 −1 | 2.8134 | 31.78 | 2 | 533.5 | 11.2 | 56.3 | 15.7 |
| 4 0 −3 | 2.8117 | 31.80 | 2 | 542.1 | 11.5 | 56.5 | 15.8 |
| 7 1 −1 | 2.8072 | 31.85 | 4 | 16.5 | 0.0 | 11.6 | 1.3 |
| 1 1 −3 | 2.7506 | 32.53 | 4 | 1.1 | 0.0 | 11.1 | 1.2 |
| 2 2 1 | 2.7481 | 32.56 | 4 | 763.7 | 43.5 | 87.9 | 73.0 |
| 7 1 1 | 2.7129 | 32.99 | 4 | 221.4 | 3.5 | 30.4 | 8.5 |
| 1 1 3 | 2.7114 | 33.01 | 4 | 218.9 | 3.5 | 30.6 | 8.6 |
| 3 1 −3 | 2.6415 | 33.91 | 4 | 21.5 | 0.0 | 12.0 | 1.3 |
| 8 0 −2 | 2.5323 | 35.42 | 2 | 43.6 | 0.1 | 17.1 | 1.2 |
| 6 0 3 | 2.3364 | 38.50 | 2 | 870.3 | 19.6 | 109.2 | 41.5 |
| 10 0 0 | 2.3104 | 38.95 | 2 | 376.4 | 3.6 | 27.0 | 2.5 |
| 2 0 −4 | 2.3086 | 38.98 | 2 | 368.3 | 3.4 | 26.1 | 2.3 |
| 4 2 2 | 2.2735 | 39.61 | 4 | 834.4 | 33.8 | 113.9 | 85.8 |
| 6 2 −2 | 2.1412 | 42.17 | 4 | 301.8 | 3.8 | 18.1 | 1.9 |
| 9 1 2 | 2.0515 | 44.11 | 4 | 145.2 | 0.8 | 32.4 | 5.8 |
| 3 1 4 | 2.0505 | 44.13 | 4 | 149.7 | 0.9 | 32.9 | 5.9 |
| 8 2 −1 | 2.0481 | 44.19 | 4 | 661.6 | 16.6 | 81.9 | 36.5 |
| 4 2 −3 | 2.0475 | 44.20 | 4 | 653.8 | 16.2 | 81.7 | 36.3 |
| 6 2 −3 | 1.9168 | 47.39 | 4 | 47.4 | 0.1 | 15.5 | 1.2 |
| 11 1 −2 | 1.8670 | 48.74 | 4 | 207.2 | 1.3 | 41.9 | 8.1 |
| 7 1 −4 | 1.8663 | 48.76 | 4 | 212.9 | 1.4 | 42.6 | 8.3 |
| 12 0 1 | 1.8601 | 48.93 | 2 | 743.5 | 8.3 | 99.7 | 22.7 |
| 0 0 5 | 1.8586 | 48.97 | 2 | 741.8 | 8.3 | 100.3 | 23.0 |
| 6 2 3 | 1.8404 | 49.49 | 4 | 281.7 | 2.3 | 26.3 | 3.1 |
| 5 3 0 | 1.8289 | 49.82 | 4 | 256.4 | 1.9 | 49.0 | 10.6 |
| 1 3 −2 | 1.8287 | 49.82 | 4 | 258.5 | 1.9 | 49.3 | 10.8 |
| 10 2 0 | 1.8276 | 49.86 | 4 | 713.2 | 14.7 | 104.5 | 48.4 |
| 2 2 −4 | 1.8267 | 49.88 | 4 | 719.8 | 14.9 | 105.3 | 49.1 |
| 11 1 2 | 1.7814 | 51.24 | 4 | 18.0 | 0.0 | 15.7 | 1.0 |
| 8 0 4 | 1.7523 | 52.16 | 2 | 538.6 | 3.8 | 80.4 | 13.3 |
| 13 1 −1 | 1.6955 | 54.04 | 4 | 139.9 | 0.5 | 22.6 | 2.0 |
| 5 1 −5 | 1.6944 | 54.08 | 4 | 132.3 | 0.4 | 22.8 | 2.0 |
| 7 3 1 | 1.6667 | 55.05 | 4 | 155.9 | 0.6 | 25.7 | 2.5 |
| 1 3 3 | 1.6664 | 55.07 | 4 | 153.5 | 0.5 | 25.7 | 2.5 |
| 13 1 −2 | 1.6346 | 56.23 | 4 | 45.8 | 0.0 | 17.8 | 1.2 |
| 11 1 3 | 1.6221 | 56.70 | 4 | 236.1 | 1.2 | 40.6 | 5.9 |
| 5 1 5 | 1.6215 | 56.73 | 4 | 237.2 | 1.2 | 41.2 | 6.1 |
| 12 2 0 | 1.6184 | 56.85 | 4 | 39.4 | 0.0 | 17.7 | 1.1 |
| 12 2 1 | 1.5790 | 58.40 | 4 | 274.5 | 1.5 | 28.5 | 2.8 |
| 0 2 5 | 1.5781 | 58.43 | 4 | 275.5 | 1.5 | 27.9 | 2.7 |
| 12 0 −4 | 1.5353 | 60.23 | 2 | 623.7 | 3.7 | 97.5 | 15.6 |
| 14 0 2 | 1.5224 | 60.79 | 2 | 477.3 | 2.1 | 75.2 | 9.1 |
| 2 0 6 | 1.5214 | 60.84 | 2 | 484.7 | 2.2 | 76.1 | 9.3 |
| 8 2 4 | 1.5115 | 61.28 | 4 | 409.4 | 3.0 | 42.9 | 5.9 |
| 14 0 −3 | 1.5000 | 61.80 | 2 | 392.4 | 1.4 | 50.7 | 4.1 |
| 10 0 −5 | 1.4995 | 61.82 | 2 | 407.5 | 1.5 | 51.5 | 4.2 |
| 0 4 0 | 1.4937 | 62.09 | 2 | 695.9 | 4.3 | 109.7 | 18.8 |
| 15 1 0 | 1.4915 | 62.19 | 4 | 90.7 | 0.1 | 25.2 | 2.0 |
| 3 1 −6 | 1.4904 | 62.24 | 4 | 103.0 | 0.2 | 26.8 | 2.2 |
| 9 3 2 | 1.4717 | 63.12 | 4 | 98.3 | 0.2 | 26.7 | 2.2 |
| 3 3 4 | 1.4713 | 63.14 | 4 | 101.5 | 0.2 | 27.1 | 2.2 |
| 2 4 1 | 1.4609 | 63.65 | 4 | 372.8 | 2.3 | 47.5 | 6.8 |
| 16 0 −2 | 1.4067 | 66.41 | 2 | 317.5 | 0.8 | 30.4 | 1.3 |
| 8 0 −6 | 1.4059 | 66.45 | 2 | 304.5 | 0.7 | 28.6 | 1.2 |
| 11 3 −2 | 1.3989 | 66.82 | 4 | 165.6 | 0.4 | 37.4 | 3.9 |
| 7 3 −4 | 1.3986 | 66.84 | 4 | 171.4 | 0.4 | 38.2 | 4.1 |
| 4 4 2 | 1.3741 | 68.19 | 4 | 260.3 | 1.0 | 21.7 | 1.3 |
| 12 2 −4 | 1.3655 | 68.68 | 4 | 274.8 | 1.1 | 24.3 | 1.6 |
| 14 2 2 | 1.3564 | 69.21 | 4 | 376.0 | 2.0 | 41.6 | 4.6 |
| 2 2 6 | 1.3557 | 69.25 | 4 | 368.7 | 1.9 | 40.7 | 4.4 |
| 6 4 −2 | 1.3432 | 69.99 | 4 | 608.4 | 5.0 | 100.4 | 26.7 |

### Ordering F2-186

DFT's static cell, in P1, has a = 10.978, b = 11.089 and c = 11.731 Å, with α = 95.4°, β = 99.8° and γ = 116.1°. The thermal strain comes from the learned potential's phonons in twelve strained cells. To first order it is the elastic compliance times Σ E·γ/V, where E is a mode's energy with its zero-point part, γ its Grüneisen tensor and V the volume. At 300 K that gives 0.93%, 0.97% and 0.98% along a, b and c. The cell then has a = 11.076, b = 11.193 and c = 11.842 Å, with α = 94.5°, β = 101.1° and γ = 115.2°, which is 3.3% larger in volume. The fractional coordinates are left as DFT's.

#### Thermal motion

An atom of mass m has U = Σ E·e·e*/(m·ω²), averaged over the mesh's wave vectors and summed over the branches, where E is a mode's energy with its zero-point part and e the atom's part of its eigenvector. These come from the learned potential's harmonic phonons, on a mesh of 8×8×6. A finite mesh misses a little of the longest waves' motion. At 300 K the distinct sites have the following, in Å², with B = 8π²U for the mean.

| Element and Wyckoff letter | x | y | z | Least U | Middle | Greatest | Mean U | B |
| --- | --- | --- | --- | --- | --- | --- | --- | --- |
| Au a | 0.4474 | 0.6495 | 0.6969 | 0.0217 | 0.0286 | 0.0337 | 0.0280 | 2.21 |
| Au a | 0.6014 | 0.1993 | 0.1012 | 0.0237 | 0.0276 | 0.0371 | 0.0295 | 2.33 |
| Cl a | 0.9307 | 0.9715 | 0.8109 | 0.0310 | 0.0321 | 0.0408 | 0.0346 | 2.74 |
| I a | 0.4515 | 0.8328 | 0.5685 | 0.0254 | 0.0304 | 0.0388 | 0.0315 | 2.49 |
| Au a | 0.3539 | 0.9497 | 0.1033 | 0.0234 | 0.0260 | 0.0414 | 0.0303 | 2.39 |
| Au a | 0.4999 | 0.4975 | 0.5005 | 0.0207 | 0.0280 | 0.0299 | 0.0262 | 2.07 |
| Cl a | 0.3414 | 0.7746 | 0.2084 | 0.0293 | 0.0403 | 0.0416 | 0.0371 | 2.93 |
| Cl a | 0.3639 | 0.1234 | 0.9975 | 0.0311 | 0.0384 | 0.0428 | 0.0374 | 2.95 |
| Au a | 0.7482 | 0.7512 | 0.4969 | 0.0200 | 0.0284 | 0.0298 | 0.0261 | 2.06 |
| Au a | 0.4028 | 0.8009 | 0.9024 | 0.0225 | 0.0279 | 0.0327 | 0.0277 | 2.19 |
| I a | 0.2416 | 0.0664 | 0.6401 | 0.0255 | 0.0269 | 0.0410 | 0.0311 | 2.46 |
| I a | 0.7520 | 0.9308 | 0.3640 | 0.0217 | 0.0295 | 0.0370 | 0.0294 | 2.32 |
| Au a | 0.6485 | 0.0493 | 0.8973 | 0.0202 | 0.0281 | 0.0299 | 0.0261 | 2.06 |
| Au a | 0.2977 | 0.0983 | 0.2993 | 0.0233 | 0.0275 | 0.0341 | 0.0283 | 2.23 |
| I a | 0.6563 | 0.8676 | 0.0223 | 0.0214 | 0.0292 | 0.0396 | 0.0300 | 2.37 |
| I a | 0.6433 | 0.2391 | 0.7821 | 0.0203 | 0.0270 | 0.0378 | 0.0284 | 2.24 |
| Au a | 0.5503 | 0.3480 | 0.3010 | 0.0204 | 0.0288 | 0.0323 | 0.0272 | 2.14 |
| Au a | 0.6986 | 0.9003 | 0.6972 | 0.0231 | 0.0270 | 0.0356 | 0.0286 | 2.26 |
| I a | 0.5438 | 0.1598 | 0.4244 | 0.0235 | 0.0310 | 0.0373 | 0.0306 | 2.42 |
| Cl a | 0.0674 | 0.0302 | 0.1851 | 0.0306 | 0.0317 | 0.0447 | 0.0357 | 2.82 |
| Au a | 0.9473 | 0.1482 | 0.7020 | 0.0235 | 0.0267 | 0.0339 | 0.0280 | 2.21 |
| Au a | 0.1059 | 0.7033 | 0.1023 | 0.0234 | 0.0278 | 0.0345 | 0.0286 | 2.26 |
| I a | 0.4512 | 0.4691 | 0.8260 | 0.0235 | 0.0292 | 0.0313 | 0.0280 | 2.21 |
| I a | 0.9462 | 0.3303 | 0.5774 | 0.0243 | 0.0312 | 0.0335 | 0.0297 | 2.34 |
| Au a | 0.8533 | 0.4523 | 0.0980 | 0.0222 | 0.0291 | 0.0351 | 0.0288 | 2.27 |
| Au a | 0.9980 | 0.9988 | 0.4998 | 0.0216 | 0.0285 | 0.0328 | 0.0276 | 2.18 |
| I a | 0.8513 | 0.2664 | 0.2225 | 0.0251 | 0.0291 | 0.0367 | 0.0303 | 2.39 |
| I a | 0.8585 | 0.6472 | 0.9832 | 0.0259 | 0.0289 | 0.0359 | 0.0302 | 2.39 |
| Au a | 0.2495 | 0.2451 | 0.5042 | 0.0220 | 0.0278 | 0.0333 | 0.0277 | 2.19 |
| Au a | 0.8974 | 0.2991 | 0.8984 | 0.0201 | 0.0278 | 0.0299 | 0.0259 | 2.05 |
| I a | 0.7532 | 0.5735 | 0.6281 | 0.0210 | 0.0262 | 0.0375 | 0.0282 | 2.23 |
| I a | 0.2478 | 0.4224 | 0.3710 | 0.0229 | 0.0292 | 0.0355 | 0.0292 | 2.31 |
| Au a | 0.1504 | 0.5508 | 0.9018 | 0.0223 | 0.0270 | 0.0332 | 0.0275 | 2.17 |
| Au a | 0.7986 | 0.5991 | 0.2979 | 0.0207 | 0.0289 | 0.0323 | 0.0273 | 2.16 |
| I a | 0.1486 | 0.3597 | 0.0199 | 0.0225 | 0.0269 | 0.0439 | 0.0311 | 2.45 |
| I a | 0.1524 | 0.7405 | 0.7810 | 0.0268 | 0.0277 | 0.0391 | 0.0312 | 2.46 |
| Au a | 0.0504 | 0.8540 | 0.2961 | 0.0235 | 0.0277 | 0.0346 | 0.0286 | 2.26 |
| Au a | 0.1995 | 0.4012 | 0.7004 | 0.0213 | 0.0284 | 0.0320 | 0.0272 | 2.15 |
| I a | 0.0541 | 0.6721 | 0.4192 | 0.0241 | 0.0301 | 0.0365 | 0.0302 | 2.39 |
| I a | 0.5457 | 0.5270 | 0.1712 | 0.0223 | 0.0248 | 0.0406 | 0.0292 | 2.31 |

| T (K) | Mean U of Au | Mean U of Cl | Mean U of I |
| --- | --- | --- | --- |
| 0 | 0.0019 | 0.0042 | 0.0024 |
| 100 | 0.0094 | 0.0130 | 0.0102 |
| 200 | 0.0186 | 0.0244 | 0.0200 |
| 300 | 0.0278 | 0.0362 | 0.0299 |
| 400 | 0.0370 | 0.0481 | 0.0398 |
| 600 | 0.0554 | 0.0719 | 0.0596 |
| 900 | 0.0831 | 0.1076 | 0.0894 |

#### The strongest X-ray line, worked through

For 1 −1 1, d = 7.0041 Å, so 2θ = 12.63° and sin θ/λ = 0.0714 per Å. Each element's sum is over its atoms in the calculated cell of 40, and holds their phases and thermal factors.

| Element | f (electrons) | Sum, real part | Imaginary part |
| --- | --- | --- | --- |
| Au | 76.93 | −19.734 | −0.002 |
| Cl | 16.04 | 0.525 | 0.002 |
| I | 50.87 | 5.726 | −0.014 |

Adding f times each sum gives |F| = 1218.5 electrons. The line's strength is |F|² times the number of equivalent reflections, 2, times the Lorentz and polarisation factor (1 + cos²2θ)/(sin²θ·cos θ) = 162.4. Neutrons have the same form without the factor 1 + cos²2θ.

#### Lines

From 2θ = 3.1° to 70°, 90 distinct reflections reach 1% of the strongest for X-rays or for neutrons. Reflections that overlap are listed apart.

| h k l | d (Å) | 2θ (°) | Equivalents | X-ray F (electrons) | X-ray strength (strongest = 100) | Neutron F (fm) | Neutron strength (strongest = 100) |
| --- | --- | --- | --- | --- | --- | --- | --- |
| 0 0 1 | 11.4287 | 7.73 | 2 | 62.1 | 0.7 | 11.3 | 2.5 |
| 0 1 0 | 9.9602 | 8.87 | 2 | 74.4 | 0.8 | 14.7 | 3.3 |
| 1 0 −1 | 8.5257 | 10.37 | 2 | 64.3 | 0.4 | 9.8 | 1.1 |
| 1 −1 1 | 7.0041 | 12.63 | 2 | 1218.5 | 100.0 | 115.3 | 100.0 |
| 1 −3 0 | 3.6925 | 24.08 | 2 | 726.6 | 9.4 | 112.3 | 26.8 |
| −3 1 1 | 3.6521 | 24.35 | 2 | 711.1 | 8.8 | 110.5 | 25.4 |
| 1 1 −3 | 3.6309 | 24.50 | 2 | 709.3 | 8.7 | 110.2 | 24.9 |
| 1 1 2 | 3.6259 | 24.53 | 2 | 694.4 | 8.3 | 108.7 | 24.2 |
| 2 −2 2 | 3.5020 | 25.41 | 2 | 790.1 | 10.0 | 49.9 | 4.8 |
| −2 2 3 | 3.0676 | 29.09 | 2 | 2026.4 | 49.2 | 255.7 | 96.9 |
| 2 2 −1 | 2.9823 | 29.94 | 2 | 616.9 | 4.3 | 30.8 | 1.3 |
| −3 3 2 | 2.8301 | 31.59 | 2 | 1086.5 | 11.9 | 114.5 | 16.6 |
| −1 1 4 | 2.7902 | 32.05 | 2 | 1016.5 | 10.1 | 105.3 | 13.7 |
| 1 3 −2 | 2.7535 | 32.49 | 2 | 1493.3 | 21.1 | 170.3 | 34.9 |
| 2 −4 1 | 2.7406 | 32.65 | 2 | 422.2 | 1.7 | 58.0 | 4.0 |
| 3 1 0 | 2.7345 | 32.72 | 2 | 1557.7 | 22.6 | 181.2 | 39.0 |
| 4 −2 0 | 2.7148 | 32.97 | 2 | 450.4 | 1.9 | 62.9 | 4.6 |
| 0 2 −4 | 2.6973 | 33.19 | 2 | 443.1 | 1.8 | 61.3 | 4.3 |
| 2 0 3 | 2.6863 | 33.33 | 2 | 472.6 | 2.0 | 66.3 | 5.1 |
| 3 −3 3 | 2.3347 | 38.53 | 2 | 1729.5 | 19.5 | 217.5 | 41.6 |
| −4 4 1 | 2.3300 | 38.61 | 2 | 694.9 | 3.1 | 47.0 | 1.9 |
| 0 0 5 | 2.2857 | 39.39 | 2 | 730.5 | 3.3 | 52.9 | 2.4 |
| 0 4 −3 | 2.2814 | 39.47 | 2 | 1674.4 | 17.3 | 227.8 | 43.7 |
| 4 0 1 | 2.2599 | 39.86 | 2 | 1630.4 | 16.0 | 222.7 | 41.0 |
| 0 4 2 | 2.1453 | 42.08 | 2 | 573.1 | 1.8 | 32.6 | 0.8 |
| 4 0 −4 | 2.1314 | 42.37 | 2 | 569.1 | 1.7 | 32.9 | 0.8 |
| 3 −5 2 | 2.0686 | 43.73 | 2 | 312.7 | 0.5 | 67.1 | 3.2 |
| −1 5 1 | 2.0631 | 43.85 | 2 | 1271.9 | 7.9 | 155.7 | 17.0 |
| 5 −3 1 | 2.0534 | 44.07 | 2 | 291.0 | 0.4 | 64.1 | 2.8 |
| −5 1 3 | 2.0428 | 44.30 | 2 | 1323.2 | 8.3 | 165.6 | 18.8 |
| 1 −3 5 | 2.0420 | 44.32 | 2 | 281.7 | 0.4 | 62.5 | 2.7 |
| 1 3 3 | 2.0396 | 44.38 | 2 | 1374.1 | 9.0 | 173.7 | 20.7 |
| 3 1 −5 | 2.0354 | 44.48 | 2 | 1314.2 | 8.2 | 163.3 | 18.2 |
| 3 −1 4 | 2.0334 | 44.52 | 2 | 261.1 | 0.3 | 59.8 | 2.4 |
| −3 5 3 | 1.8786 | 48.42 | 2 | 501.5 | 1.0 | 94.9 | 5.3 |
| 5 −5 0 | 1.8754 | 48.50 | 2 | 1500.3 | 8.7 | 201.2 | 23.8 |
| −5 3 4 | 1.8685 | 48.69 | 2 | 490.5 | 0.9 | 93.0 | 5.1 |
| −1 3 5 | 1.8580 | 48.99 | 2 | 458.0 | 0.8 | 88.6 | 4.5 |
| −3 1 6 | 1.8541 | 49.10 | 2 | 470.2 | 0.8 | 89.9 | 4.7 |
| 1 −5 4 | 1.8470 | 49.30 | 2 | 572.3 | 1.2 | 55.1 | 1.7 |
| 2 −6 0 | 1.8462 | 49.32 | 2 | 1484.5 | 8.2 | 216.0 | 26.7 |
| 1 −1 6 | 1.8408 | 49.48 | 2 | 1498.7 | 8.3 | 203.3 | 23.5 |
| 1 5 −1 | 1.8362 | 49.61 | 2 | 524.9 | 1.0 | 99.1 | 5.6 |
| 5 −1 2 | 1.8299 | 49.79 | 2 | 544.5 | 1.1 | 48.8 | 1.3 |
| −6 2 2 | 1.8261 | 49.90 | 2 | 1443.2 | 7.6 | 210.3 | 24.8 |
| 3 3 −4 | 1.8242 | 49.96 | 2 | 511.6 | 0.9 | 96.7 | 5.2 |
| 3 3 1 | 1.8223 | 50.01 | 2 | 485.3 | 0.9 | 93.5 | 4.9 |
| 5 1 −2 | 1.8213 | 50.04 | 2 | 497.9 | 0.9 | 95.0 | 5.0 |
| 2 2 −6 | 1.8154 | 50.21 | 2 | 1428.1 | 7.3 | 208.1 | 24.0 |
| 2 2 4 | 1.8129 | 50.29 | 2 | 1394.1 | 6.9 | 204.0 | 23.0 |
| 4 −4 4 | 1.7510 | 52.20 | 2 | 1049.8 | 3.6 | 156.0 | 12.7 |
| −4 6 2 | 1.7116 | 53.49 | 2 | 280.4 | 0.2 | 45.1 | 1.0 |
| −6 4 3 | 1.7017 | 53.83 | 2 | 301.9 | 0.3 | 49.4 | 1.2 |
| 0 2 6 | 1.6807 | 54.56 | 2 | 349.1 | 0.4 | 57.9 | 1.6 |
| 2 0 −7 | 1.6800 | 54.58 | 2 | 325.7 | 0.3 | 53.3 | 1.4 |
| 2 4 −5 | 1.6639 | 55.15 | 2 | 295.1 | 0.3 | 47.8 | 1.1 |
| 6 0 −1 | 1.6595 | 55.31 | 2 | 331.2 | 0.3 | 56.2 | 1.5 |
| 4 2 2 | 1.6562 | 55.43 | 2 | 349.1 | 0.3 | 59.4 | 1.7 |
| 4 −6 3 | 1.6329 | 56.29 | 2 | 481.7 | 0.6 | 82.1 | 3.1 |
| 6 −4 2 | 1.6235 | 56.65 | 2 | 478.0 | 0.6 | 83.0 | 3.1 |
| 2 −4 6 | 1.6160 | 56.94 | 2 | 478.8 | 0.6 | 82.2 | 3.1 |
| 4 −2 5 | 1.6097 | 57.18 | 2 | 473.8 | 0.6 | 83.0 | 3.1 |
| 3 −7 1 | 1.5960 | 57.72 | 2 | 543.1 | 0.8 | 56.6 | 1.4 |
| −7 3 1 | 1.5793 | 58.39 | 2 | 515.7 | 0.7 | 50.7 | 1.1 |
| 1 3 −7 | 1.5690 | 58.81 | 2 | 512.5 | 0.7 | 52.1 | 1.2 |
| −4 4 6 | 1.5338 | 60.29 | 2 | 1322.9 | 4.1 | 205.1 | 17.4 |
| 6 −6 1 | 1.5335 | 60.31 | 2 | 968.7 | 2.2 | 151.2 | 9.5 |
| 2 −6 5 | 1.5164 | 61.06 | 2 | 791.6 | 1.4 | 83.1 | 2.8 |
| 2 −2 7 | 1.5082 | 61.43 | 2 | 903.8 | 1.9 | 141.3 | 8.0 |
| −5 7 1 | 1.5073 | 61.47 | 2 | 250.4 | 0.1 | 59.9 | 1.4 |
| −5 5 5 | 1.5044 | 61.60 | 2 | 789.4 | 1.4 | 101.7 | 4.2 |
| 6 −2 3 | 1.5037 | 61.63 | 2 | 836.1 | 1.6 | 90.4 | 3.3 |
| −7 5 2 | 1.4990 | 61.84 | 2 | 233.6 | 0.1 | 56.9 | 1.3 |
| −3 3 7 | 1.4923 | 62.15 | 2 | 707.2 | 1.1 | 87.9 | 3.1 |
| 4 4 −2 | 1.4912 | 62.21 | 2 | 1369.3 | 4.1 | 215.1 | 18.3 |
| 1 −7 3 | 1.4823 | 62.62 | 2 | 239.1 | 0.1 | 58.7 | 1.4 |
| 1 5 −6 | 1.4702 | 63.19 | 2 | 218.2 | 0.1 | 54.7 | 1.2 |
| 3 5 −3 | 1.4613 | 63.62 | 2 | 792.5 | 1.3 | 104.3 | 4.2 |
| 5 3 −1 | 1.4556 | 63.90 | 2 | 706.9 | 1.0 | 87.1 | 2.9 |
| −1 7 2 | 1.4069 | 66.39 | 2 | 397.3 | 0.3 | 84.3 | 2.6 |
| 1 5 4 | 1.3957 | 66.99 | 2 | 348.8 | 0.2 | 76.4 | 2.1 |
| −2 2 8 | 1.3951 | 67.03 | 2 | 563.9 | 0.6 | 53.0 | 1.0 |
| −7 1 5 | 1.3944 | 67.07 | 2 | 377.2 | 0.3 | 80.1 | 2.3 |
| 5 1 −7 | 1.3908 | 67.26 | 2 | 369.5 | 0.3 | 78.6 | 2.2 |
| 4 −8 2 | 1.3703 | 68.41 | 2 | 701.5 | 0.9 | 75.8 | 2.0 |
| 8 −4 0 | 1.3574 | 69.15 | 2 | 738.8 | 1.0 | 82.9 | 2.3 |
| 0 4 −8 | 1.3487 | 69.66 | 2 | 726.3 | 0.9 | 82.5 | 2.3 |
| −3 7 4 | 1.3478 | 69.72 | 2 | 881.1 | 1.3 | 125.7 | 5.3 |
| 2 6 1 | 1.3446 | 69.91 | 2 | 1220.3 | 2.6 | 200.6 | 13.5 |
| 4 0 6 | 1.3432 | 69.99 | 2 | 769.6 | 1.0 | 89.2 | 2.7 |

### Limits

As a test, six supercells were drawn from the harmonic phonons' own distribution of displacements, with zero-point motion. This is the rms force that the harmonic constants miss in them, as a share of the whole, at the first of 100, 300 and 600 K where it passes 40%. The test's supercell is smaller than the phonons', and has harmonic constants of its own. A large share need not shift an element's mean frequency much.

| T (K) | All atoms of ordering F2-19 | Cl | I | Au |
| --- | --- | --- | --- | --- |
| 600 | 51% | 44% | 45% | 54% |

| T (K) | All atoms of ordering F2-64 | Au | Cl | I |
| --- | --- | --- | --- | --- |
| 600 | 53% | 59% | 47% | 43% |

| T (K) | All atoms of ordering F2-1 | Cl | I | Au |
| --- | --- | --- | --- | --- |
| 300 | 37% | 30% | 31% | 41% |
| 600 | 53% | 43% | 46% | 57% |

| T (K) | All atoms of ordering F2-186 | Au | Cl | I |
| --- | --- | --- | --- | --- |
| 300 | 36% | 40% | 32% | 30% |
| 600 | 58% | 65% | 50% | 44% |

Texture, absorption, anomalous scattering and diffuse scattering are left out. Each ordering is periodic, so lines that come only from its order would be weaker, broader or absent in a disordered sample. In ordering F2-19 51% of the rms force at 600 K isn't harmonic, so its values at that temperature and above are rough. In ordering F2-64 53% of the rms force at 600 K isn't harmonic, so its values at that temperature and above are rough. In ordering F2-1 53% of the rms force at 600 K isn't harmonic, so its values at that temperature and above are rough. For Au in ordering F2-1 41% of the rms force isn't harmonic at 300 K, so that element's motion is rough from there. In ordering F2-186 58% of the rms force at 600 K isn't harmonic, so its values at that temperature and above are rough. For Au in ordering F2-186 40% of the rms force isn't harmonic at 300 K, so that element's motion is rough from there. No separate long-range electric term is added to the phonons, so the splitting of longitudinal from transverse optical modes is missing at Γ and rough near it.

## Local structure and the atoms' vibrations of polymorph F2

The phonons here are calculated in the learned interatomic potential that was used for the structure search.

Total scattering and X-ray absorption fine structure see distances between atoms, blurred by vibration. Neighbours tend to move together, so the blur is less than their separate motions would give. For two atoms joined by the unit vector d, the mean square relative displacement is σ² = d·U₁·d + d·U₂·d − 2⟨(d·u₁)(d·u₂)⟩, where U is an atom's own mean square displacement and the last term is summed over all the phonons with their phases.

Polymorph F2 is an ensemble of orderings. This covers ordering F2-19 (P1, 40 atoms), ordering F2-64 (P1, 40 atoms), ordering F2-1 (C2/m, 20 atoms) and ordering F2-186 (P1, 40 atoms), which stand for 34%, 29%, 24% and 13% of its weight at 300 K, each for itself and for any uncalculated orderings that are assigned to it.

### Ordering F2-19

The phonons are the learned potential's, from a supercell of 1320 atoms and a mesh of 8×8×6 wave vectors. Distances are those of its static structure, with no thermal expansion.

#### Near contacts

Each row is a set of contacts that symmetry makes equal, in the first shell of its two elements. Two elements are listed if their shortest distance is within 1.25 times the larger of their nearest-neighbour distances. A shell ends at the widest gap in their distances that begins within 1.35 times the shortest. σ² is in Å². The last column is the share of the two atoms' separate motion at 300 K that their moving together removes.

| Pair | Length (Å) | In the primitive cell | σ² at 20 K | σ² at 100 K | σ² at 200 K | σ² at 300 K | σ² at 450 K | σ² at 600 K | Correlation |
| --- | --- | --- | --- | --- | --- | --- | --- | --- | --- |
| Au–Cl | 2.360 | 1 | 0.0021 | 0.0022 | 0.0029 | 0.0039 | 0.0055 | 0.0072 | 93% |
| Au–Cl | 2.364 | 1 | 0.0021 | 0.0023 | 0.0030 | 0.0040 | 0.0057 | 0.0074 | 93% |
| Au–Cl | 2.365 | 1 | 0.0021 | 0.0023 | 0.0030 | 0.0040 | 0.0057 | 0.0074 | 94% |
| Au–Cl | 2.365 | 1 | 0.0021 | 0.0023 | 0.0030 | 0.0040 | 0.0057 | 0.0074 | 94% |
| Au–Cl | 2.372 | 1 | 0.0022 | 0.0023 | 0.0031 | 0.0042 | 0.0059 | 0.0077 | 93% |
| Au–Cl | 2.374 | 1 | 0.0022 | 0.0024 | 0.0032 | 0.0043 | 0.0060 | 0.0079 | 93% |
| Au–Cl | 2.374 | 1 | 0.0022 | 0.0024 | 0.0031 | 0.0042 | 0.0059 | 0.0077 | 93% |
| Au–Cl | 2.375 | 1 | 0.0022 | 0.0024 | 0.0032 | 0.0043 | 0.0060 | 0.0079 | 93% |
| Au–I | 2.578 | 1 | 0.0013 | 0.0016 | 0.0024 | 0.0034 | 0.0050 | 0.0066 | 94% |
| Au–I | 2.578 | 1 | 0.0013 | 0.0016 | 0.0024 | 0.0035 | 0.0050 | 0.0067 | 94% |
| Au–I | 2.579 | 1 | 0.0013 | 0.0016 | 0.0024 | 0.0035 | 0.0050 | 0.0067 | 94% |
| Au–I | 2.581 | 1 | 0.0013 | 0.0016 | 0.0025 | 0.0035 | 0.0051 | 0.0067 | 94% |
| Au–I | 2.581 | 1 | 0.0013 | 0.0016 | 0.0025 | 0.0035 | 0.0052 | 0.0068 | 94% |
| Au–I | 2.581 | 1 | 0.0013 | 0.0016 | 0.0025 | 0.0035 | 0.0051 | 0.0067 | 94% |
| Au–I | 2.581 | 1 | 0.0013 | 0.0016 | 0.0025 | 0.0035 | 0.0051 | 0.0067 | 94% |
| Au–I | 2.582 | 1 | 0.0013 | 0.0016 | 0.0025 | 0.0035 | 0.0052 | 0.0068 | 94% |
| Au–I | 2.595 | 1 | 0.0013 | 0.0016 | 0.0025 | 0.0036 | 0.0053 | 0.0069 | 93% |
| Au–I | 2.597 | 1 | 0.0013 | 0.0016 | 0.0025 | 0.0036 | 0.0053 | 0.0070 | 93% |
| Au–I | 2.598 | 1 | 0.0013 | 0.0016 | 0.0026 | 0.0036 | 0.0053 | 0.0070 | 93% |
| Au–I | 2.599 | 1 | 0.0013 | 0.0016 | 0.0025 | 0.0036 | 0.0053 | 0.0070 | 92% |
| Au–I | 2.600 | 1 | 0.0013 | 0.0016 | 0.0026 | 0.0036 | 0.0053 | 0.0070 | 92% |
| Au–I | 2.600 | 1 | 0.0013 | 0.0016 | 0.0026 | 0.0036 | 0.0053 | 0.0070 | 93% |
| Au–I | 2.601 | 1 | 0.0013 | 0.0016 | 0.0026 | 0.0037 | 0.0054 | 0.0071 | 92% |
| Au–I | 2.601 | 1 | 0.0013 | 0.0016 | 0.0026 | 0.0037 | 0.0054 | 0.0071 | 92% |
| Au–I | 2.602 | 1 | 0.0013 | 0.0017 | 0.0026 | 0.0037 | 0.0054 | 0.0072 | 93% |
| Au–I | 2.602 | 1 | 0.0013 | 0.0017 | 0.0026 | 0.0037 | 0.0054 | 0.0071 | 92% |
| Au–I | 2.602 | 1 | 0.0013 | 0.0016 | 0.0026 | 0.0037 | 0.0053 | 0.0071 | 92% |
| Au–I | 2.604 | 1 | 0.0013 | 0.0017 | 0.0026 | 0.0037 | 0.0055 | 0.0072 | 92% |
| Au–I | 2.605 | 1 | 0.0013 | 0.0017 | 0.0026 | 0.0038 | 0.0055 | 0.0073 | 92% |
| Au–I | 2.605 | 1 | 0.0013 | 0.0017 | 0.0026 | 0.0037 | 0.0054 | 0.0072 | 92% |
| Au–I | 2.606 | 1 | 0.0013 | 0.0017 | 0.0026 | 0.0037 | 0.0055 | 0.0072 | 92% |
| Au–I | 2.606 | 1 | 0.0013 | 0.0017 | 0.0027 | 0.0038 | 0.0055 | 0.0073 | 92% |
| Au–I | 2.607 | 1 | 0.0013 | 0.0017 | 0.0027 | 0.0038 | 0.0055 | 0.0073 | 92% |
| Au–I | 2.607 | 1 | 0.0013 | 0.0017 | 0.0027 | 0.0038 | 0.0056 | 0.0074 | 92% |
| Au–I | 2.608 | 1 | 0.0013 | 0.0017 | 0.0027 | 0.0038 | 0.0055 | 0.0073 | 92% |
| Au–I | 2.609 | 1 | 0.0013 | 0.0017 | 0.0027 | 0.0038 | 0.0056 | 0.0074 | 93% |
| Au–I | 2.609 | 1 | 0.0013 | 0.0017 | 0.0027 | 0.0038 | 0.0056 | 0.0074 | 93% |
| Au–I | 2.610 | 1 | 0.0013 | 0.0017 | 0.0027 | 0.0038 | 0.0056 | 0.0074 | 92% |
| Au–I | 2.613 | 1 | 0.0013 | 0.0017 | 0.0027 | 0.0039 | 0.0057 | 0.0075 | 91% |
| Au–I | 2.615 | 1 | 0.0013 | 0.0017 | 0.0028 | 0.0039 | 0.0058 | 0.0076 | 93% |
| Au–Au | 2.872 | 1 | 0.0022 | 0.0046 | 0.0085 | 0.0126 | 0.0188 | 0.0251 | 74% |
| Au–Au | 2.878 | 1 | 0.0022 | 0.0047 | 0.0087 | 0.0129 | 0.0193 | 0.0257 | 74% |
| Au–Au | 2.884 | 1 | 0.0022 | 0.0047 | 0.0088 | 0.0131 | 0.0195 | 0.0260 | 72% |
| Au–Au | 2.891 | 1 | 0.0022 | 0.0048 | 0.0091 | 0.0135 | 0.0201 | 0.0267 | 72% |
| Au–Au | 2.907 | 1 | 0.0025 | 0.0060 | 0.0114 | 0.0170 | 0.0254 | 0.0338 | 65% |
| Au–Au | 2.908 | 1 | 0.0024 | 0.0057 | 0.0107 | 0.0159 | 0.0237 | 0.0316 | 63% |
| Au–Au | 2.912 | 1 | 0.0025 | 0.0059 | 0.0112 | 0.0167 | 0.0249 | 0.0332 | 62% |
| Au–Au | 2.915 | 1 | 0.0026 | 0.0063 | 0.0119 | 0.0177 | 0.0265 | 0.0353 | 61% |
| Au–Au | 2.925 | 1 | 0.0026 | 0.0066 | 0.0126 | 0.0187 | 0.0279 | 0.0371 | 61% |
| Au–Au | 2.925 | 1 | 0.0026 | 0.0063 | 0.0120 | 0.0179 | 0.0267 | 0.0356 | 59% |
| Au–Au | 2.926 | 1 | 0.0026 | 0.0063 | 0.0121 | 0.0179 | 0.0268 | 0.0356 | 60% |
| Au–Au | 2.932 | 1 | 0.0026 | 0.0065 | 0.0125 | 0.0186 | 0.0277 | 0.0369 | 57% |
| Au–Au | 2.933 | 1 | 0.0027 | 0.0068 | 0.0130 | 0.0194 | 0.0289 | 0.0385 | 58% |
| Au–Au | 2.934 | 1 | 0.0026 | 0.0066 | 0.0126 | 0.0188 | 0.0280 | 0.0373 | 58% |
| Au–Au | 2.937 | 1 | 0.0027 | 0.0069 | 0.0132 | 0.0197 | 0.0294 | 0.0391 | 57% |
| Au–Au | 2.945 | 1 | 0.0028 | 0.0071 | 0.0136 | 0.0203 | 0.0303 | 0.0403 | 54% |
| Au–Au | 2.970 | 1 | 0.0031 | 0.0086 | 0.0167 | 0.0249 | 0.0372 | 0.0495 | 49% |
| Au–Au | 2.977 | 1 | 0.0031 | 0.0089 | 0.0172 | 0.0256 | 0.0383 | 0.0511 | 46% |
| Au–Au | 2.986 | 1 | 0.0033 | 0.0096 | 0.0187 | 0.0278 | 0.0416 | 0.0554 | 43% |
| Au–Au | 2.988 | 1 | 0.0033 | 0.0098 | 0.0190 | 0.0284 | 0.0424 | 0.0565 | 43% |
| Au–Au | 3.013 | 1 | 0.0031 | 0.0080 | 0.0154 | 0.0229 | 0.0342 | 0.0456 | 58% |
| Au–Au | 3.016 | 1 | 0.0030 | 0.0077 | 0.0148 | 0.0221 | 0.0330 | 0.0439 | 58% |
| Au–Au | 3.016 | 1 | 0.0031 | 0.0078 | 0.0151 | 0.0225 | 0.0336 | 0.0447 | 58% |
| Au–Au | 3.017 | 1 | 0.0031 | 0.0079 | 0.0151 | 0.0225 | 0.0337 | 0.0448 | 58% |
| Au–Au | 3.018 | 1 | 0.0031 | 0.0078 | 0.0151 | 0.0224 | 0.0335 | 0.0446 | 58% |
| Au–Au | 3.021 | 1 | 0.0031 | 0.0079 | 0.0153 | 0.0228 | 0.0340 | 0.0453 | 57% |
| Au–Au | 3.025 | 1 | 0.0032 | 0.0081 | 0.0157 | 0.0234 | 0.0349 | 0.0465 | 57% |
| Au–Au | 3.030 | 1 | 0.0033 | 0.0087 | 0.0169 | 0.0251 | 0.0376 | 0.0501 | 55% |
| Au–Au | 3.033 | 1 | 0.0033 | 0.0088 | 0.0169 | 0.0252 | 0.0377 | 0.0502 | 54% |
| Au–Au | 3.034 | 1 | 0.0032 | 0.0083 | 0.0160 | 0.0238 | 0.0356 | 0.0473 | 55% |
| Au–Au | 3.039 | 1 | 0.0032 | 0.0081 | 0.0157 | 0.0234 | 0.0349 | 0.0465 | 55% |
| Au–Au | 3.040 | 1 | 0.0033 | 0.0088 | 0.0169 | 0.0252 | 0.0377 | 0.0502 | 54% |
| Au–Au | 3.040 | 1 | 0.0033 | 0.0086 | 0.0166 | 0.0248 | 0.0371 | 0.0494 | 54% |
| Au–Au | 3.041 | 1 | 0.0033 | 0.0088 | 0.0170 | 0.0254 | 0.0379 | 0.0505 | 54% |
| Au–Au | 3.042 | 1 | 0.0033 | 0.0087 | 0.0168 | 0.0251 | 0.0375 | 0.0499 | 53% |
| Au–Au | 3.045 | 1 | 0.0034 | 0.0090 | 0.0174 | 0.0260 | 0.0388 | 0.0517 | 53% |
| Au–Au | 3.045 | 1 | 0.0034 | 0.0094 | 0.0181 | 0.0270 | 0.0404 | 0.0538 | 52% |
| Au–Au | 3.045 | 1 | 0.0033 | 0.0090 | 0.0173 | 0.0258 | 0.0386 | 0.0514 | 53% |
| Au–Au | 3.046 | 1 | 0.0035 | 0.0095 | 0.0184 | 0.0275 | 0.0411 | 0.0547 | 52% |
| Au–Au | 3.049 | 1 | 0.0034 | 0.0092 | 0.0178 | 0.0265 | 0.0397 | 0.0529 | 53% |

Where a shell is narrow, a measurement sees its thermal σ² and the static variance of its lengths added together. By kind, and split at any gap of over 0.2 Å, these are:

| Pair | Contacts in the primitive cell | Mean length (Å) | Static variance (Å²) | Thermal σ² at 20 K (Å²) | At 300 K | Range of lengths (Å) | Range of σ² at 300 K |
| --- | --- | --- | --- | --- | --- | --- | --- |
| Au–Cl | 8 | 2.369 | 0.0000 | 0.0021 | 0.0041 | 2.360 to 2.375 | 0.0039 to 0.0043 |
| Au–I | 32 | 2.598 | 0.0001 | 0.0013 | 0.0037 | 2.578 to 2.615 | 0.0034 to 0.0039 |
| Au–Au | 40 | 2.980 | 0.0034 | 0.0029 | 0.0217 | 2.872 to 3.049 | 0.0126 to 0.0284 |

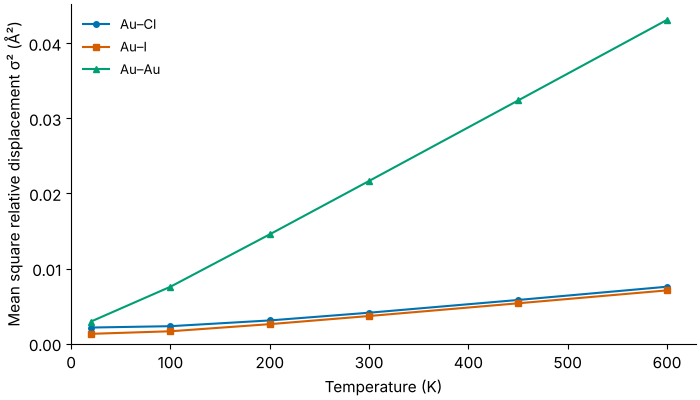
The mean σ² of each kind of near contact in ordering F2-19. A stiff bond has a small value that rises slowly.

#### Pair distribution

Every pair within 13.5 Å adds a Gaussian of variance σ² at its distance. With ρᵢⱼ(r) the pairs of two elements per Å and per atom, each counted from both of its atoms, ρ the atoms per Å³ and w an element's weight, G(r) = Σ wᵢ·wⱼ·ρᵢⱼ(r)/(⟨w⟩²·r) − 4πr·ρ. Here ρ = 1/30.447. For X-rays w is taken as the atomic number, and for neutrons it is the natural element's scattering length in pymatgen's table. At 300 K, in 1/Å²:

| r (Å) | X-rays | neutrons |
| --- | --- | --- |
| 1.20 | −0.50 | −0.50 |
| 1.30 | −0.54 | −0.54 |
| 1.40 | −0.58 | −0.58 |
| 1.50 | −0.62 | −0.62 |
| 1.60 | −0.66 | −0.66 |
| 1.70 | −0.70 | −0.70 |
| 1.80 | −0.74 | −0.74 |
| 1.90 | −0.78 | −0.78 |
| 2.00 | −0.83 | −0.83 |
| 2.10 | −0.87 | −0.87 |
| 2.20 | −0.90 | −0.85 |
| 2.30 | −0.74 | −0.01 |
| 2.40 | −0.65 | 0.44 |
| 2.50 | 0.29 | 0.17 |
| 2.60 | 3.34 | 2.42 |
| 2.70 | 0.54 | 0.18 |
| 2.80 | 0.47 | 0.09 |
| 2.90 | 1.37 | 0.77 |
| 3.00 | 1.38 | 0.77 |
| 3.10 | 0.56 | 0.13 |
| 3.20 | −0.38 | −0.59 |
| 3.30 | −0.99 | −1.06 |
| 3.40 | −1.22 | −1.20 |
| 3.50 | −1.15 | −1.06 |
| 3.60 | −0.85 | −0.66 |
| 3.70 | −0.33 | −0.03 |
| 3.80 | 0.33 | 0.71 |
| 3.90 | 0.98 | 1.36 |
| 4.00 | 1.49 | 1.76 |
| 4.10 | 1.70 | 1.79 |
| 4.20 | 1.48 | 1.41 |
| 4.30 | 0.81 | 0.68 |
| 4.40 | −0.05 | −0.15 |
| 4.50 | −0.74 | −0.76 |
| 4.60 | −1.01 | −0.97 |
| 4.70 | −0.85 | −0.79 |
| 4.80 | −0.52 | −0.43 |
| 4.90 | −0.35 | −0.06 |
| 5.00 | −0.54 | −0.24 |
| 5.10 | −0.82 | −0.68 |
| 5.20 | −0.95 | −0.85 |
| 5.30 | −1.26 | −1.10 |
| 5.40 | −1.28 | −1.10 |
| 5.50 | −0.85 | −0.69 |
| 5.60 | −0.19 | −0.08 |
| 5.70 | 0.46 | 0.50 |
| 5.80 | 0.81 | 0.79 |
| 5.90 | 0.68 | 0.65 |
| 6.00 | 0.17 | 0.17 |
| 6.10 | −0.40 | −0.37 |
| 6.20 | −0.72 | −0.69 |
| 6.30 | −0.60 | −0.62 |
| 6.40 | −0.12 | −0.23 |
| 6.50 | 0.44 | 0.23 |
| 6.60 | 0.78 | 0.48 |
| 6.70 | 0.73 | 0.40 |
| 6.80 | 0.37 | 0.09 |
| 6.90 | −0.07 | −0.25 |
| 7.00 | −0.41 | −0.46 |
| 7.10 | −0.55 | −0.49 |
| 7.20 | −0.50 | −0.39 |
| 7.30 | −0.30 | −0.20 |
| 7.40 | −0.02 | 0.04 |
| 7.50 | 0.28 | 0.32 |
| 7.60 | 0.54 | 0.60 |
| 7.70 | 0.74 | 0.83 |
| 7.80 | 0.87 | 1.01 |
| 7.90 | 0.94 | 1.07 |
| 8.00 | 0.86 | 0.97 |

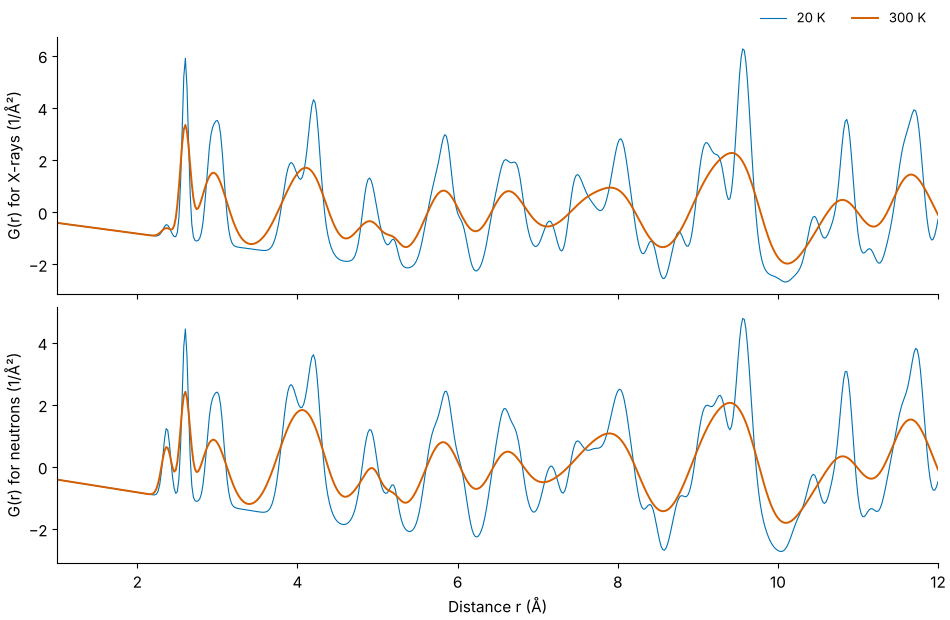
The reduced pair distribution function of ordering F2-19 at 20 and 300 K, weighted for X-rays and for neutrons. The peaks' widths come from harmonic vibration alone, with no instrument's blur.

#### Kinetic energies and isotopes

An atom's kinetic energy K is half of its share of every mode's energy, and its mean force constant is its mass times its mean square angular frequency. K exceeds the classical 3kT/2 by an amount that, when hot, goes as the force constant over the mass, so among one element's sites the stiffest draws the heavy isotopes most. Modes too soft to count elsewhere are given their classical energy here. For a nominal isotope one unit heavier than the element's mean mass m, whether or not it has one, ln β = (K/kT − 3/2)/(m + 1), to first order in the mass. For the first site below at 300 K that is (41.873/25.852 − 1.5)/(35.45 + 1) = 3.28×10⁻³. Between two phases at equilibrium the difference of their 1000 ln β is the vibrational part of the fractionation, per thousand. In the heaviest elements the nucleus's size matters more.

| Element | Atoms | Nearest neighbour (Å) | K at 20 K (meV) | K at 300 K | K at 600 K | Force constant (N/m) | 1000 ln β at 300 K | At 600 K |
| --- | --- | --- | --- | --- | --- | --- | --- | --- |
| Cl | 1 | 2.365 | 17.164 | 41.873 | 79.134 | 89 | 3.28 | 0.84 |
| Cl | 1 | 2.365 | 17.268 | 41.890 | 79.143 | 90 | 3.30 | 0.84 |
| Cl | 1 | 2.360 | 17.348 | 41.920 | 79.158 | 91 | 3.33 | 0.85 |
| Cl | 1 | 2.364 | 17.303 | 41.895 | 79.145 | 90 | 3.31 | 0.84 |
| I | 1 | 2.581 | 9.130 | 39.730 | 78.036 | 97 | 0.29 | 0.07 |
| I | 1 | 2.581 | 9.185 | 39.754 | 78.048 | 99 | 0.30 | 0.07 |
| I | 1 | 2.581 | 9.154 | 39.737 | 78.039 | 97 | 0.29 | 0.07 |
| I | 1 | 2.606 | 8.982 | 39.694 | 78.018 | 93 | 0.28 | 0.07 |
| I | 1 | 2.605 | 9.017 | 39.695 | 78.018 | 93 | 0.28 | 0.07 |
| I | 1 | 2.608 | 8.912 | 39.676 | 78.008 | 91 | 0.27 | 0.07 |
| I | 1 | 2.599 | 9.030 | 39.700 | 78.020 | 94 | 0.28 | 0.07 |
| I | 1 | 2.579 | 9.081 | 39.720 | 78.031 | 96 | 0.28 | 0.07 |
| I | 1 | 2.601 | 9.051 | 39.702 | 78.021 | 94 | 0.28 | 0.07 |
| I | 1 | 2.578 | 9.252 | 39.774 | 78.058 | 101 | 0.30 | 0.08 |
| I | 1 | 2.581 | 9.225 | 39.752 | 78.047 | 99 | 0.29 | 0.07 |
| I | 1 | 2.595 | 9.182 | 39.723 | 78.032 | 96 | 0.29 | 0.07 |
| I | 1 | 2.601 | 9.074 | 39.711 | 78.026 | 95 | 0.28 | 0.07 |
| I | 1 | 2.602 | 9.065 | 39.708 | 78.024 | 94 | 0.28 | 0.07 |
| I | 1 | 2.600 | 9.136 | 39.722 | 78.032 | 96 | 0.29 | 0.07 |
| I | 1 | 2.598 | 9.043 | 39.699 | 78.020 | 94 | 0.28 | 0.07 |
| Au | 1 | 2.372 | 7.003 | 39.445 | 77.894 | 106 | 0.13 | 0.03 |
| Au | 1 | 2.375 | 7.036 | 39.445 | 77.894 | 106 | 0.13 | 0.03 |
| Au | 1 | 2.374 | 7.046 | 39.448 | 77.895 | 106 | 0.13 | 0.03 |
| Au | 1 | 2.595 | 7.155 | 39.428 | 77.884 | 103 | 0.13 | 0.03 |
| Au | 1 | 2.360 | 7.177 | 39.474 | 77.908 | 111 | 0.14 | 0.03 |
| Au | 1 | 2.604 | 7.137 | 39.412 | 77.876 | 100 | 0.12 | 0.03 |
| Au | 1 | 2.606 | 7.156 | 39.412 | 77.876 | 100 | 0.12 | 0.03 |
| Au | 1 | 2.608 | 7.166 | 39.408 | 77.874 | 99 | 0.12 | 0.03 |
| Au | 1 | 2.609 | 7.079 | 39.397 | 77.868 | 98 | 0.12 | 0.03 |
| Au | 1 | 2.365 | 7.128 | 39.465 | 77.904 | 109 | 0.13 | 0.03 |
| Au | 1 | 2.601 | 7.095 | 39.411 | 77.875 | 100 | 0.12 | 0.03 |
| Au | 1 | 2.365 | 7.045 | 39.459 | 77.901 | 108 | 0.13 | 0.03 |
| Au | 1 | 2.364 | 7.051 | 39.459 | 77.901 | 108 | 0.13 | 0.03 |
| Au | 1 | 2.374 | 7.068 | 39.449 | 77.896 | 106 | 0.13 | 0.03 |
| Au | 1 | 2.602 | 7.041 | 39.401 | 77.870 | 98 | 0.12 | 0.03 |
| Au | 1 | 2.602 | 7.034 | 39.402 | 77.870 | 98 | 0.12 | 0.03 |
| Au | 1 | 2.601 | 7.026 | 39.404 | 77.872 | 99 | 0.12 | 0.03 |
| Au | 1 | 2.598 | 7.128 | 39.419 | 77.879 | 101 | 0.13 | 0.03 |
| Au | 1 | 2.599 | 7.198 | 39.427 | 77.883 | 102 | 0.13 | 0.03 |
| Au | 1 | 2.607 | 6.946 | 39.385 | 77.862 | 96 | 0.12 | 0.03 |

### Ordering F2-64

The phonons are the learned potential's, from a supercell of 1360 atoms and a mesh of 8×8×6 wave vectors. Distances are those of its static structure, with no thermal expansion.

#### Near contacts

Each row is a set of contacts that symmetry makes equal, in the first shell of its two elements. Two elements are listed if their shortest distance is within 1.25 times the larger of their nearest-neighbour distances. A shell ends at the widest gap in their distances that begins within 1.35 times the shortest. σ² is in Å². The last column is the share of the two atoms' separate motion at 300 K that their moving together removes.

| Pair | Length (Å) | In the primitive cell | σ² at 20 K | σ² at 100 K | σ² at 200 K | σ² at 300 K | σ² at 450 K | σ² at 600 K | Correlation |
| --- | --- | --- | --- | --- | --- | --- | --- | --- | --- |
| Au–Cl | 2.335 | 1 | 0.0020 | 0.0021 | 0.0028 | 0.0036 | 0.0051 | 0.0066 | 96% |
| Au–Cl | 2.335 | 1 | 0.0020 | 0.0021 | 0.0027 | 0.0036 | 0.0051 | 0.0066 | 96% |
| Au–Cl | 2.367 | 1 | 0.0021 | 0.0023 | 0.0031 | 0.0041 | 0.0058 | 0.0076 | 94% |
| Au–Cl | 2.368 | 1 | 0.0021 | 0.0023 | 0.0031 | 0.0041 | 0.0058 | 0.0076 | 93% |
| Au–Cl | 2.369 | 1 | 0.0021 | 0.0023 | 0.0031 | 0.0041 | 0.0058 | 0.0076 | 93% |
| Au–Cl | 2.369 | 1 | 0.0021 | 0.0023 | 0.0031 | 0.0042 | 0.0059 | 0.0077 | 94% |
| Au–Cl | 2.371 | 1 | 0.0022 | 0.0023 | 0.0031 | 0.0042 | 0.0059 | 0.0077 | 93% |
| Au–Cl | 2.373 | 1 | 0.0022 | 0.0024 | 0.0032 | 0.0042 | 0.0060 | 0.0078 | 93% |
| Au–I | 2.577 | 1 | 0.0013 | 0.0016 | 0.0024 | 0.0034 | 0.0050 | 0.0066 | 95% |
| Au–I | 2.579 | 1 | 0.0013 | 0.0016 | 0.0025 | 0.0035 | 0.0051 | 0.0067 | 94% |
| Au–I | 2.579 | 1 | 0.0013 | 0.0016 | 0.0025 | 0.0035 | 0.0051 | 0.0067 | 95% |
| Au–I | 2.580 | 1 | 0.0013 | 0.0016 | 0.0025 | 0.0035 | 0.0051 | 0.0067 | 94% |
| Au–I | 2.583 | 1 | 0.0013 | 0.0016 | 0.0025 | 0.0035 | 0.0052 | 0.0068 | 94% |
| Au–I | 2.583 | 1 | 0.0013 | 0.0016 | 0.0025 | 0.0035 | 0.0052 | 0.0068 | 94% |
| Au–I | 2.596 | 1 | 0.0013 | 0.0016 | 0.0025 | 0.0036 | 0.0053 | 0.0070 | 93% |
| Au–I | 2.597 | 1 | 0.0013 | 0.0016 | 0.0025 | 0.0036 | 0.0052 | 0.0069 | 92% |
| Au–I | 2.597 | 1 | 0.0013 | 0.0016 | 0.0025 | 0.0036 | 0.0053 | 0.0069 | 92% |
| Au–I | 2.597 | 1 | 0.0013 | 0.0016 | 0.0025 | 0.0036 | 0.0053 | 0.0070 | 93% |
| Au–I | 2.600 | 1 | 0.0013 | 0.0016 | 0.0026 | 0.0037 | 0.0053 | 0.0071 | 93% |
| Au–I | 2.601 | 1 | 0.0013 | 0.0016 | 0.0026 | 0.0037 | 0.0054 | 0.0071 | 92% |
| Au–I | 2.601 | 1 | 0.0013 | 0.0016 | 0.0026 | 0.0037 | 0.0053 | 0.0071 | 92% |
| Au–I | 2.602 | 1 | 0.0013 | 0.0017 | 0.0026 | 0.0037 | 0.0054 | 0.0072 | 93% |
| Au–I | 2.603 | 1 | 0.0013 | 0.0017 | 0.0026 | 0.0037 | 0.0054 | 0.0071 | 92% |
| Au–I | 2.603 | 1 | 0.0013 | 0.0017 | 0.0026 | 0.0037 | 0.0055 | 0.0072 | 93% |
| Au–I | 2.604 | 1 | 0.0013 | 0.0017 | 0.0026 | 0.0037 | 0.0054 | 0.0072 | 92% |
| Au–I | 2.604 | 1 | 0.0013 | 0.0017 | 0.0026 | 0.0037 | 0.0054 | 0.0072 | 92% |
| Au–I | 2.604 | 1 | 0.0013 | 0.0017 | 0.0026 | 0.0037 | 0.0054 | 0.0072 | 92% |
| Au–I | 2.604 | 1 | 0.0013 | 0.0017 | 0.0026 | 0.0037 | 0.0054 | 0.0072 | 92% |
| Au–I | 2.605 | 1 | 0.0013 | 0.0017 | 0.0027 | 0.0038 | 0.0056 | 0.0074 | 92% |
| Au–I | 2.605 | 1 | 0.0013 | 0.0017 | 0.0027 | 0.0038 | 0.0055 | 0.0073 | 92% |
| Au–I | 2.605 | 1 | 0.0013 | 0.0017 | 0.0026 | 0.0037 | 0.0055 | 0.0072 | 92% |
| Au–I | 2.605 | 1 | 0.0013 | 0.0017 | 0.0026 | 0.0037 | 0.0054 | 0.0072 | 92% |
| Au–I | 2.605 | 1 | 0.0013 | 0.0017 | 0.0026 | 0.0038 | 0.0055 | 0.0073 | 93% |
| Au–I | 2.606 | 1 | 0.0013 | 0.0017 | 0.0026 | 0.0037 | 0.0055 | 0.0072 | 92% |
| Au–I | 2.607 | 1 | 0.0013 | 0.0017 | 0.0027 | 0.0038 | 0.0055 | 0.0073 | 92% |
| Au–I | 2.607 | 1 | 0.0013 | 0.0017 | 0.0027 | 0.0038 | 0.0055 | 0.0073 | 93% |
| Au–I | 2.608 | 1 | 0.0013 | 0.0017 | 0.0027 | 0.0038 | 0.0056 | 0.0074 | 93% |
| Au–I | 2.609 | 1 | 0.0013 | 0.0017 | 0.0027 | 0.0038 | 0.0056 | 0.0074 | 93% |
| Au–I | 2.609 | 1 | 0.0013 | 0.0017 | 0.0027 | 0.0038 | 0.0056 | 0.0074 | 93% |
| Au–I | 2.611 | 1 | 0.0013 | 0.0017 | 0.0027 | 0.0038 | 0.0056 | 0.0074 | 93% |
| Au–Au | 2.872 | 1 | 0.0021 | 0.0045 | 0.0085 | 0.0125 | 0.0187 | 0.0249 | 74% |
| Au–Au | 2.877 | 1 | 0.0022 | 0.0047 | 0.0088 | 0.0130 | 0.0194 | 0.0258 | 74% |
| Au–Au | 2.897 | 1 | 0.0023 | 0.0054 | 0.0102 | 0.0151 | 0.0225 | 0.0299 | 65% |
| Au–Au | 2.898 | 1 | 0.0024 | 0.0055 | 0.0104 | 0.0155 | 0.0231 | 0.0308 | 66% |
| Au–Au | 2.898 | 1 | 0.0024 | 0.0055 | 0.0104 | 0.0154 | 0.0230 | 0.0306 | 66% |
| Au–Au | 2.904 | 1 | 0.0024 | 0.0057 | 0.0109 | 0.0161 | 0.0241 | 0.0320 | 63% |
| Au–Au | 2.909 | 1 | 0.0023 | 0.0054 | 0.0102 | 0.0151 | 0.0225 | 0.0300 | 68% |
| Au–Au | 2.909 | 1 | 0.0023 | 0.0053 | 0.0100 | 0.0148 | 0.0220 | 0.0293 | 69% |
| Au–Au | 2.911 | 1 | 0.0025 | 0.0061 | 0.0115 | 0.0171 | 0.0256 | 0.0341 | 62% |
| Au–Au | 2.916 | 1 | 0.0025 | 0.0058 | 0.0111 | 0.0165 | 0.0246 | 0.0327 | 61% |
| Au–Au | 2.921 | 1 | 0.0025 | 0.0062 | 0.0118 | 0.0175 | 0.0262 | 0.0349 | 59% |
| Au–Au | 2.926 | 1 | 0.0027 | 0.0069 | 0.0132 | 0.0197 | 0.0294 | 0.0392 | 57% |
| Au–Au | 2.928 | 1 | 0.0026 | 0.0064 | 0.0122 | 0.0182 | 0.0272 | 0.0362 | 59% |
| Au–Au | 2.933 | 1 | 0.0027 | 0.0068 | 0.0130 | 0.0193 | 0.0288 | 0.0384 | 58% |
| Au–Au | 2.937 | 1 | 0.0028 | 0.0073 | 0.0140 | 0.0208 | 0.0311 | 0.0414 | 55% |
| Au–Au | 2.939 | 1 | 0.0027 | 0.0068 | 0.0130 | 0.0193 | 0.0289 | 0.0385 | 57% |
| Au–Au | 2.949 | 1 | 0.0027 | 0.0071 | 0.0136 | 0.0203 | 0.0303 | 0.0404 | 53% |
| Au–Au | 2.955 | 1 | 0.0029 | 0.0079 | 0.0152 | 0.0226 | 0.0337 | 0.0449 | 51% |
| Au–Au | 2.963 | 1 | 0.0030 | 0.0085 | 0.0165 | 0.0246 | 0.0368 | 0.0490 | 50% |
| Au–Au | 2.970 | 1 | 0.0031 | 0.0088 | 0.0171 | 0.0254 | 0.0380 | 0.0506 | 48% |
| Au–Au | 3.025 | 1 | 0.0032 | 0.0084 | 0.0162 | 0.0241 | 0.0361 | 0.0480 | 56% |
| Au–Au | 3.027 | 1 | 0.0033 | 0.0086 | 0.0165 | 0.0246 | 0.0368 | 0.0490 | 56% |
| Au–Au | 3.027 | 1 | 0.0032 | 0.0082 | 0.0158 | 0.0235 | 0.0352 | 0.0468 | 57% |
| Au–Au | 3.032 | 1 | 0.0033 | 0.0089 | 0.0171 | 0.0255 | 0.0381 | 0.0508 | 55% |
| Au–Au | 3.035 | 1 | 0.0032 | 0.0085 | 0.0164 | 0.0244 | 0.0365 | 0.0486 | 55% |
| Au–Au | 3.036 | 1 | 0.0033 | 0.0086 | 0.0165 | 0.0246 | 0.0368 | 0.0490 | 55% |
| Au–Au | 3.039 | 1 | 0.0033 | 0.0087 | 0.0167 | 0.0249 | 0.0372 | 0.0496 | 54% |
| Au–Au | 3.040 | 1 | 0.0034 | 0.0093 | 0.0179 | 0.0267 | 0.0399 | 0.0532 | 54% |
| Au–Au | 3.040 | 1 | 0.0034 | 0.0090 | 0.0174 | 0.0260 | 0.0388 | 0.0517 | 53% |
| Au–Au | 3.041 | 1 | 0.0033 | 0.0088 | 0.0170 | 0.0253 | 0.0379 | 0.0504 | 53% |
| Au–Au | 3.042 | 1 | 0.0032 | 0.0082 | 0.0158 | 0.0236 | 0.0353 | 0.0470 | 56% |
| Au–Au | 3.043 | 1 | 0.0033 | 0.0089 | 0.0172 | 0.0256 | 0.0383 | 0.0510 | 54% |
| Au–Au | 3.043 | 1 | 0.0033 | 0.0089 | 0.0172 | 0.0256 | 0.0383 | 0.0510 | 54% |
| Au–Au | 3.044 | 1 | 0.0034 | 0.0093 | 0.0180 | 0.0268 | 0.0401 | 0.0534 | 52% |
| Au–Au | 3.044 | 1 | 0.0033 | 0.0090 | 0.0173 | 0.0258 | 0.0386 | 0.0514 | 54% |
| Au–Au | 3.044 | 1 | 0.0033 | 0.0088 | 0.0170 | 0.0254 | 0.0380 | 0.0506 | 54% |
| Au–Au | 3.047 | 1 | 0.0032 | 0.0084 | 0.0162 | 0.0242 | 0.0362 | 0.0482 | 55% |
| Au–Au | 3.050 | 1 | 0.0034 | 0.0092 | 0.0177 | 0.0264 | 0.0395 | 0.0526 | 53% |
| Au–Au | 3.052 | 1 | 0.0034 | 0.0093 | 0.0180 | 0.0269 | 0.0402 | 0.0536 | 52% |
| Au–Au | 3.058 | 1 | 0.0035 | 0.0096 | 0.0185 | 0.0276 | 0.0413 | 0.0550 | 51% |

Where a shell is narrow, a measurement sees its thermal σ² and the static variance of its lengths added together. By kind, and split at any gap of over 0.2 Å, these are:

| Pair | Contacts in the primitive cell | Mean length (Å) | Static variance (Å²) | Thermal σ² at 20 K (Å²) | At 300 K | Range of lengths (Å) | Range of σ² at 300 K |
| --- | --- | --- | --- | --- | --- | --- | --- |
| Au–Cl | 8 | 2.361 | 0.0002 | 0.0021 | 0.0040 | 2.335 to 2.373 | 0.0036 to 0.0042 |
| Au–I | 32 | 2.599 | 0.0001 | 0.0013 | 0.0037 | 2.577 to 2.611 | 0.0034 to 0.0038 |
| Au–Au | 40 | 2.981 | 0.0040 | 0.0029 | 0.0217 | 2.872 to 3.058 | 0.0125 to 0.0276 |

#### Pair distribution

Every pair within 13.5 Å adds a Gaussian of variance σ² at its distance. With ρᵢⱼ(r) the pairs of two elements per Å and per atom, each counted from both of its atoms, ρ the atoms per Å³ and w an element's weight, G(r) = Σ wᵢ·wⱼ·ρᵢⱼ(r)/(⟨w⟩²·r) − 4πr·ρ. Here ρ = 1/30.569. For X-rays w is taken as the atomic number, and for neutrons it is the natural element's scattering length in pymatgen's table. At 300 K, in 1/Å²:

| r (Å) | X-rays | neutrons |
| --- | --- | --- |
| 1.20 | −0.49 | −0.49 |
| 1.30 | −0.53 | −0.53 |
| 1.40 | −0.58 | −0.58 |
| 1.50 | −0.62 | −0.62 |
| 1.60 | −0.66 | −0.66 |
| 1.70 | −0.70 | −0.70 |
| 1.80 | −0.74 | −0.74 |
| 1.90 | −0.78 | −0.78 |
| 2.00 | −0.82 | −0.82 |
| 2.10 | −0.86 | −0.86 |
| 2.20 | −0.89 | −0.83 |
| 2.30 | −0.71 | 0.13 |
| 2.40 | −0.67 | 0.34 |
| 2.50 | 0.24 | 0.10 |
| 2.60 | 3.36 | 2.43 |
| 2.70 | 0.58 | 0.21 |
| 2.80 | 0.49 | 0.11 |
| 2.90 | 1.38 | 0.78 |
| 3.00 | 1.35 | 0.75 |
| 3.10 | 0.54 | 0.12 |
| 3.20 | −0.37 | −0.59 |
| 3.30 | −0.98 | −1.05 |
| 3.40 | −1.23 | −1.21 |
| 3.50 | −1.20 | −1.12 |
| 3.60 | −0.93 | −0.77 |
| 3.70 | −0.41 | −0.16 |
| 3.80 | 0.31 | 0.61 |
| 3.90 | 1.06 | 1.34 |
| 4.00 | 1.65 | 1.83 |
| 4.10 | 1.85 | 1.91 |
| 4.20 | 1.55 | 1.52 |
| 4.30 | 0.80 | 0.75 |
| 4.40 | −0.11 | −0.12 |
| 4.50 | −0.81 | −0.73 |
| 4.60 | −1.05 | −0.87 |
| 4.70 | −0.88 | −0.69 |
| 4.80 | −0.56 | −0.43 |
| 4.90 | −0.41 | −0.19 |
| 5.00 | −0.60 | −0.38 |
| 5.10 | −0.84 | −0.74 |
| 5.20 | −0.93 | −0.86 |
| 5.30 | −1.27 | −1.12 |
| 5.40 | −1.32 | −1.13 |
| 5.50 | −0.89 | −0.72 |
| 5.60 | −0.18 | −0.08 |
| 5.70 | 0.55 | 0.55 |
| 5.80 | 0.93 | 0.86 |
| 5.90 | 0.76 | 0.69 |
| 6.00 | 0.18 | 0.16 |
| 6.10 | −0.45 | −0.40 |
| 6.20 | −0.77 | −0.72 |
| 6.30 | −0.65 | −0.64 |
| 6.40 | −0.14 | −0.24 |
| 6.50 | 0.45 | 0.23 |
| 6.60 | 0.80 | 0.48 |
| 6.70 | 0.75 | 0.40 |
| 6.80 | 0.38 | 0.08 |
| 6.90 | −0.07 | −0.26 |
| 7.00 | −0.39 | −0.45 |
| 7.10 | −0.53 | −0.48 |
| 7.20 | −0.51 | −0.38 |
| 7.30 | −0.37 | −0.21 |
| 7.40 | −0.14 | 0.02 |
| 7.50 | 0.16 | 0.29 |
| 7.60 | 0.47 | 0.59 |
| 7.70 | 0.71 | 0.84 |
| 7.80 | 0.89 | 1.02 |
| 7.90 | 0.97 | 1.09 |
| 8.00 | 0.93 | 1.00 |

#### Kinetic energies and isotopes

An atom's kinetic energy K is half of its share of every mode's energy, and its mean force constant is its mass times its mean square angular frequency. K exceeds the classical 3kT/2 by an amount that, when hot, goes as the force constant over the mass, so among one element's sites the stiffest draws the heavy isotopes most. Modes too soft to count elsewhere are given their classical energy here. For a nominal isotope one unit heavier than the element's mean mass m, whether or not it has one, ln β = (K/kT − 3/2)/(m + 1), to first order in the mass. For the first site below at 300 K that is (42.073/25.852 − 1.5)/(35.45 + 1) = 3.50×10⁻³. Between two phases at equilibrium the difference of their 1000 ln β is the vibrational part of the fractionation, per thousand. In the heaviest elements the nucleus's size matters more.

| Element | Atoms | Nearest neighbour (Å) | K at 20 K (meV) | K at 300 K | K at 600 K | Force constant (N/m) | 1000 ln β at 300 K | At 600 K |
| --- | --- | --- | --- | --- | --- | --- | --- | --- |
| Cl | 1 | 2.335 | 17.717 | 42.073 | 79.238 | 95 | 3.50 | 0.89 |
| Cl | 1 | 2.367 | 17.220 | 41.890 | 79.143 | 90 | 3.30 | 0.84 |
| Cl | 1 | 2.335 | 17.564 | 42.027 | 79.214 | 94 | 3.45 | 0.88 |
| Cl | 1 | 2.368 | 17.145 | 41.861 | 79.128 | 89 | 3.27 | 0.83 |
| I | 1 | 2.579 | 9.153 | 39.733 | 78.038 | 97 | 0.29 | 0.07 |
| I | 1 | 2.605 | 9.061 | 39.702 | 78.022 | 94 | 0.28 | 0.07 |
| I | 1 | 2.601 | 9.016 | 39.701 | 78.021 | 94 | 0.28 | 0.07 |
| I | 1 | 2.601 | 9.112 | 39.714 | 78.028 | 95 | 0.28 | 0.07 |
| I | 1 | 2.597 | 9.049 | 39.714 | 78.028 | 95 | 0.28 | 0.07 |
| I | 1 | 2.596 | 9.083 | 39.706 | 78.023 | 94 | 0.28 | 0.07 |
| I | 1 | 2.600 | 9.090 | 39.713 | 78.027 | 95 | 0.28 | 0.07 |
| I | 1 | 2.577 | 9.248 | 39.769 | 78.055 | 101 | 0.30 | 0.08 |
| I | 1 | 2.583 | 9.170 | 39.735 | 78.038 | 97 | 0.29 | 0.07 |
| I | 1 | 2.608 | 9.035 | 39.694 | 78.018 | 93 | 0.28 | 0.07 |
| I | 1 | 2.604 | 8.985 | 39.691 | 78.016 | 93 | 0.28 | 0.07 |
| I | 1 | 2.603 | 9.021 | 39.700 | 78.020 | 94 | 0.28 | 0.07 |
| I | 1 | 2.597 | 9.024 | 39.709 | 78.025 | 95 | 0.28 | 0.07 |
| I | 1 | 2.597 | 9.087 | 39.705 | 78.023 | 94 | 0.28 | 0.07 |
| I | 1 | 2.603 | 8.995 | 39.694 | 78.017 | 93 | 0.28 | 0.07 |
| I | 1 | 2.579 | 9.229 | 39.760 | 78.051 | 100 | 0.30 | 0.07 |
| Au | 1 | 2.605 | 6.983 | 39.396 | 77.868 | 98 | 0.12 | 0.03 |
| Au | 1 | 2.602 | 7.064 | 39.405 | 77.872 | 99 | 0.12 | 0.03 |
| Au | 1 | 2.601 | 7.110 | 39.412 | 77.876 | 100 | 0.12 | 0.03 |
| Au | 1 | 2.604 | 7.052 | 39.401 | 77.870 | 98 | 0.12 | 0.03 |
| Au | 1 | 2.603 | 7.167 | 39.418 | 77.878 | 101 | 0.12 | 0.03 |
| Au | 1 | 2.607 | 7.029 | 39.395 | 77.867 | 97 | 0.12 | 0.03 |
| Au | 1 | 2.596 | 7.143 | 39.420 | 77.880 | 101 | 0.13 | 0.03 |
| Au | 1 | 2.367 | 7.002 | 39.454 | 77.898 | 107 | 0.13 | 0.03 |
| Au | 1 | 2.368 | 7.023 | 39.451 | 77.897 | 107 | 0.13 | 0.03 |
| Au | 1 | 2.369 | 7.020 | 39.450 | 77.896 | 107 | 0.13 | 0.03 |
| Au | 1 | 2.335 | 7.086 | 39.543 | 77.946 | 123 | 0.15 | 0.04 |
| Au | 1 | 2.604 | 7.146 | 39.414 | 77.876 | 100 | 0.12 | 0.03 |
| Au | 1 | 2.605 | 7.105 | 39.407 | 77.873 | 99 | 0.12 | 0.03 |
| Au | 1 | 2.597 | 7.231 | 39.432 | 77.886 | 103 | 0.13 | 0.03 |
| Au | 1 | 2.597 | 7.111 | 39.415 | 77.877 | 101 | 0.12 | 0.03 |
| Au | 1 | 2.597 | 7.241 | 39.435 | 77.888 | 104 | 0.13 | 0.03 |
| Au | 1 | 2.603 | 7.131 | 39.409 | 77.874 | 100 | 0.12 | 0.03 |
| Au | 1 | 2.371 | 7.050 | 39.450 | 77.896 | 107 | 0.13 | 0.03 |
| Au | 1 | 2.369 | 7.040 | 39.454 | 77.898 | 107 | 0.13 | 0.03 |
| Au | 1 | 2.373 | 7.042 | 39.447 | 77.895 | 106 | 0.13 | 0.03 |

### Ordering F2-1

The phonons are the learned potential's, from a supercell of 1340 atoms and a mesh of 14×8×6 wave vectors. Distances are those of its static structure, with no thermal expansion.

#### Near contacts

Each row is a set of contacts that symmetry makes equal, in the first shell of its two elements. Two elements are listed if their shortest distance is within 1.25 times the larger of their nearest-neighbour distances. A shell ends at the widest gap in their distances that begins within 1.35 times the shortest. σ² is in Å². The last column is the share of the two atoms' separate motion at 300 K that their moving together removes.

| Pair | Length (Å) | In the primitive cell | σ² at 20 K | σ² at 100 K | σ² at 200 K | σ² at 300 K | σ² at 450 K | σ² at 600 K | Correlation |
| --- | --- | --- | --- | --- | --- | --- | --- | --- | --- |
| Au–Cl | 2.370 | 4 | 0.0021 | 0.0023 | 0.0031 | 0.0041 | 0.0059 | 0.0076 | 93% |
| Au–I | 2.577 | 4 | 0.0013 | 0.0016 | 0.0024 | 0.0034 | 0.0050 | 0.0066 | 94% |
| Au–I | 2.605 | 4 | 0.0013 | 0.0017 | 0.0026 | 0.0038 | 0.0055 | 0.0073 | 92% |
| Au–I | 2.606 | 4 | 0.0013 | 0.0017 | 0.0026 | 0.0037 | 0.0055 | 0.0072 | 92% |
| Au–I | 2.606 | 4 | 0.0013 | 0.0017 | 0.0026 | 0.0037 | 0.0055 | 0.0072 | 92% |
| Au–Au | 2.877 | 2 | 0.0022 | 0.0047 | 0.0087 | 0.0129 | 0.0193 | 0.0256 | 75% |
| Au–Au | 2.934 | 2 | 0.0027 | 0.0067 | 0.0128 | 0.0190 | 0.0283 | 0.0377 | 58% |
| Au–Au | 2.939 | 2 | 0.0027 | 0.0067 | 0.0128 | 0.0191 | 0.0285 | 0.0380 | 57% |
| Au–Au | 2.945 | 2 | 0.0028 | 0.0071 | 0.0136 | 0.0202 | 0.0303 | 0.0403 | 55% |
| Au–Au | 3.002 | 2 | 0.0035 | 0.0104 | 0.0202 | 0.0301 | 0.0451 | 0.0600 | 41% |
| Au–Au | 3.013 | 4 | 0.0030 | 0.0076 | 0.0146 | 0.0217 | 0.0324 | 0.0432 | 57% |
| Au–Au | 3.021 | 4 | 0.0031 | 0.0079 | 0.0153 | 0.0227 | 0.0340 | 0.0453 | 56% |
| Au–Au | 3.037 | 2 | 0.0033 | 0.0089 | 0.0173 | 0.0258 | 0.0385 | 0.0513 | 52% |

Where a shell is narrow, a measurement sees its thermal σ² and the static variance of its lengths added together. By kind, and split at any gap of over 0.2 Å, these are:

| Pair | Contacts in the primitive cell | Mean length (Å) | Static variance (Å²) | Thermal σ² at 20 K (Å²) | At 300 K | Range of lengths (Å) | Range of σ² at 300 K |
| --- | --- | --- | --- | --- | --- | --- | --- |
| Au–Cl | 4 | 2.370 | 0.0000 | 0.0021 | 0.0041 | 2.370 to 2.370 | 0.0041 to 0.0041 |
| Au–I | 16 | 2.599 | 0.0002 | 0.0013 | 0.0037 | 2.577 to 2.606 | 0.0034 to 0.0038 |
| Au–Au | 20 | 2.980 | 0.0025 | 0.0029 | 0.0216 | 2.877 to 3.037 | 0.0129 to 0.0301 |

#### Pair distribution

Every pair within 13.5 Å adds a Gaussian of variance σ² at its distance. With ρᵢⱼ(r) the pairs of two elements per Å and per atom, each counted from both of its atoms, ρ the atoms per Å³ and w an element's weight, G(r) = Σ wᵢ·wⱼ·ρᵢⱼ(r)/(⟨w⟩²·r) − 4πr·ρ. Here ρ = 1/30.261. For X-rays w is taken as the atomic number, and for neutrons it is the natural element's scattering length in pymatgen's table. At 300 K, in 1/Å²:

| r (Å) | X-rays | neutrons |
| --- | --- | --- |
| 1.20 | −0.50 | −0.50 |
| 1.30 | −0.54 | −0.54 |
| 1.40 | −0.58 | −0.58 |
| 1.50 | −0.62 | −0.62 |
| 1.60 | −0.66 | −0.66 |
| 1.70 | −0.71 | −0.71 |
| 1.80 | −0.75 | −0.75 |
| 1.90 | −0.79 | −0.79 |
| 2.00 | −0.83 | −0.83 |
| 2.10 | −0.87 | −0.87 |
| 2.20 | −0.90 | −0.86 |
| 2.30 | −0.75 | −0.03 |
| 2.40 | −0.65 | 0.45 |
| 2.50 | 0.28 | 0.16 |
| 2.60 | 3.31 | 2.39 |
| 2.70 | 0.53 | 0.17 |
| 2.80 | 0.43 | 0.06 |
| 2.90 | 1.36 | 0.76 |
| 3.00 | 1.44 | 0.81 |
| 3.10 | 0.61 | 0.17 |
| 3.20 | −0.39 | −0.60 |
| 3.30 | −1.02 | −1.08 |
| 3.40 | −1.21 | −1.18 |
| 3.50 | −1.09 | −0.99 |
| 3.60 | −0.75 | −0.54 |
| 3.70 | −0.24 | 0.13 |
| 3.80 | 0.35 | 0.83 |
| 3.90 | 0.88 | 1.37 |
| 4.00 | 1.31 | 1.65 |
| 4.10 | 1.52 | 1.62 |
| 4.20 | 1.38 | 1.26 |
| 4.30 | 0.79 | 0.59 |
| 4.40 | −0.02 | −0.19 |
| 4.50 | −0.71 | −0.79 |
| 4.60 | −0.98 | −0.99 |
| 4.70 | −0.82 | −0.80 |
| 4.80 | −0.46 | −0.38 |
| 4.90 | −0.26 | 0.03 |
| 5.00 | −0.47 | −0.16 |
| 5.10 | −0.82 | −0.66 |
| 5.20 | −0.97 | −0.87 |
| 5.30 | −1.26 | −1.13 |
| 5.40 | −1.24 | −1.10 |
| 5.50 | −0.80 | −0.68 |
| 5.60 | −0.20 | −0.09 |
| 5.70 | 0.37 | 0.46 |
| 5.80 | 0.71 | 0.76 |
| 5.90 | 0.65 | 0.67 |
| 6.00 | 0.22 | 0.23 |
| 6.10 | −0.35 | −0.32 |
| 6.20 | −0.69 | −0.66 |
| 6.30 | −0.59 | −0.60 |
| 6.40 | −0.12 | −0.20 |
| 6.50 | 0.44 | 0.25 |
| 6.60 | 0.78 | 0.48 |
| 6.70 | 0.74 | 0.40 |
| 6.80 | 0.37 | 0.08 |
| 6.90 | −0.09 | −0.25 |
| 7.00 | −0.42 | −0.44 |
| 7.10 | −0.53 | −0.46 |
| 7.20 | −0.42 | −0.34 |
| 7.30 | −0.18 | −0.15 |
| 7.40 | 0.11 | 0.08 |
| 7.50 | 0.38 | 0.33 |
| 7.60 | 0.59 | 0.60 |
| 7.70 | 0.77 | 0.85 |
| 7.80 | 0.88 | 1.01 |
| 7.90 | 0.89 | 1.02 |
| 8.00 | 0.71 | 0.82 |

#### Kinetic energies and isotopes

An atom's kinetic energy K is half of its share of every mode's energy, and its mean force constant is its mass times its mean square angular frequency. K exceeds the classical 3kT/2 by an amount that, when hot, goes as the force constant over the mass, so among one element's sites the stiffest draws the heavy isotopes most. Modes too soft to count elsewhere are given their classical energy here. For a nominal isotope one unit heavier than the element's mean mass m, whether or not it has one, ln β = (K/kT − 3/2)/(m + 1), to first order in the mass. For the first site below at 300 K that is (41.915/25.852 − 1.5)/(35.45 + 1) = 3.33×10⁻³. Between two phases at equilibrium the difference of their 1000 ln β is the vibrational part of the fractionation, per thousand. In the heaviest elements the nucleus's size matters more.

| Element | Atoms | Nearest neighbour (Å) | K at 20 K (meV) | K at 300 K | K at 600 K | Force constant (N/m) | 1000 ln β at 300 K | At 600 K |
| --- | --- | --- | --- | --- | --- | --- | --- | --- |
| Cl | 2 | 2.370 | 17.405 | 41.915 | 79.155 | 90 | 3.33 | 0.85 |
| I | 2 | 2.577 | 9.290 | 39.780 | 78.061 | 102 | 0.30 | 0.08 |
| I | 2 | 2.606 | 9.006 | 39.696 | 78.019 | 93 | 0.28 | 0.07 |
| I | 2 | 2.605 | 9.040 | 39.695 | 78.018 | 93 | 0.28 | 0.07 |
| I | 2 | 2.606 | 9.017 | 39.696 | 78.019 | 93 | 0.28 | 0.07 |
| Au | 4 | 2.370 | 7.078 | 39.457 | 77.900 | 108 | 0.13 | 0.03 |
| Au | 4 | 2.605 | 7.054 | 39.401 | 77.870 | 98 | 0.12 | 0.03 |
| Au | 2 | 2.606 | 7.147 | 39.410 | 77.875 | 100 | 0.12 | 0.03 |

### Ordering F2-186

The phonons are the learned potential's, from a supercell of 1360 atoms and a mesh of 8×8×6 wave vectors. Distances are those of its static structure, with no thermal expansion.

#### Near contacts

Each row is a set of contacts that symmetry makes equal, in the first shell of its two elements. Two elements are listed if their shortest distance is within 1.25 times the larger of their nearest-neighbour distances. A shell ends at the widest gap in their distances that begins within 1.35 times the shortest. σ² is in Å². The last column is the share of the two atoms' separate motion at 300 K that their moving together removes.

| Pair | Length (Å) | In the primitive cell | σ² at 20 K | σ² at 100 K | σ² at 200 K | σ² at 300 K | σ² at 450 K | σ² at 600 K | Correlation |
| --- | --- | --- | --- | --- | --- | --- | --- | --- | --- |
| Au–Cl | 2.332 | 1 | 0.0020 | 0.0021 | 0.0027 | 0.0036 | 0.0050 | 0.0065 | 96% |
| Au–Cl | 2.338 | 1 | 0.0020 | 0.0022 | 0.0028 | 0.0037 | 0.0052 | 0.0067 | 95% |
| Au–Cl | 2.365 | 1 | 0.0021 | 0.0023 | 0.0030 | 0.0040 | 0.0057 | 0.0074 | 93% |
| Au–Cl | 2.367 | 1 | 0.0021 | 0.0023 | 0.0030 | 0.0041 | 0.0057 | 0.0075 | 94% |
| Au–Cl | 2.368 | 1 | 0.0021 | 0.0023 | 0.0031 | 0.0041 | 0.0058 | 0.0075 | 93% |
| Au–Cl | 2.369 | 1 | 0.0021 | 0.0023 | 0.0031 | 0.0041 | 0.0058 | 0.0075 | 93% |
| Au–Cl | 2.371 | 1 | 0.0021 | 0.0023 | 0.0031 | 0.0041 | 0.0058 | 0.0076 | 93% |
| Au–Cl | 2.373 | 1 | 0.0022 | 0.0023 | 0.0031 | 0.0042 | 0.0059 | 0.0077 | 93% |
| Au–I | 2.576 | 1 | 0.0013 | 0.0015 | 0.0024 | 0.0034 | 0.0050 | 0.0066 | 94% |
| Au–I | 2.577 | 1 | 0.0013 | 0.0016 | 0.0024 | 0.0034 | 0.0050 | 0.0066 | 94% |
| Au–I | 2.578 | 1 | 0.0013 | 0.0016 | 0.0024 | 0.0035 | 0.0050 | 0.0066 | 94% |
| Au–I | 2.578 | 1 | 0.0013 | 0.0016 | 0.0024 | 0.0035 | 0.0050 | 0.0066 | 94% |
| Au–I | 2.582 | 1 | 0.0013 | 0.0016 | 0.0025 | 0.0035 | 0.0051 | 0.0067 | 94% |
| Au–I | 2.583 | 1 | 0.0013 | 0.0016 | 0.0025 | 0.0035 | 0.0052 | 0.0068 | 94% |
| Au–I | 2.595 | 1 | 0.0013 | 0.0016 | 0.0025 | 0.0036 | 0.0052 | 0.0069 | 92% |
| Au–I | 2.595 | 1 | 0.0013 | 0.0016 | 0.0025 | 0.0036 | 0.0052 | 0.0068 | 92% |
| Au–I | 2.598 | 1 | 0.0013 | 0.0016 | 0.0026 | 0.0036 | 0.0053 | 0.0070 | 93% |
| Au–I | 2.599 | 1 | 0.0013 | 0.0016 | 0.0026 | 0.0036 | 0.0053 | 0.0070 | 92% |
| Au–I | 2.599 | 1 | 0.0013 | 0.0016 | 0.0026 | 0.0037 | 0.0053 | 0.0070 | 92% |
| Au–I | 2.601 | 1 | 0.0013 | 0.0017 | 0.0026 | 0.0037 | 0.0054 | 0.0072 | 92% |
| Au–I | 2.602 | 1 | 0.0013 | 0.0017 | 0.0026 | 0.0037 | 0.0054 | 0.0072 | 93% |
| Au–I | 2.602 | 1 | 0.0013 | 0.0016 | 0.0026 | 0.0037 | 0.0054 | 0.0071 | 93% |
| Au–I | 2.602 | 1 | 0.0013 | 0.0017 | 0.0026 | 0.0037 | 0.0054 | 0.0072 | 93% |
| Au–I | 2.602 | 1 | 0.0013 | 0.0016 | 0.0026 | 0.0037 | 0.0054 | 0.0071 | 92% |
| Au–I | 2.602 | 1 | 0.0013 | 0.0017 | 0.0026 | 0.0037 | 0.0055 | 0.0072 | 93% |
| Au–I | 2.603 | 1 | 0.0013 | 0.0017 | 0.0026 | 0.0037 | 0.0055 | 0.0072 | 93% |
| Au–I | 2.603 | 1 | 0.0013 | 0.0017 | 0.0026 | 0.0037 | 0.0054 | 0.0072 | 93% |
| Au–I | 2.603 | 1 | 0.0013 | 0.0017 | 0.0026 | 0.0038 | 0.0055 | 0.0073 | 93% |
| Au–I | 2.603 | 1 | 0.0013 | 0.0017 | 0.0026 | 0.0037 | 0.0055 | 0.0072 | 93% |
| Au–I | 2.603 | 1 | 0.0013 | 0.0016 | 0.0026 | 0.0037 | 0.0054 | 0.0071 | 92% |
| Au–I | 2.604 | 1 | 0.0013 | 0.0016 | 0.0026 | 0.0037 | 0.0054 | 0.0071 | 92% |
| Au–I | 2.605 | 1 | 0.0013 | 0.0017 | 0.0026 | 0.0038 | 0.0055 | 0.0073 | 92% |
| Au–I | 2.606 | 1 | 0.0013 | 0.0017 | 0.0026 | 0.0038 | 0.0055 | 0.0073 | 92% |
| Au–I | 2.606 | 1 | 0.0013 | 0.0017 | 0.0027 | 0.0038 | 0.0055 | 0.0073 | 92% |
| Au–I | 2.607 | 1 | 0.0013 | 0.0017 | 0.0027 | 0.0038 | 0.0056 | 0.0074 | 92% |
| Au–I | 2.608 | 1 | 0.0013 | 0.0017 | 0.0027 | 0.0038 | 0.0055 | 0.0073 | 92% |
| Au–I | 2.608 | 1 | 0.0013 | 0.0017 | 0.0027 | 0.0038 | 0.0056 | 0.0074 | 92% |
| Au–I | 2.609 | 1 | 0.0013 | 0.0017 | 0.0027 | 0.0038 | 0.0056 | 0.0074 | 93% |
| Au–I | 2.610 | 1 | 0.0013 | 0.0017 | 0.0027 | 0.0038 | 0.0056 | 0.0074 | 93% |
| Au–I | 2.613 | 1 | 0.0013 | 0.0017 | 0.0027 | 0.0039 | 0.0057 | 0.0075 | 93% |
| Au–Au | 2.866 | 1 | 0.0021 | 0.0043 | 0.0079 | 0.0117 | 0.0175 | 0.0232 | 75% |
| Au–Au | 2.888 | 1 | 0.0022 | 0.0047 | 0.0089 | 0.0132 | 0.0197 | 0.0262 | 73% |
| Au–Au | 2.888 | 1 | 0.0022 | 0.0048 | 0.0090 | 0.0134 | 0.0199 | 0.0265 | 71% |
| Au–Au | 2.908 | 1 | 0.0024 | 0.0058 | 0.0109 | 0.0162 | 0.0243 | 0.0323 | 63% |
| Au–Au | 2.908 | 1 | 0.0025 | 0.0058 | 0.0111 | 0.0164 | 0.0245 | 0.0326 | 63% |
| Au–Au | 2.911 | 1 | 0.0025 | 0.0059 | 0.0112 | 0.0166 | 0.0248 | 0.0331 | 62% |
| Au–Au | 2.912 | 1 | 0.0026 | 0.0062 | 0.0119 | 0.0176 | 0.0263 | 0.0351 | 62% |
| Au–Au | 2.913 | 1 | 0.0023 | 0.0054 | 0.0101 | 0.0150 | 0.0224 | 0.0298 | 69% |
| Au–Au | 2.916 | 1 | 0.0025 | 0.0060 | 0.0114 | 0.0170 | 0.0254 | 0.0338 | 62% |
| Au–Au | 2.924 | 1 | 0.0027 | 0.0067 | 0.0127 | 0.0189 | 0.0283 | 0.0376 | 58% |
| Au–Au | 2.929 | 1 | 0.0026 | 0.0065 | 0.0124 | 0.0184 | 0.0275 | 0.0366 | 59% |
| Au–Au | 2.937 | 1 | 0.0027 | 0.0070 | 0.0133 | 0.0199 | 0.0297 | 0.0395 | 55% |
| Au–Au | 2.938 | 1 | 0.0028 | 0.0073 | 0.0141 | 0.0210 | 0.0314 | 0.0418 | 56% |
| Au–Au | 2.939 | 1 | 0.0028 | 0.0072 | 0.0138 | 0.0205 | 0.0307 | 0.0409 | 55% |
| Au–Au | 2.939 | 1 | 0.0027 | 0.0070 | 0.0134 | 0.0200 | 0.0299 | 0.0398 | 56% |
| Au–Au | 2.942 | 1 | 0.0027 | 0.0071 | 0.0136 | 0.0202 | 0.0301 | 0.0401 | 55% |
| Au–Au | 2.942 | 1 | 0.0027 | 0.0070 | 0.0135 | 0.0201 | 0.0300 | 0.0400 | 56% |
| Au–Au | 2.955 | 1 | 0.0030 | 0.0084 | 0.0162 | 0.0241 | 0.0360 | 0.0479 | 50% |
| Au–Au | 2.955 | 1 | 0.0029 | 0.0080 | 0.0153 | 0.0228 | 0.0341 | 0.0455 | 51% |
| Au–Au | 2.963 | 1 | 0.0030 | 0.0082 | 0.0157 | 0.0234 | 0.0350 | 0.0466 | 49% |
| Au–Au | 3.023 | 1 | 0.0031 | 0.0081 | 0.0155 | 0.0231 | 0.0346 | 0.0461 | 58% |
| Au–Au | 3.031 | 1 | 0.0033 | 0.0087 | 0.0167 | 0.0249 | 0.0372 | 0.0496 | 55% |
| Au–Au | 3.035 | 1 | 0.0032 | 0.0085 | 0.0164 | 0.0245 | 0.0366 | 0.0488 | 56% |
| Au–Au | 3.036 | 1 | 0.0033 | 0.0086 | 0.0166 | 0.0247 | 0.0369 | 0.0491 | 56% |
| Au–Au | 3.036 | 1 | 0.0032 | 0.0085 | 0.0165 | 0.0245 | 0.0367 | 0.0489 | 55% |
| Au–Au | 3.036 | 1 | 0.0033 | 0.0090 | 0.0173 | 0.0258 | 0.0386 | 0.0514 | 54% |
| Au–Au | 3.037 | 1 | 0.0034 | 0.0090 | 0.0174 | 0.0260 | 0.0389 | 0.0518 | 54% |
| Au–Au | 3.037 | 1 | 0.0034 | 0.0090 | 0.0175 | 0.0260 | 0.0389 | 0.0518 | 54% |
| Au–Au | 3.039 | 1 | 0.0034 | 0.0091 | 0.0176 | 0.0263 | 0.0393 | 0.0523 | 54% |
| Au–Au | 3.039 | 1 | 0.0034 | 0.0092 | 0.0177 | 0.0264 | 0.0395 | 0.0526 | 54% |
| Au–Au | 3.041 | 1 | 0.0033 | 0.0088 | 0.0171 | 0.0254 | 0.0380 | 0.0506 | 55% |
| Au–Au | 3.044 | 1 | 0.0033 | 0.0089 | 0.0172 | 0.0256 | 0.0383 | 0.0511 | 54% |
| Au–Au | 3.045 | 1 | 0.0033 | 0.0087 | 0.0167 | 0.0249 | 0.0373 | 0.0497 | 55% |
| Au–Au | 3.046 | 1 | 0.0034 | 0.0094 | 0.0181 | 0.0270 | 0.0404 | 0.0538 | 52% |
| Au–Au | 3.048 | 1 | 0.0032 | 0.0084 | 0.0162 | 0.0241 | 0.0360 | 0.0480 | 55% |
| Au–Au | 3.048 | 1 | 0.0034 | 0.0090 | 0.0174 | 0.0260 | 0.0389 | 0.0518 | 53% |
| Au–Au | 3.050 | 1 | 0.0035 | 0.0096 | 0.0187 | 0.0278 | 0.0416 | 0.0555 | 52% |
| Au–Au | 3.052 | 1 | 0.0034 | 0.0093 | 0.0180 | 0.0268 | 0.0400 | 0.0533 | 53% |
| Au–Au | 3.053 | 1 | 0.0034 | 0.0093 | 0.0180 | 0.0269 | 0.0402 | 0.0535 | 52% |
| Au–Au | 3.055 | 1 | 0.0032 | 0.0084 | 0.0161 | 0.0240 | 0.0359 | 0.0478 | 55% |

Where a shell is narrow, a measurement sees its thermal σ² and the static variance of its lengths added together. By kind, and split at any gap of over 0.2 Å, these are:

| Pair | Contacts in the primitive cell | Mean length (Å) | Static variance (Å²) | Thermal σ² at 20 K (Å²) | At 300 K | Range of lengths (Å) | Range of σ² at 300 K |
| --- | --- | --- | --- | --- | --- | --- | --- |
| Au–Cl | 8 | 2.360 | 0.0002 | 0.0021 | 0.0040 | 2.332 to 2.373 | 0.0036 to 0.0042 |
| Au–I | 32 | 2.599 | 0.0001 | 0.0013 | 0.0037 | 2.576 to 2.613 | 0.0034 to 0.0039 |
| Au–Au | 40 | 2.983 | 0.0038 | 0.0030 | 0.0219 | 2.866 to 3.055 | 0.0117 to 0.0278 |

#### Pair distribution

Every pair within 13.5 Å adds a Gaussian of variance σ² at its distance. With ρᵢⱼ(r) the pairs of two elements per Å and per atom, each counted from both of its atoms, ρ the atoms per Å³ and w an element's weight, G(r) = Σ wᵢ·wⱼ·ρᵢⱼ(r)/(⟨w⟩²·r) − 4πr·ρ. Here ρ = 1/30.574. For X-rays w is taken as the atomic number, and for neutrons it is the natural element's scattering length in pymatgen's table. At 300 K, in 1/Å²:

| r (Å) | X-rays | neutrons |
| --- | --- | --- |
| 1.20 | −0.49 | −0.49 |
| 1.30 | −0.53 | −0.53 |
| 1.40 | −0.58 | −0.58 |
| 1.50 | −0.62 | −0.62 |
| 1.60 | −0.66 | −0.66 |
| 1.70 | −0.70 | −0.70 |
| 1.80 | −0.74 | −0.74 |
| 1.90 | −0.78 | −0.78 |
| 2.00 | −0.82 | −0.82 |
| 2.10 | −0.86 | −0.86 |
| 2.20 | −0.89 | −0.83 |
| 2.30 | −0.70 | 0.13 |
| 2.40 | −0.67 | 0.34 |
| 2.50 | 0.26 | 0.11 |
| 2.60 | 3.36 | 2.43 |
| 2.70 | 0.56 | 0.20 |
| 2.80 | 0.47 | 0.09 |
| 2.90 | 1.35 | 0.75 |
| 3.00 | 1.36 | 0.75 |
| 3.10 | 0.57 | 0.14 |
| 3.20 | −0.35 | −0.57 |
| 3.30 | −0.97 | −1.04 |
| 3.40 | −1.23 | −1.21 |
| 3.50 | −1.21 | −1.11 |
| 3.60 | −0.95 | −0.76 |
| 3.70 | −0.43 | −0.16 |
| 3.80 | 0.30 | 0.61 |
| 3.90 | 1.08 | 1.35 |
| 4.00 | 1.67 | 1.83 |
| 4.10 | 1.87 | 1.91 |
| 4.20 | 1.57 | 1.51 |
| 4.30 | 0.81 | 0.75 |
| 4.40 | −0.10 | −0.10 |
| 4.50 | −0.79 | −0.71 |
| 4.60 | −1.04 | −0.85 |
| 4.70 | −0.88 | −0.66 |
| 4.80 | −0.57 | −0.40 |
| 4.90 | −0.42 | −0.16 |
| 5.00 | −0.59 | −0.36 |
| 5.10 | −0.82 | −0.72 |
| 5.20 | −0.91 | −0.85 |
| 5.30 | −1.26 | −1.13 |
| 5.40 | −1.33 | −1.15 |
| 5.50 | −0.90 | −0.75 |
| 5.60 | −0.19 | −0.11 |
| 5.70 | 0.55 | 0.52 |
| 5.80 | 0.93 | 0.83 |
| 5.90 | 0.76 | 0.67 |
| 6.00 | 0.17 | 0.15 |
| 6.10 | −0.46 | −0.41 |
| 6.20 | −0.79 | −0.72 |
| 6.30 | −0.67 | −0.65 |
| 6.40 | −0.17 | −0.25 |
| 6.50 | 0.42 | 0.22 |
| 6.60 | 0.79 | 0.48 |
| 6.70 | 0.76 | 0.42 |
| 6.80 | 0.41 | 0.11 |
| 6.90 | −0.02 | −0.23 |
| 7.00 | −0.35 | −0.44 |
| 7.10 | −0.50 | −0.47 |
| 7.20 | −0.49 | −0.39 |
| 7.30 | −0.36 | −0.22 |
| 7.40 | −0.13 | 0.01 |
| 7.50 | 0.16 | 0.30 |
| 7.60 | 0.44 | 0.59 |
| 7.70 | 0.69 | 0.85 |
| 7.80 | 0.88 | 1.03 |
| 7.90 | 1.00 | 1.10 |
| 8.00 | 0.96 | 1.01 |

#### Kinetic energies and isotopes

An atom's kinetic energy K is half of its share of every mode's energy, and its mean force constant is its mass times its mean square angular frequency. K exceeds the classical 3kT/2 by an amount that, when hot, goes as the force constant over the mass, so among one element's sites the stiffest draws the heavy isotopes most. Modes too soft to count elsewhere are given their classical energy here. For a nominal isotope one unit heavier than the element's mean mass m, whether or not it has one, ln β = (K/kT − 3/2)/(m + 1), to first order in the mass. For the first site below at 300 K that is (41.879/25.852 − 1.5)/(35.45 + 1) = 3.29×10⁻³. Between two phases at equilibrium the difference of their 1000 ln β is the vibrational part of the fractionation, per thousand. In the heaviest elements the nucleus's size matters more.

| Element | Atoms | Nearest neighbour (Å) | K at 20 K (meV) | K at 300 K | K at 600 K | Force constant (N/m) | 1000 ln β at 300 K | At 600 K |
| --- | --- | --- | --- | --- | --- | --- | --- | --- |
| Cl | 1 | 2.367 | 17.224 | 41.879 | 79.137 | 89 | 3.29 | 0.84 |
| Cl | 1 | 2.338 | 17.595 | 42.044 | 79.223 | 94 | 3.47 | 0.88 |
| Cl | 1 | 2.332 | 17.737 | 42.095 | 79.249 | 96 | 3.52 | 0.90 |
| Cl | 1 | 2.365 | 17.120 | 41.869 | 79.133 | 89 | 3.28 | 0.84 |
| I | 1 | 2.582 | 9.122 | 39.732 | 78.037 | 97 | 0.29 | 0.07 |
| I | 1 | 2.603 | 9.009 | 39.695 | 78.018 | 93 | 0.28 | 0.07 |
| I | 1 | 2.602 | 9.086 | 39.708 | 78.025 | 95 | 0.28 | 0.07 |
| I | 1 | 2.595 | 9.143 | 39.725 | 78.033 | 96 | 0.29 | 0.07 |
| I | 1 | 2.595 | 9.101 | 39.715 | 78.028 | 95 | 0.28 | 0.07 |
| I | 1 | 2.576 | 9.175 | 39.746 | 78.044 | 98 | 0.29 | 0.07 |
| I | 1 | 2.602 | 9.167 | 39.714 | 78.028 | 95 | 0.28 | 0.07 |
| I | 1 | 2.583 | 9.142 | 39.730 | 78.036 | 97 | 0.29 | 0.07 |
| I | 1 | 2.578 | 9.232 | 39.752 | 78.047 | 99 | 0.29 | 0.07 |
| I | 1 | 2.577 | 9.200 | 39.746 | 78.044 | 98 | 0.29 | 0.07 |
| I | 1 | 2.599 | 9.066 | 39.706 | 78.024 | 94 | 0.28 | 0.07 |
| I | 1 | 2.603 | 9.025 | 39.694 | 78.017 | 93 | 0.28 | 0.07 |
| I | 1 | 2.603 | 8.936 | 39.684 | 78.013 | 92 | 0.27 | 0.07 |
| I | 1 | 2.598 | 9.025 | 39.697 | 78.019 | 93 | 0.28 | 0.07 |
| I | 1 | 2.578 | 9.085 | 39.724 | 78.033 | 96 | 0.29 | 0.07 |
| I | 1 | 2.599 | 9.072 | 39.709 | 78.025 | 95 | 0.28 | 0.07 |
| Au | 1 | 2.602 | 7.046 | 39.407 | 77.873 | 99 | 0.12 | 0.03 |
| Au | 1 | 2.369 | 6.983 | 39.447 | 77.895 | 106 | 0.13 | 0.03 |
| Au | 1 | 2.332 | 7.125 | 39.548 | 77.948 | 123 | 0.15 | 0.04 |
| Au | 1 | 2.606 | 7.015 | 39.395 | 77.867 | 97 | 0.12 | 0.03 |
| Au | 1 | 2.599 | 7.123 | 39.415 | 77.877 | 101 | 0.12 | 0.03 |
| Au | 1 | 2.598 | 7.112 | 39.417 | 77.878 | 101 | 0.12 | 0.03 |
| Au | 1 | 2.595 | 7.182 | 39.432 | 77.886 | 103 | 0.13 | 0.03 |
| Au | 1 | 2.365 | 7.156 | 39.472 | 77.908 | 110 | 0.14 | 0.03 |
| Au | 1 | 2.599 | 7.059 | 39.410 | 77.874 | 100 | 0.12 | 0.03 |
| Au | 1 | 2.367 | 7.091 | 39.459 | 77.901 | 108 | 0.13 | 0.03 |
| Au | 1 | 2.371 | 7.066 | 39.451 | 77.897 | 107 | 0.13 | 0.03 |
| Au | 1 | 2.368 | 7.091 | 39.460 | 77.901 | 108 | 0.13 | 0.03 |
| Au | 1 | 2.602 | 6.943 | 39.395 | 77.867 | 97 | 0.12 | 0.03 |
| Au | 1 | 2.602 | 7.162 | 39.420 | 77.880 | 101 | 0.13 | 0.03 |
| Au | 1 | 2.603 | 7.078 | 39.405 | 77.872 | 99 | 0.12 | 0.03 |
| Au | 1 | 2.603 | 7.153 | 39.414 | 77.876 | 100 | 0.12 | 0.03 |
| Au | 1 | 2.609 | 7.071 | 39.397 | 77.868 | 98 | 0.12 | 0.03 |
| Au | 1 | 2.607 | 6.948 | 39.387 | 77.863 | 96 | 0.12 | 0.03 |
| Au | 1 | 2.373 | 7.065 | 39.454 | 77.898 | 107 | 0.13 | 0.03 |
| Au | 1 | 2.601 | 7.027 | 39.402 | 77.871 | 99 | 0.12 | 0.03 |

### Limits

As a test, six supercells were drawn from the harmonic phonons' own distribution of displacements, with zero-point motion. This is the rms force that the harmonic constants miss in them, as a share of the whole, at the first of 100, 300 and 600 K where it passes 40%. The test's supercell is smaller than the phonons', and has harmonic constants of its own. A large share need not shift an element's mean frequency much.

| T (K) | All atoms of ordering F2-19 | Cl | I | Au |
| --- | --- | --- | --- | --- |
| 600 | 51% | 44% | 45% | 54% |

| T (K) | All atoms of ordering F2-64 | Au | Cl | I |
| --- | --- | --- | --- | --- |
| 600 | 53% | 59% | 47% | 43% |

| T (K) | All atoms of ordering F2-1 | Cl | I | Au |
| --- | --- | --- | --- | --- |
| 300 | 37% | 30% | 31% | 41% |
| 600 | 53% | 43% | 46% | 57% |

| T (K) | All atoms of ordering F2-186 | Au | Cl | I |
| --- | --- | --- | --- | --- |
| 300 | 36% | 40% | 32% | 30% |
| 600 | 58% | 65% | 50% | 44% |

The motion is harmonic, so the peaks are symmetric. These values have no error bar of their own. In ordering F2-19 51% of the rms force at 600 K isn't harmonic, so its values at that temperature and above are rough. In ordering F2-64 53% of the rms force at 600 K isn't harmonic, so its values at that temperature and above are rough. In ordering F2-1 53% of the rms force at 600 K isn't harmonic, so its values at that temperature and above are rough. For Au in ordering F2-1 41% of the rms force isn't harmonic at 300 K, so that element's motion is rough from there. In ordering F2-186 58% of the rms force at 600 K isn't harmonic, so its values at that temperature and above are rough. For Au in ordering F2-186 40% of the rms force isn't harmonic at 300 K, so that element's motion is rough from there. No separate long-range electric term is added to the phonons, so the splitting of longitudinal from transverse optical modes is missing at Γ and rough near it.

## Carrier masses

The bands are VASP's, in r²SCAN, with a Hubbard U where the polymorph has one.

### Carrier masses of Au5I4Cl (F2)

The values are means over the orderings F2-1 (24%), F2-19 (34%) and F2-64 (29%), by the shares that they stand for at 300 K. The other 13% of the polymorph is left out, and may differ. Each is treated as a perfect crystal, so the scattering by disorder among them is left out.

### Ordering F2-1

#### The bands

The cell, in Å, is the one relaxed in r²SCAN+rVV10, with 20 atoms. Tensors below are in its Cartesian frame, directions in square brackets are the nearest short multiples of its vectors, within 8°, and k-points are fractions of its reciprocal vectors.

```
    0.0000     5.8217     0.0000
   -0.5723     0.0000     9.2806
   11.5061    -2.9108     0.1961
```

The density was found in r²SCAN without spin–orbit coupling, in VASP, with plane waves to 500 eV on a 5×3×5 mesh. rVV10, which serves the forces, is left out.

VASP printed these iterations, with the energy, its change and the residuals:

```
       N       E                     dE             d eps       ncg     rms          rms(c)
DAV:   1    -0.710156762326E+03   -0.71016E+03   -0.72970E+00  9972   0.136E+01    0.103E+01
DAV:   2    -0.710055236523E+03    0.10153E+00   -0.57600E-01 13720   0.786E+00    0.841E+00
DAV:   3    -0.710084406994E+03   -0.29170E-01   -0.43788E-01 13401   0.419E+00    0.137E+00
DAV:   4    -0.710053458025E+03    0.30949E-01   -0.12281E-01 12800   0.376E+00    0.658E-01
DAV:   5    -0.710056026589E+03   -0.25686E-02   -0.28691E-02 11120   0.795E-01    0.186E-01
DAV:   6    -0.710056049117E+03   -0.22528E-04   -0.14404E-03 11608   0.356E-01    0.128E-01
DAV:   7    -0.710056092358E+03   -0.43241E-04   -0.66963E-05  4456   0.107E-01    0.388E-02
DAV:   8    -0.710056091798E+03    0.55994E-06   -0.50182E-05  4232   0.979E-02    0.293E-02
DAV:   9    -0.710056096569E+03   -0.47704E-05   -0.39872E-05  4128   0.430E-02    0.306E-02
DAV:  10    -0.710056097876E+03   -0.13076E-05   -0.21414E-05  4128   0.653E-02
   1 F= -.71005610E+03 E0= -.71005610E+03  d E =-.989697E-15
```

Transport needs the bands' slopes within a few kT of each edge, which a uniform mesh smooths over where a valley is narrow. So the levels were found on an 8×6×8 mesh, and its spacing was then halved, up to three times, wherever a band bends sharply near an edge. That gave 128 distinct k-points, 114 of them on the uniform mesh. 8 valence and 9 conduction bands come within 1.2 eV of the edges, and BoltzTraP2 fitted each by a Fourier series that reaches 170 Å in real space. The density, the levels and the fit took 2701 s on 16 CPUs (AMD EPYC).

These are the levels in eV that VASP returned at those k-points, beginning with the nearest to either edge. V1 is the highest valence level and C1 the lowest conduction level.

| k | V3 | V2 | V1 | C1 | C2 | C3 |
| --- | --- | --- | --- | --- | --- | --- |
| (0, 0.5, 0.5) | 2.7782 | 2.8532 | 3.6095 | 5.6296 | 5.7706 | 5.9312 |
| (0, 0.5, 0.438) | 2.8129 | 2.8563 | 3.6026 | 5.6364 | 5.7744 | 5.9352 |
| (0, 0.417, 0.5) | 2.8171 | 2.8704 | 3.5911 | 5.6086 | 5.7523 | 5.9806 |
| (0, 0.417, 0.438) | 2.8545 | 2.8813 | 3.5849 | 5.6199 | 5.7566 | 6.0058 |
| (0, 0.417, −0.438) | 2.8397 | 2.8691 | 3.5839 | 5.6132 | 5.7562 | 5.9592 |
| (0, 0.5, 0.375) | 2.8489 | 2.8774 | 3.5821 | 5.6556 | 5.7851 | 5.9465 |
| (0.5, 0, 0) | 2.5370 | 2.9141 | 2.9537 | 5.0953 | 5.1056 | 5.4071 |
| (0, 0.417, 0.375) | 2.8722 | 2.9192 | 3.5653 | 5.6458 | 5.7678 | 6.0298 |
| (0, 0.417, −0.375) | 2.8781 | 2.9164 | 3.5642 | 5.6320 | 5.7681 | 5.9439 |
| (0.5, 0, 0.125) | 2.5651 | 2.7791 | 3.0560 | 5.1116 | 5.1384 | 5.3683 |
| (0, 0.5, 0.312) | 2.9040 | 2.9300 | 3.5493 | 5.6838 | 5.8012 | 5.9633 |
| (0.062, 0.5, 0.438) | 2.7502 | 2.8092 | 3.5431 | 5.6536 | 5.7671 | 5.9520 |
| (0.125, 0, 0.375) | 2.9330 | 3.0142 | 3.1102 | 5.1314 | 5.7826 | 5.8669 |
| (0, 0.333, 0.5) | 2.8401 | 2.9149 | 3.5379 | 5.5677 | 5.7311 | 6.0489 |
| (0.5, 0, 0.25) | 2.6324 | 2.6592 | 3.1011 | 5.1359 | 5.1935 | 5.2982 |
| (0, 0.417, −0.312) | 2.9071 | 2.9808 | 3.5333 | 5.6607 | 5.7873 | 5.9348 |
| (0.5, 0.167, 0.375) | 2.5393 | 2.6448 | 3.0312 | 5.1409 | 5.1876 | 5.4117 |
| (0.062, 0.5, 0.375) | 2.7936 | 2.8374 | 3.5302 | 5.6659 | 5.7741 | 5.9480 |
| (0.062, 0.417, 0.5) | 2.7939 | 2.8207 | 3.5259 | 5.6121 | 5.7665 | 5.9522 |
| (0.25, 0, 0.375) | 2.7734 | 2.7869 | 3.1398 | 5.1469 | 5.4924 | 5.5301 |
| (0, 0.333, 0.375) | 2.8845 | 2.9662 | 3.5145 | 5.6136 | 5.7795 | 5.9840 |
| (0, 0.333, −0.375) | 2.9033 | 2.9927 | 3.5145 | 5.5978 | 5.7036 | 6.0154 |
| (0.062, 0.417, 0.375) | 2.8097 | 2.8559 | 3.5122 | 5.6177 | 5.7755 | 5.8947 |
| (0.25, 0, 0.25) | 2.7698 | 2.8085 | 3.0798 | 5.1610 | 5.4345 | 5.6065 |
| (0, 0.5, 0.25) | 2.9657 | 2.9900 | 3.5057 | 5.7152 | 5.8217 | 5.9837 |
| (0.062, 0.5, 0.312) | 2.8479 | 2.8929 | 3.5049 | 5.6886 | 5.7858 | 5.9304 |
| (0.5, 0.167, 0) | 2.5835 | 2.7164 | 2.9723 | 5.1724 | 5.2121 | 5.3860 |
| (0.375, 0, 0.25) | 2.6550 | 2.7228 | 3.1238 | 5.1738 | 5.2141 | 5.3439 |
| (0.5, 0.167, 0.25) | 2.5099 | 2.7390 | 3.0071 | 5.1779 | 5.1950 | 5.3899 |
| (0.125, 0, 0.25) | 2.9336 | 2.9903 | 3.0160 | 5.1800 | 5.7657 | 5.7888 |
| (0.062, 0.417, −0.375) | 2.8508 | 2.9553 | 3.4907 | 5.6543 | 5.7844 | 5.9575 |
| (0.375, 0.167, 0.5) | 2.6584 | 2.7099 | 3.0648 | 5.1841 | 5.3275 | 5.3753 |
| (0.25, 0.167, 0.375) | 2.6491 | 2.8871 | 3.0348 | 5.1891 | 5.4215 | 5.6299 |
| (0.25, 0.167, 0.25) | 2.6408 | 2.8594 | 2.8792 | 5.1896 | 5.4935 | 5.5789 |
| (0.125, 0.167, 0.375) | 2.7998 | 2.9375 | 3.1611 | 5.1914 | 5.8119 | 5.8583 |
| (0.375, 0.167, 0.125) | 2.5366 | 2.7883 | 2.8523 | 5.1946 | 5.2873 | 5.3998 |
| (0.25, 0, 0.125) | 2.7535 | 2.8631 | 2.9316 | 5.1969 | 5.3782 | 5.6431 |
| (0.375, 0.167, −0.375) | 2.6798 | 2.8027 | 2.9790 | 5.1979 | 5.3220 | 5.4417 |
| (0.375, 0, 0.125) | 2.6250 | 2.8280 | 3.0233 | 5.1992 | 5.2358 | 5.3376 |
| (0.5, 0.167, 0.125) | 2.5454 | 2.8521 | 2.9006 | 5.2011 | 5.2633 | 5.3531 |
| (0.375, 0, −0.25) | 2.5648 | 2.6873 | 3.0185 | 5.2022 | 5.2529 | 5.3929 |
| (0.375, 0.167, 0.375) | 2.5590 | 2.7263 | 3.0702 | 5.2049 | 5.2725 | 5.3443 |
| (0.375, 0, 0) | 2.5960 | 2.8530 | 2.9488 | 5.2090 | 5.2845 | 5.3210 |
| (0.125, 0.167, 0.25) | 2.7955 | 2.8612 | 3.1268 | 5.2101 | 5.8366 | 5.8745 |
| (0.25, 0.167, 0.5) | 2.6817 | 2.8985 | 3.1028 | 5.2158 | 5.3743 | 5.5994 |
| (0.375, 0.167, 0.25) | 2.5247 | 2.7717 | 2.9735 | 5.2177 | 5.2544 | 5.3357 |
| (0, 0.333, −0.25) | 2.9439 | 3.0754 | 3.4538 | 5.6648 | 5.7155 | 5.9909 |
| (0.25, 0.167, 0.125) | 2.6297 | 2.6352 | 2.8904 | 5.2188 | 5.5080 | 5.5592 |
| (0.125, 0.167, 0.5) | 2.7987 | 3.0814 | 3.1772 | 5.2193 | 5.7722 | 5.8099 |
| (0.375, 0.167, 0) | 2.5589 | 2.6126 | 2.9279 | 5.2240 | 5.3064 | 5.4452 |
| (0, 0.333, 0.25) | 2.8940 | 3.0583 | 3.4436 | 5.7143 | 5.8225 | 5.9460 |
| (0.25, 0, 0) | 2.7121 | 2.7479 | 2.9329 | 5.2400 | 5.3346 | 5.6056 |
| (0.375, 0.167, −0.25) | 2.6403 | 2.8381 | 2.9228 | 5.2470 | 5.3100 | 5.4565 |
| (0.25, 0.167, −0.375) | 2.7511 | 2.8884 | 3.0667 | 5.2599 | 5.3444 | 5.5526 |
| (0.25, 0.167, 0) | 2.6800 | 2.6977 | 2.9132 | 5.2633 | 5.4358 | 5.5312 |
| (0.25, 0, −0.125) | 2.6444 | 2.6639 | 2.9592 | 5.2676 | 5.3090 | 5.5910 |
| (0.125, 0, 0.125) | 2.8679 | 2.9396 | 3.0106 | 5.2680 | 5.6745 | 5.6869 |
| (0.125, 0.167, 0.125) | 2.7963 | 2.9354 | 3.0828 | 5.2691 | 5.7790 | 5.8425 |
| (0, 0.5, 0.125) | 3.0528 | 3.1174 | 3.3955 | 5.7637 | 5.8656 | 6.0361 |
| (0.375, 0.333, 0.375) | 2.5017 | 2.6947 | 2.8813 | 5.2777 | 5.3661 | 5.4897 |
| (0.25, 0.333, 0.25) | 2.6278 | 2.6838 | 2.9140 | 5.2789 | 5.4829 | 5.5985 |
| (0.5, 0.333, 0.125) | 2.5504 | 2.6938 | 2.7570 | 5.2793 | 5.4198 | 5.5037 |
| (0.5, 0.333, 0) | 2.4877 | 2.6009 | 2.8358 | 5.2832 | 5.3930 | 5.5649 |
| (0.375, 0.167, −0.125) | 2.5791 | 2.7131 | 2.9587 | 5.2864 | 5.3212 | 5.3751 |
| (0.5, 0.333, 0.25) | 2.5365 | 2.6657 | 2.8137 | 5.2872 | 5.3493 | 5.4876 |
| (0.25, 0.333, 0.375) | 2.5959 | 2.8318 | 2.9443 | 5.2880 | 5.4303 | 5.5703 |
| (0.125, 0.167, −0.375) | 2.8260 | 3.1090 | 3.1681 | 5.2917 | 5.7095 | 5.7300 |
| (0.375, 0.333, 0.5) | 2.5114 | 2.7108 | 2.9310 | 5.2918 | 5.3575 | 5.5379 |
| (0.5, 0.333, 0.375) | 2.4899 | 2.6062 | 2.8635 | 5.2934 | 5.3378 | 5.5082 |
| (0.375, 0.333, 0) | 2.5463 | 2.6657 | 2.8076 | 5.2941 | 5.3632 | 5.5810 |
| (0.375, 0.333, 0.25) | 2.5448 | 2.7021 | 2.7558 | 5.2994 | 5.3898 | 5.4241 |
| (0.125, 0.5, 0.375) | 2.7209 | 2.7853 | 3.3728 | 5.6209 | 5.6743 | 5.8216 |
| (0.25, 0.167, −0.125) | 2.7674 | 2.8129 | 2.9153 | 5.2998 | 5.3715 | 5.5140 |
| (0.25, 0.333, 0.125) | 2.6607 | 2.7451 | 2.8959 | 5.3002 | 5.5540 | 5.6058 |
| (0.375, 0.333, 0.125) | 2.5390 | 2.6322 | 2.7551 | 5.3013 | 5.3773 | 5.4727 |
| (0, 0.333, −0.125) | 3.0544 | 3.0826 | 3.3694 | 5.7102 | 5.7728 | 5.9707 |
| (0.25, 0.167, −0.25) | 2.8132 | 2.8616 | 2.9673 | 5.3089 | 5.3271 | 5.5242 |
| (0.5, 0.5, 0.25) | 2.5445 | 2.5986 | 2.7052 | 5.3143 | 5.4647 | 5.6257 |
| (0.5, 0.5, 0.125) | 2.5174 | 2.6066 | 2.7038 | 5.3159 | 5.4580 | 5.6569 |
| (0.5, 0.5, 0) | 2.4532 | 2.6326 | 2.6922 | 5.3174 | 5.4524 | 5.6941 |
| (0, 0.167, 0.5) | 2.9913 | 3.0131 | 3.3522 | 5.5167 | 5.7433 | 5.8247 |
| (0.25, 0.333, 0.5) | 2.6099 | 2.9525 | 2.9738 | 5.3219 | 5.3925 | 5.5603 |
| (0, 0.167, −0.375) | 2.9852 | 3.1022 | 3.3454 | 5.5416 | 5.6466 | 5.8306 |
| (0.375, 0.333, −0.375) | 2.6054 | 2.7291 | 2.9062 | 5.3295 | 5.3752 | 5.5275 |
| (0.375, 0.333, −0.125) | 2.6149 | 2.7321 | 2.8256 | 5.3351 | 5.3578 | 5.5669 |
| (0, 0.333, 0.125) | 2.9249 | 3.1574 | 3.3360 | 5.7863 | 5.8471 | 5.9483 |
| (0.375, 0.5, 0.25) | 2.5612 | 2.6507 | 2.7128 | 5.3376 | 5.4044 | 5.5759 |
| (0, 0.167, 0.375) | 2.9320 | 3.0241 | 3.3322 | 5.5756 | 5.7936 | 5.8252 |
| (0.125, 0.5, 0.25) | 2.8061 | 2.9079 | 3.3313 | 5.5836 | 5.7363 | 5.8194 |
| (0.375, 0.5, 0.125) | 2.4969 | 2.6819 | 2.7591 | 5.3456 | 5.4552 | 5.5349 |
| (0.375, 0.333, −0.25) | 2.6503 | 2.7609 | 2.8426 | 5.3476 | 5.4098 | 5.4893 |
| (0.25, 0.333, 0) | 2.7463 | 2.8209 | 2.8956 | 5.3502 | 5.5437 | 5.5780 |
| (0.125, 0.333, 0.5) | 2.7375 | 2.9273 | 3.3213 | 5.4247 | 5.7684 | 5.8154 |
| (0.375, 0.5, −0.25) | 2.5999 | 2.7410 | 2.7710 | 5.3522 | 5.4793 | 5.5665 |
| (0.375, 0.5, 0) | 2.5489 | 2.7170 | 2.7755 | 5.3527 | 5.4918 | 5.5282 |
| (0.25, 0.5, 0.25) | 2.6072 | 2.7980 | 2.9551 | 5.3544 | 5.4426 | 5.6782 |
| (0, 0.167, −0.25) | 2.9864 | 3.0793 | 3.3174 | 5.5337 | 5.6291 | 5.9084 |
| (0.125, 0.167, 0) | 2.8042 | 3.0089 | 3.0310 | 5.3570 | 5.6779 | 5.7396 |
| (0.25, 0.333, −0.375) | 2.6688 | 2.9548 | 3.0154 | 5.3605 | 5.3918 | 5.5526 |
| (0.125, 0.333, 0.375) | 2.7510 | 2.7757 | 3.3096 | 5.3761 | 5.8010 | 5.8575 |
| (0.25, 0.5, 0.125) | 2.6678 | 2.8850 | 2.9414 | 5.3650 | 5.5092 | 5.6526 |
| (0.125, 0.333, 0.25) | 2.7186 | 2.8608 | 3.2624 | 5.3652 | 5.8257 | 5.8877 |
| (0.25, 0.5, 0.375) | 2.6224 | 2.7118 | 2.9587 | 5.3667 | 5.4010 | 5.6941 |
| (0, 0.5, 0) | 3.0830 | 3.2195 | 3.2975 | 5.7797 | 5.8826 | 6.0730 |
| (0.125, 0, 0) | 2.8991 | 2.9437 | 3.0054 | 5.3751 | 5.5615 | 5.6219 |
| (0.125, 0.333, −0.375) | 2.7900 | 3.0453 | 3.2945 | 5.5044 | 5.7063 | 5.7828 |
| (0.25, 0.333, −0.25) | 2.7459 | 2.9166 | 2.9973 | 5.3833 | 5.4435 | 5.5253 |
| (0, 0.167, 0.25) | 2.9360 | 3.0887 | 3.2828 | 5.6951 | 5.7455 | 5.7891 |
| (0.125, 0.333, 0.125) | 2.8451 | 2.9545 | 3.1886 | 5.3909 | 5.8124 | 5.9048 |
| (0, 0.333, 0) | 3.0274 | 3.1818 | 3.2804 | 5.7532 | 5.8398 | 5.9390 |
| (0.125, 0.167, −0.25) | 2.8865 | 3.0454 | 3.1323 | 5.3933 | 5.6134 | 5.6798 |
| (0, 0.167, −0.125) | 2.9858 | 3.0280 | 3.2745 | 5.5148 | 5.6476 | 5.9602 |
| (0.25, 0.333, −0.125) | 2.7953 | 2.8590 | 2.9407 | 5.4007 | 5.4750 | 5.5313 |
| (0.25, 0.5, 0) | 2.7458 | 2.9011 | 2.9414 | 5.4091 | 5.5602 | 5.5910 |
| (0.125, 0.5, 0.125) | 2.9123 | 3.0050 | 3.2552 | 5.5695 | 5.7895 | 5.8067 |
| (0.125, 0.333, −0.25) | 2.8772 | 3.0828 | 3.2341 | 5.5786 | 5.6486 | 5.7839 |
| (0.125, 0.167, −0.125) | 2.9172 | 2.9729 | 3.0770 | 5.4456 | 5.5717 | 5.6822 |
| (0.125, 0.333, 0) | 2.9591 | 3.0459 | 3.1032 | 5.4476 | 5.7673 | 5.8749 |
| (0, 0, 0) | 3.0507 | 3.0681 | 3.1597 | 5.4494 | 5.5991 | 5.8299 |
| (0, 0.167, 0) | 2.9439 | 3.1121 | 3.2220 | 5.5419 | 5.6840 | 5.9325 |
| (0, 0.167, 0.125) | 2.9366 | 3.1526 | 3.2103 | 5.6168 | 5.7281 | 5.8860 |
| (0.25, 0.5, −0.125) | 2.7969 | 2.8708 | 2.9538 | 5.4698 | 5.5005 | 5.5983 |
| (0, 0, 0.125) | 3.0366 | 3.0779 | 3.1581 | 5.4800 | 5.5853 | 5.8594 |
| (0, 0, 0.5) | 3.0678 | 3.1190 | 3.1548 | 5.4897 | 5.6752 | 5.7839 |
| (0.125, 0.5, 0) | 3.0196 | 3.0587 | 3.1584 | 5.5746 | 5.7496 | 5.8346 |
| (0, 0, 0.375) | 3.0518 | 3.0752 | 3.1546 | 5.5159 | 5.7068 | 5.7316 |
| (0, 0, 0.25) | 3.0194 | 3.0826 | 3.1554 | 5.5429 | 5.5873 | 5.8351 |
| (0.125, 0.333, −0.125) | 2.9745 | 3.0563 | 3.1511 | 5.5234 | 5.7075 | 5.8225 |

BoltzTraP2 returned 3.6091 eV for the valence band's top and 5.0633 eV for the conduction band's bottom. Their difference is a gap of 1.454 eV, against 1.460 eV in the run that relaxed the cell, which had rVV10 and other settings. A semilocal gap is too narrow, and a hybrid functional widens it by mixing in exact exchange. In separate runs in our DFT code, the dielectric-dependent hybrid of r²SCAN made this state's gap 0.962 eV wider than r²SCAN did, so for transport the two sides were moved that much further apart. That matters only for carriers that heat excites across it, and leaves the masses as they are.

A series can swing between its points, so 40 further k-points beside the edges were calculated and kept out of the fit:

| k | V1 calculated | V1 fitted | C1 calculated | C1 fitted |
| --- | --- | --- | --- | --- |
| (0.004, 0.322, 0.37) | 3.5032 | 3.5038 | 5.6116 | 5.6119 |
| (−0.02, 0.325, 0.389) | 3.5025 | 3.5030 | 5.6000 | 5.5993 |
| (−0.012, 0.365, 0.34) | 3.5160 | 3.5159 | 5.6513 | 5.6513 |
| (−0.051, 0.392, 0.403) | 3.5113 | 3.5111 | 5.6149 | 5.6120 |
| (0.004, 0.322, 0.495) | 3.5276 | 3.5282 | 5.5623 | 5.5622 |
| (−0.02, 0.325, −0.486) | 3.5243 | 3.5248 | 5.5595 | 5.5583 |
| (−0.012, 0.365, 0.465) | 3.5572 | 3.5564 | 5.5890 | 5.5881 |
| (−0.051, 0.392, −0.472) | 3.5359 | 3.5359 | 5.5920 | 5.5897 |
| (0.004, 0.322, −0.38) | 3.5062 | 3.5070 | 5.5911 | 5.5912 |
| (−0.02, 0.325, −0.361) | 3.5005 | 3.5009 | 5.5936 | 5.5927 |
| (−0.012, 0.365, −0.41) | 3.5480 | 3.5475 | 5.5947 | 5.5949 |
| (−0.051, 0.392, −0.347) | 3.5113 | 3.5110 | 5.6245 | 5.6248 |
| (0.004, 0.488, 0.37) | 3.5801 | 3.5801 | 5.6582 | 5.6583 |
| (−0.02, 0.491, 0.389) | 3.5774 | 3.5773 | 5.6572 | 5.6594 |
| (−0.012, −0.468, 0.34) | 3.5567 | 3.5569 | 5.6674 | 5.6694 |
| (−0.051, −0.441, 0.403) | 3.5325 | 3.5324 | 5.6515 | 5.6567 |
| (0.004, 0.488, 0.495) | 3.6089 | 3.6089 | 5.6293 | 5.6293 |
| (−0.02, 0.491, −0.486) | 3.6026 | 3.6026 | 5.6319 | 5.6327 |
| (−0.012, −0.468, 0.465) | 3.6011 | 3.6011 | 5.6290 | 5.6294 |
| (−0.051, −0.441, −0.472) | 3.5566 | 3.5564 | 5.6273 | 5.6284 |
| (0.129, −0.012, 0.37) | 3.1145 | 3.1075 | 5.1281 | 5.1242 |
| (0.105, −0.009, 0.389) | 3.1141 | 3.1225 | 5.1693 | 5.1932 |
| (0.113, 0.032, 0.34) | 3.0501 | 3.0912 | 5.1631 | 5.1792 |
| (0.074, 0.059, 0.403) | 3.1401 | 3.1565 | 5.2635 | 5.3244 |
| (−0.496, −0.012, −0.005) | 2.9538 | 2.9545 | 5.0963 | 5.0962 |
| (0.48, −0.009, 0.014) | 2.9597 | 2.9592 | 5.0964 | 5.1000 |
| (0.488, 0.032, −0.035) | 2.9978 | 2.9775 | 5.0977 | 5.1001 |
| (0.449, 0.059, 0.028) | 2.9513 | 2.9603 | 5.1217 | 5.1331 |
| (−0.496, −0.012, 0.12) | 3.0570 | 3.0553 | 5.1063 | 5.1091 |
| (0.48, −0.009, 0.139) | 3.0700 | 3.0690 | 5.1165 | 5.1115 |
| (0.488, 0.032, 0.09) | 3.0044 | 3.0018 | 5.1209 | 5.1133 |
| (0.449, 0.059, 0.153) | 3.0315 | 3.0250 | 5.1411 | 5.1429 |
| (−0.496, −0.012, 0.245) | 3.0990 | 3.0990 | 5.1333 | 5.1365 |
| (0.48, −0.009, 0.264) | 3.1090 | 3.1106 | 5.1522 | 5.1334 |
| (0.488, 0.032, 0.215) | 3.0923 | 3.0917 | 5.1475 | 5.1351 |
| (0.449, 0.059, 0.278) | 3.1083 | 3.1104 | 5.1562 | 5.1402 |
| (−0.496, 0.155, 0.37) | 3.0378 | 3.0366 | 5.1336 | 5.1349 |
| (0.48, 0.158, 0.389) | 3.0464 | 3.0471 | 5.1315 | 5.1331 |
| (0.488, 0.199, 0.34) | 3.0109 | 3.0158 | 5.1690 | 5.1704 |
| (0.449, 0.226, 0.403) | 3.0064 | 3.0158 | 5.1953 | 5.1925 |

Over all the bands, weighted by how near each level is to its edge, the root mean square miss is 9.4 meV. The series overshoots the calculated edges by 32 meV at most.

#### Valleys and band edges

A valley is a minimum of a band's distance from the gap. Minima with a barrier of under 15 meV between them count as one valley, which is placed at a point of symmetry if it holds one, and its depth is that of its lowest point. These lie within 0.3 eV of their edge. Copies are those that symmetry makes, less any that are joined in that way, and more copies or bands hold more carriers at the same energy.

| Carriers | k | Depth (eV) | Copies | Bands |
| --- | --- | --- | --- | --- |
| holes | (0, 0.5, 0.5) | 0.000 | 1 | 1 |
| electrons | (0.167, 0, 0.417) | 0.000 | 2 | 1 |
| electrons | (0.5, 0, 0) | 0.031 | 2 | 2 |
| electrons | (0.486, 0, 0.264) | 0.234 | 2 | 2 |
| electrons | (0.389, 0, 0.014) | 0.248 | 4 | 1 |

The highest valence band is 0.92 eV wide among the calculated points, and the lowest conduction band 0.69 eV.

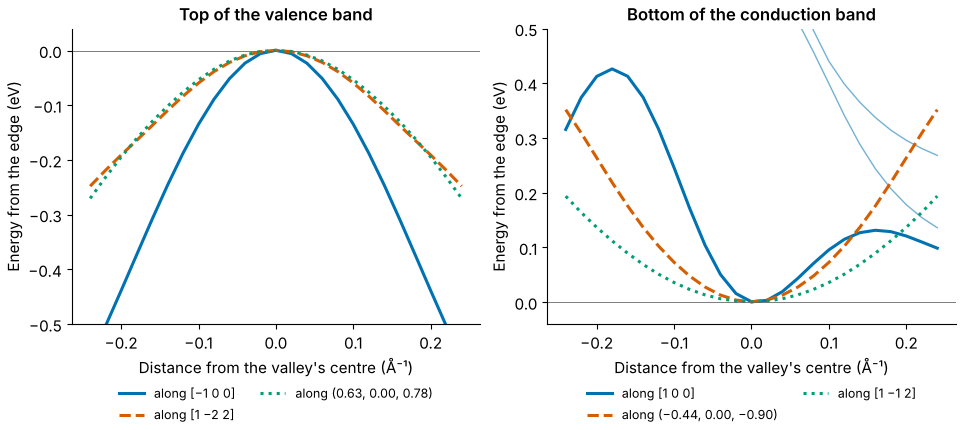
The interpolated bands of ordering F2-1 of Au5I4Cl (F2) near each edge, in r²SCAN, along the three principal axes of that side's conductivity. Thick lines are the band at the edge, and thin ones any of the next three that come into view. The two panels have their own scales.

The band at the holes' edge, in eV from that edge, through k = (0, 0.5, 0.5):

| Distance (Å⁻¹) | Along [−1 0 0] | Along [1 −2 2] | Along (0.63, 0.00, 0.78) |
| --- | --- | --- | --- |
| −0.24 | −0.5645 | −0.2479 | −0.2703 |
| −0.22 | −0.5030 | −0.2187 | −0.2314 |
| −0.20 | −0.4389 | −0.1910 | −0.1948 |
| −0.18 | −0.3736 | −0.1643 | −0.1610 |
| −0.16 | −0.3087 | −0.1372 | −0.1299 |
| −0.14 | −0.2461 | −0.1097 | −0.1017 |
| −0.12 | −0.1876 | −0.0834 | −0.0761 |
| −0.10 | −0.1348 | −0.0593 | −0.0534 |
| −0.08 | −0.0890 | −0.0385 | −0.0342 |
| −0.06 | −0.0514 | −0.0218 | −0.0190 |
| −0.04 | −0.0231 | −0.0096 | −0.0082 |
| −0.02 | −0.0056 | −0.0021 | −0.0017 |
| 0.00 | 0.0004 | 0.0004 | 0.0004 |
| 0.02 | −0.0056 | −0.0021 | −0.0017 |
| 0.04 | −0.0231 | −0.0096 | −0.0082 |
| 0.06 | −0.0514 | −0.0218 | −0.0190 |
| 0.08 | −0.0890 | −0.0385 | −0.0342 |
| 0.10 | −0.1348 | −0.0593 | −0.0534 |
| 0.12 | −0.1876 | −0.0834 | −0.0761 |
| 0.14 | −0.2461 | −0.1097 | −0.1017 |
| 0.16 | −0.3087 | −0.1372 | −0.1299 |
| 0.18 | −0.3736 | −0.1643 | −0.1610 |
| 0.20 | −0.4389 | −0.1910 | −0.1948 |
| 0.22 | −0.5030 | −0.2187 | −0.2314 |
| 0.24 | −0.5645 | −0.2479 | −0.2703 |

Its rise is its mean move away from the gap at ±0.04 Å⁻¹, and a parabola has m/mₑ = 3.81 eV Å² × k² over that rise. These masses are the fitted series' at this one point, and the next section's average over all the warm carriers. A rise that is smaller than the fit's miss of 9.4 meV gives only a rough one.

| Along | Rise (meV) | Mass (mₑ) |
| --- | --- | --- |
| [−1 0 0] | 23.50 | 0.26 |
| [1 −2 2] | 10.00 | 0.61 |
| (0.63, 0.00, 0.78) | 8.60 | 0.71 |

The band at the electrons' edge, in eV from that edge, through k = (0.167, 0, 0.417):

| Distance (Å⁻¹) | Along [1 0 0] | Along (−0.44, 0.00, −0.90) | Along [1 −1 2] |
| --- | --- | --- | --- |
| −0.24 | 0.3157 | 0.3519 | 0.1938 |
| −0.22 | 0.3741 | 0.3092 | 0.1640 |
| −0.20 | 0.4127 | 0.2640 | 0.1369 |
| −0.18 | 0.4264 | 0.2188 | 0.1121 |
| −0.16 | 0.4130 | 0.1760 | 0.0895 |
| −0.14 | 0.3745 | 0.1369 | 0.0691 |
| −0.12 | 0.3163 | 0.1025 | 0.0512 |
| −0.10 | 0.2458 | 0.0729 | 0.0360 |
| −0.08 | 0.1720 | 0.0479 | 0.0234 |
| −0.06 | 0.1042 | 0.0278 | 0.0134 |
| −0.04 | 0.0505 | 0.0130 | 0.0063 |
| −0.02 | 0.0158 | 0.0039 | 0.0021 |
| 0.00 | 0.0008 | 0.0008 | 0.0008 |
| 0.02 | 0.0034 | 0.0039 | 0.0021 |
| 0.04 | 0.0195 | 0.0130 | 0.0063 |
| 0.06 | 0.0438 | 0.0278 | 0.0135 |
| 0.08 | 0.0708 | 0.0479 | 0.0234 |
| 0.10 | 0.0957 | 0.0728 | 0.0360 |
| 0.12 | 0.1150 | 0.1025 | 0.0513 |
| 0.14 | 0.1271 | 0.1369 | 0.0692 |
| 0.16 | 0.1315 | 0.1759 | 0.0896 |
| 0.18 | 0.1290 | 0.2188 | 0.1122 |
| 0.20 | 0.1210 | 0.2639 | 0.1369 |
| 0.22 | 0.1101 | 0.3091 | 0.1641 |
| 0.24 | 0.0988 | 0.3518 | 0.1939 |

Its rises and masses are found in the same way. A rise that is smaller than the fit's miss gives only a rough mass.

| Along | Rise (meV) | Mass (mₑ) |
| --- | --- | --- |
| [1 0 0] | 34.20 | 0.18 |
| (−0.44, 0.00, −0.90) | 12.20 | 0.50 |
| [1 −1 2] | 5.50 | 1.1 |

#### Effective masses

The mass that counts for conduction averages over every valley and band that the carriers occupy. With one time τ between collisions, σ = ne²τ/m, so the calculated σ/τ and n give the tensor 1/m without any knowledge of τ.

For holes at 300 K, BoltzTraP2 returned these densities and conductivities, with σ/τ in 10¹⁶ S/(m s):

| Fermi level into the band (eV) | Holes per cm³ | xx | xy | xz | yy | yz | zz |
| --- | --- | --- | --- | --- | --- | --- | --- |
| −0.170 | 1.23×10¹⁶ | 0.0497 | 0.0000 | −0.0018 | 0.1256 | 0.0000 | 0.0489 |
| −0.150 | 2.67×10¹⁶ | 0.1076 | 0.0000 | −0.0039 | 0.2720 | 0.0000 | 0.1059 |
| −0.130 | 5.77×10¹⁶ | 0.2329 | 0.0000 | −0.0085 | 0.5889 | 0.0000 | 0.2293 |
| −0.110 | 1.25×10¹⁷ | 0.5034 | −0.0001 | −0.0183 | 1.2729 | 0.0000 | 0.4957 |
| −0.090 | 2.69×10¹⁷ | 1.0846 | −0.0002 | −0.0393 | 2.7429 | −0.0001 | 1.0681 |
| −0.070 | 5.76×10¹⁷ | 2.3214 | −0.0003 | −0.0835 | 5.8711 | −0.0002 | 2.2860 |
| −0.050 | 1.22×10¹⁸ | 4.9007 | −0.0007 | −0.1737 | 12.3962 | −0.0003 | 4.8258 |
| −0.030 | 2.51×10¹⁸ | 10.0754 | −0.0013 | −0.3471 | 25.4934 | −0.0005 | 9.9206 |
| −0.010 | 4.95×10¹⁸ | 19.7832 | −0.0024 | −0.6449 | 50.0890 | −0.0006 | 19.4734 |
| +0.010 | 9.16×10¹⁸ | 36.2875 | −0.0040 | −1.0696 | 91.9903 | −0.0002 | 35.6917 |
| +0.030 | 1.57×10¹⁹ | 61.2578 | −0.0059 | −1.5179 | 155.6360 | −0.0005 | 60.1642 |
| +0.050 | 2.47×10¹⁹ | 95.0891 | −0.0049 | −1.7490 | 242.4680 | −0.0033 | 93.2211 |
| +0.070 | 3.64×10¹⁹ | 137.1250 | 0.0031 | −1.4274 | 351.5050 | −0.0055 | 134.2720 |
| +0.090 | 5.05×10¹⁹ | 186.3350 | 0.0129 | −0.1988 | 480.8310 | 0.0005 | 182.5620 |
| +0.110 | 6.72×10¹⁹ | 241.8060 | 0.0227 | 2.2425 | 628.4950 | 0.0148 | 237.5980 |
| +0.130 | 8.61×10¹⁹ | 302.8600 | 0.0378 | 6.0865 | 792.6810 | 0.0232 | 299.1600 |

Between those rows, the 1.0×10¹⁷ holes per cm³ of a net doping of 10¹⁷ have this σ/τ, in the same unit:

```
    0.4033    -0.0001    -0.0146
   -0.0001     1.0199     0.0000
   -0.0146     0.0000     0.3972
```

Dividing by ne²/mₑ = 0.2818, also in that unit, gives 1/m in 1/mₑ:

```
    1.431     0.000    -0.052
    0.000     3.619     0.000
   -0.052     0.000     1.409
```

Its principal masses are 0.28 along [1 0 0], 0.68 along [1 −2 2] and 0.73 along (0.63, 0.00, 0.78). The conductivity mass of grains side by side is their harmonic mean, 0.464 mₑ. The Fermi level lies 0.116 eV from the edge, inside the gap, where one parabolic band of free electrons would hold 2.84×10¹⁷ per cm³. The density-of-states mass is therefore (1.00×10¹⁷/2.84×10¹⁷)^(2/3) = 0.499 mₑ.

With four different tenths of the k-points left out of the fit, though never the two at the edges, the conductivity mass is 0.4647, 0.4654, 0.4648 and 0.4637. Its largest change, 0.0010 mₑ, is taken as the error from the sampling.

For electrons at 300 K, BoltzTraP2 returned these densities and conductivities, with σ/τ in 10¹⁶ S/(m s):

| Fermi level into the band (eV) | Electrons per cm³ | xx | xy | xz | yy | yz | zz |
| --- | --- | --- | --- | --- | --- | --- | --- |
| −0.206 | 1.20×10¹⁶ | 0.0288 | 0.0000 | 0.0108 | 0.1008 | 0.0000 | 0.0454 |
| −0.186 | 2.60×10¹⁶ | 0.0624 | 0.0000 | 0.0233 | 0.2184 | 0.0000 | 0.0984 |
| −0.166 | 5.63×10¹⁶ | 0.1352 | 0.0000 | 0.0506 | 0.4733 | 0.0000 | 0.2133 |
| −0.146 | 1.22×10¹⁷ | 0.2929 | 0.0000 | 0.1095 | 1.0253 | −0.0001 | 0.4622 |
| −0.126 | 2.64×10¹⁷ | 0.6343 | −0.0001 | 0.2371 | 2.2197 | −0.0001 | 1.0009 |
| −0.106 | 5.72×10¹⁷ | 1.3715 | −0.0002 | 0.5126 | 4.7981 | −0.0002 | 2.1649 |
| −0.086 | 1.23×10¹⁸ | 2.9572 | −0.0003 | 1.1046 | 10.3385 | −0.0005 | 4.6713 |
| −0.066 | 2.65×10¹⁸ | 6.3388 | −0.0007 | 2.3650 | 22.1278 | −0.0010 | 10.0280 |
| −0.046 | 5.65×10¹⁸ | 13.4245 | −0.0013 | 4.9958 | 46.7197 | −0.0018 | 21.3045 |
| −0.026 | 1.18×10¹⁹ | 27.7803 | −0.0024 | 10.2830 | 96.1148 | −0.0024 | 44.3713 |
| −0.006 | 2.40×10¹⁹ | 55.2297 | −0.0035 | 20.2246 | 189.1550 | −0.0018 | 89.3160 |
| +0.014 | 4.65×10¹⁹ | 103.3890 | −0.0047 | 37.0971 | 348.8450 | 0.0013 | 170.9180 |
| +0.034 | 8.52×10¹⁹ | 179.1540 | −0.0073 | 62.0771 | 593.6870 | 0.0027 | 306.6540 |

Between those rows, the 1.0×10¹⁷ electrons per cm³ of a net doping of 10¹⁷ have this σ/τ, in the same unit:

```
    0.2402     0.0000     0.0898
    0.0000     0.8407     0.0000
    0.0898     0.0000     0.3789
```

Dividing by ne²/mₑ = 0.2818, also in that unit, gives 1/m in 1/mₑ:

```
    0.852     0.000     0.319
    0.000     2.983     0.000
    0.319     0.000     1.345
```

Its principal masses are 0.34 along [1 0 0], 0.67 along (0.44, 0.00, 0.90) and 1.4 along [1 −1 2]. The conductivity mass of grains side by side is their harmonic mean, 0.579 mₑ. The Fermi level lies 0.151 eV from the edge, inside the gap, where one parabolic band of free electrons would hold 7.19×10¹⁶ per cm³. The density-of-states mass is therefore (1.00×10¹⁷/7.19×10¹⁶)^(2/3) = 1.25 mₑ.

With four different tenths of the k-points left out of the fit, though never the two at the edges, the conductivity mass is 0.5926, 0.6300, 0.5888 and 0.5793. Its largest change, 0.051 mₑ, is taken as the error from the sampling. BoltzTraP2's four fits and sums, for both carriers, took 16 s on 4 CPUs (AMD EPYC).

Hotter carriers reach further from the edge, where a band is no longer a parabola and other valleys begin:

| Carriers | T (K) | Lightest | Middle | Heaviest | Conductivity mass | Density-of-states mass |
| --- | --- | --- | --- | --- | --- | --- |
| holes | 300 | 0.276 | 0.679 | 0.731 | 0.464 | 0.499 |
| holes | 600 | 0.300 | 0.780 | 0.784 | 0.509 | 0.522 |
| holes | 900 | 0.336 | 0.879 | 0.911 | 0.576 | 0.558 |
| electrons | 300 | 0.335 | 0.666 | 1.44 | 0.579 | 1.25 |
| electrons | 600 | 0.581 | 0.917 | 2.03 | 0.908 | 1.78 |
| electrons | 900 | 0.782 | 1.17 | 2.64 | 1.19 | 2.08 |

#### The undoped crystal

A band holds carriers as N = 2(m kT/2πħ²)^(3/2) levels at its edge would, with m the density-of-states mass above. Heat then excites nᵢ = √(N_c N_v) exp(−E_g/2kT) of each kind. The gap is 1.454 + 0.962 = 2.416 eV, with the correction from the dielectric-dependent hybrid of r²SCAN, and is kept at its value for atoms at rest. Hybrids differ in how much exact exchange they mix in, and so in the gap. In the calculation of this polymorph's optics, HSE06 widens it by 2.146 − 1.532 = 0.614 eV. That would multiply nᵢ at 300 K by exp((0.962 − 0.614) eV/2kT), which is about 840, and shows how uncertain nᵢ is.

| T (K) | N_c (per cm³) | N_v (per cm³) | E_g/2kT | nᵢ (per cm³) | Fermi level above the valence top (eV) |
| --- | --- | --- | --- | --- | --- |
| 300 | 3.49×10¹⁹ | 8.84×10¹⁸ | 46.73 | 0.0890 | 1.190 |
| 600 | 1.68×10²⁰ | 2.68×10¹⁹ | 23.37 | 4.78×10⁹ | 1.161 |
| 900 | 3.90×10²⁰ | 5.44×10¹⁹ | 15.58 | 2.50×10¹³ | 1.132 |

#### The Hall effect

With one kind of carrier alone, a Hall measurement gives n/r in place of the carriers' density n. With one time between collisions, the factor r is 1 for a single parabolic band, and departs from it where bands are warped or where light and heavy carriers conduct together. The sums were taken on a mesh of 99×55×45. For each carrier, S is the sum of v²(−∂f/∂E) along an axis, in 1/mₑ, and A is that of the slopes times the band's curvature in the plane of two axes, in 1/mₑ². For a field along axis 3, r₃ = A₁₂/(S₁S₂), and likewise for the others. None is given where the carriers would have to move along an axis with a mass over 3, since they would hop. A time that changes with energy would raise r. The fit and these sums took 7 s on 16 CPUs (AMD EPYC).

For holes, axes 1, 2 and 3 lie along [−1 0 0], [1 −2 2] and (0.63, 0.00, 0.78).

| T (K) | Per cm³ | S₁ | S₂ | S₃ | A₂₃ | A₁₃ | A₁₂ | r₁ | r₂ | r₃ |
| --- | --- | --- | --- | --- | --- | --- | --- | --- | --- | --- |
| 300 | 10¹⁷ | 3.618 | 1.473 | 1.368 | 2.021 | 4.955 | 5.355 | 1.00 | 1.00 | 1.00 |
| 300 | 10¹⁹ | 3.558 | 1.433 | 1.350 | 1.941 | 4.807 | 5.125 | 1.00 | 1.00 | 1.00 |
| 300 | 10²⁰ | 3.230 | 1.192 | 1.256 | 1.491 | 4.039 | 3.869 | 1.00 | 1.00 | 1.00 |
| 600 | 10¹⁷ | 3.336 | 1.281 | 1.276 | 1.657 | 4.285 | 4.342 | 1.01 | 1.01 | 1.02 |
| 600 | 10¹⁹ | 3.303 | 1.259 | 1.265 | 1.614 | 4.206 | 4.222 | 1.01 | 1.01 | 1.02 |
| 600 | 10²⁰ | 3.053 | 1.096 | 1.179 | 1.315 | 3.631 | 3.395 | 1.02 | 1.01 | 1.02 |
| 900 | 10¹⁷ | 2.975 | 1.110 | 1.126 | 1.311 | 3.512 | 3.383 | 1.05 | 1.05 | 1.02 |
| 900 | 10¹⁹ | 2.948 | 1.095 | 1.115 | 1.282 | 3.451 | 3.304 | 1.05 | 1.05 | 1.02 |
| 900 | 10²⁰ | 2.715 | 0.9850 | 1.016 | 1.061 | 2.952 | 2.693 | 1.06 | 1.07 | 1.01 |

For electrons, axes 1, 2 and 3 lie along [1 0 0], (−0.44, 0.00, −0.90) and [1 −1 2].

| T (K) | Per cm³ | S₁ | S₂ | S₃ | A₂₃ | A₁₃ | A₁₂ | r₁ | r₂ | r₃ |
| --- | --- | --- | --- | --- | --- | --- | --- | --- | --- | --- |
| 300 | 10¹⁷ | 2.984 | 1.501 | 0.6958 | 1.046 | 2.401 | 5.095 | 1.00 | 1.16 | 1.14 |
| 300 | 10¹⁹ | 2.902 | 1.483 | 0.6882 | 1.021 | 2.321 | 4.919 | 1.00 | 1.16 | 1.14 |
| 300 | 10²⁰ | 2.412 | 1.362 | 0.6378 | 0.8568 | 1.846 | 3.878 | 0.99 | 1.20 | 1.18 |
| 600 | 10¹⁷ | 1.722 | 1.075 | 0.5093 | 0.5733 | 1.217 | 2.537 | 1.07 | 1.39 | 1.37 |
| 600 | 10¹⁹ | 1.707 | 1.069 | 0.5071 | 0.5676 | 1.203 | 2.506 | 1.07 | 1.39 | 1.37 |
| 600 | 10²⁰ | 1.586 | 1.027 | 0.4883 | 0.5215 | 1.090 | 2.263 | 1.06 | 1.41 | 1.39 |
| 900 | 10¹⁷ | 1.279 | 0.8346 | 0.3995 | 0.3790 | 0.7776 | 1.599 | 1.17 | 1.52 | 1.50 |
| 900 | 10¹⁹ | 1.274 | 0.8322 | 0.3984 | 0.3768 | 0.7726 | 1.589 | 1.17 | 1.52 | 1.50 |
| 900 | 10²⁰ | 1.230 | 0.8110 | 0.3888 | 0.3584 | 0.7305 | 1.498 | 1.17 | 1.53 | 1.50 |

### Ordering F2-19

#### The bands

The cell, in Å, is the one relaxed in r²SCAN+rVV10, with 40 atoms. Tensors below are in its Cartesian frame, directions in square brackets are the nearest short multiples of its vectors, within 8°, and k-points are fractions of its reciprocal vectors.

```
   11.0774    -0.0934    -0.1504
   -4.7352     9.9060     0.1512
   -0.9700    -2.8574    11.2864
```

The density was found in r²SCAN without spin–orbit coupling, in VASP, with plane waves to 500 eV on a 3×3×3 mesh. rVV10, which serves the forces, is left out.

VASP printed these iterations, with the energy, its change and the residuals:

```
       N       E                     dE             d eps       ncg     rms          rms(c)
DAV:   1    -0.142021034611E+04   -0.14202E+04   -0.16100E+01 11480   0.135E+01    0.149E+01
DAV:   2    -0.141993102005E+04    0.27933E+00   -0.13576E+00 14640   0.895E+00    0.125E+01
DAV:   3    -0.141999860794E+04   -0.67588E-01   -0.10354E+00 14848   0.445E+00    0.180E+00
DAV:   4    -0.141993383370E+04    0.64774E-01   -0.28645E-01 14304   0.431E+00    0.111E+00
DAV:   5    -0.141993989676E+04   -0.60631E-02   -0.64199E-02 12376   0.105E+00    0.335E-01
DAV:   6    -0.141994007990E+04   -0.18314E-03   -0.28020E-03 12856   0.226E-01    0.167E-01
DAV:   7    -0.141994009005E+04   -0.10149E-04   -0.11778E-04  5096   0.135E-01    0.636E-02
DAV:   8    -0.141994011135E+04   -0.21295E-04   -0.16776E-04  4800   0.693E-02    0.638E-02
DAV:   9    -0.141994011792E+04   -0.65739E-05   -0.79308E-05  4480   0.730E-02
   1 F= -.14199401E+04 E0= -.14199401E+04  d E =-.334013E-42
```

Transport needs the bands' slopes within a few kT of each edge, which a uniform mesh smooths over where a valley is narrow. So the levels were found on a 4×4×4 mesh, and its spacing was then halved, up to three times, wherever a band bends sharply near an edge. That gave 203 distinct k-points, 36 of them on the uniform mesh. 13 valence and 16 conduction bands come within 1.2 eV of the edges, and BoltzTraP2 fitted each by a Fourier series that reaches 167 Å in real space. The density, the levels and the fit took 19527 s on 16 CPUs (AMD EPYC).

These are the levels in eV that VASP returned at the 160 k-points that come nearest to either edge, with the nearest first. V1 is the highest valence level and C1 the lowest conduction level.

| k | V3 | V2 | V1 | C1 | C2 | C3 |
| --- | --- | --- | --- | --- | --- | --- |
| (0.5, 0.5, 0.5) | 3.0241 | 3.0745 | 3.6861 | 5.1443 | 5.2420 | 5.5049 |
| (0.438, 0.5, 0.5) | 2.9870 | 3.1073 | 3.6672 | 5.1493 | 5.2558 | 5.4716 |
| (0.5, 0.5, 0.438) | 2.9710 | 3.1265 | 3.6792 | 5.1499 | 5.2521 | 5.4719 |
| (0.438, 0.5, −0.438) | 3.0134 | 3.0800 | 3.6638 | 5.1512 | 5.2783 | 5.4269 |
| (0.438, −0.438, 0.438) | 2.9717 | 3.1543 | 3.6672 | 5.1517 | 5.2524 | 5.5024 |
| (0.188, 0.125, 0.375) | 2.9905 | 3.0585 | 3.2651 | 5.1528 | 5.4701 | 5.5278 |
| (0.25, 0.125, 0.375) | 2.9519 | 3.0241 | 3.2651 | 5.1529 | 5.4672 | 5.5255 |
| (0.438, −0.438, 0.5) | 2.9783 | 3.0956 | 3.6756 | 5.1618 | 5.2537 | 5.4720 |
| (0.438, −0.438, 0.375) | 3.0377 | 3.1986 | 3.6458 | 5.1549 | 5.2696 | 5.4857 |
| (0.125, 0.188, 0.375) | 2.9804 | 3.0823 | 3.2429 | 5.1561 | 5.4686 | 5.5058 |
| (0.438, 0.5, 0.438) | 2.9653 | 3.1708 | 3.6569 | 5.1582 | 5.2530 | 5.4789 |
| (0.5, 0.438, −0.375) | 2.9916 | 3.1669 | 3.6444 | 5.1582 | 5.2873 | 5.4230 |
| (0.5, 0.438, −0.438) | 2.9626 | 3.1144 | 3.6624 | 5.1596 | 5.2578 | 5.4767 |
| (0.438, −0.438, −0.438) | 3.0085 | 3.0771 | 3.6703 | 5.1826 | 5.2742 | 5.4211 |
| (0.25, 0.125, 0.5) | 2.9443 | 3.0135 | 3.1746 | 5.1606 | 5.4183 | 5.4814 |
| (0.125, 0.25, 0.375) | 3.0199 | 3.0654 | 3.2387 | 5.1624 | 5.4212 | 5.5087 |
| (0.5, 0.438, 0.5) | 3.0190 | 3.0689 | 3.6672 | 5.1732 | 5.2460 | 5.4899 |
| (0.438, 0.5, −0.375) | 2.9590 | 3.1377 | 3.6469 | 5.1644 | 5.3152 | 5.3733 |
| (0.375, 0.5, 0.5) | 2.9475 | 3.1497 | 3.6133 | 5.1646 | 5.2940 | 5.4426 |
| (0.125, 0.188, 0.312) | 2.9772 | 3.0775 | 3.1814 | 5.1655 | 5.4810 | 5.5317 |
| (0.188, 0.125, 0.312) | 2.9889 | 3.0603 | 3.2333 | 5.1668 | 5.4738 | 5.5482 |
| (0.5, 0.5, 0.375) | 2.9809 | 3.1830 | 3.6585 | 5.1674 | 5.2795 | 5.4120 |
| (0.5, 0.438, −0.312) | 3.0534 | 3.2012 | 3.6141 | 5.1705 | 5.3233 | 5.3727 |
| (0.375, 0.5, −0.375) | 2.9914 | 3.0871 | 3.5994 | 5.1715 | 5.3541 | 5.3812 |
| (0.5, 0.438, 0.438) | 2.9707 | 3.1283 | 3.6582 | 5.1969 | 5.2540 | 5.4607 |
| (0.438, −0.438, 0.312) | 3.0973 | 3.2214 | 3.6128 | 5.1732 | 5.3005 | 5.4246 |
| (0.438, 0.438, −0.312) | 3.0077 | 3.1689 | 3.5811 | 5.1781 | 5.3260 | 5.3914 |
| (0.375, −0.375, 0.375) | 3.0940 | 3.1877 | 3.6145 | 5.1784 | 5.2798 | 5.5003 |
| (0.438, −0.438, −0.375) | 2.9673 | 3.1406 | 3.6514 | 5.2121 | 5.3067 | 5.3680 |
| (0.438, 0.5, 0.375) | 3.0272 | 3.2182 | 3.6337 | 5.1793 | 5.2681 | 5.4446 |
| (0.125, 0.25, 0.25) | 2.9992 | 3.0504 | 3.0828 | 5.1796 | 5.4934 | 5.5320 |
| (0.438, −0.438, −0.062) | 3.1824 | 3.2660 | 3.3998 | 5.1815 | 5.2231 | 5.5087 |
| (0.125, 0.125, 0.438) | 3.0220 | 3.1129 | 3.2667 | 5.1816 | 5.4558 | 5.5283 |
| (0.5, 0.5, 0) | 3.2089 | 3.2957 | 3.3687 | 5.1824 | 5.2045 | 5.5097 |
| (0.5, 0.438, 0.062) | 3.1958 | 3.2653 | 3.3802 | 5.1840 | 5.2208 | 5.4871 |
| (0.125, 0.25, 0.5) | 2.9902 | 3.0737 | 3.2649 | 5.1844 | 5.3740 | 5.4795 |
| (0.5, 0.5, 0.062) | 3.2024 | 3.2562 | 3.4087 | 5.1845 | 5.2174 | 5.4588 |
| (0.375, −0.375, 0.312) | 3.1433 | 3.2003 | 3.5832 | 5.1850 | 5.3007 | 5.4940 |
| (0.125, 0.125, 0.375) | 3.0232 | 3.1113 | 3.2462 | 5.1851 | 5.4573 | 5.5407 |
| (0.188, 0.062, 0.438) | 2.9988 | 3.1369 | 3.2501 | 5.1854 | 5.4424 | 5.5252 |
| (0.375, −0.375, 0.5) | 2.9494 | 3.1050 | 3.6446 | 5.2121 | 5.2869 | 5.4425 |
| (0.375, −0.438, 0.312) | 3.1373 | 3.2283 | 3.5787 | 5.1865 | 5.2949 | 5.4327 |
| (0.438, −0.375, 0.312) | 3.1080 | 3.1928 | 3.5929 | 5.1867 | 5.3120 | 5.4389 |
| (0.5, 0.438, 0) | 3.2058 | 3.2785 | 3.3607 | 5.1875 | 5.2293 | 5.4411 |
| (0.438, 0.5, −0.312) | 2.9952 | 3.1840 | 3.6172 | 5.1884 | 5.3079 | 5.3787 |
| (0.125, 0.125, 0.5) | 3.0189 | 3.1141 | 3.2485 | 5.1908 | 5.4510 | 5.5050 |
| (0.188, 0.062, 0.375) | 2.9975 | 3.1397 | 3.2617 | 5.1935 | 5.4424 | 5.5247 |
| (0.5, 0.438, 0.375) | 2.9740 | 3.1895 | 3.6359 | 5.2292 | 5.2769 | 5.4022 |
| (0.375, 0, 0.5) | 2.8944 | 3.0036 | 3.1034 | 5.1950 | 5.4038 | 5.4801 |
| (0.5, 0.438, −0.25) | 3.1069 | 3.2129 | 3.5733 | 5.1951 | 5.3013 | 5.3952 |
| (0.438, 0.438, −0.25) | 3.0650 | 3.1919 | 3.5441 | 5.1960 | 5.2866 | 5.4432 |
| (0.438, −0.438, 0) | 3.2010 | 3.2923 | 3.3647 | 5.1963 | 5.2207 | 5.4653 |
| (0.312, −0.375, 0.312) | 3.1632 | 3.2047 | 3.5434 | 5.1964 | 5.3108 | 5.4688 |
| (0.5, 0.5, 0.312) | 3.0405 | 3.2195 | 3.6253 | 5.1968 | 5.3076 | 5.3634 |
| (0.062, 0.188, 0.375) | 2.9836 | 3.1611 | 3.2006 | 5.1969 | 5.4645 | 5.5215 |
| (0.5, 0.5, 0.125) | 3.1785 | 3.2099 | 3.4694 | 5.1974 | 5.2473 | 5.3935 |
| (0.438, 0.5, 0) | 3.2025 | 3.2836 | 3.3581 | 5.1985 | 5.2149 | 5.4923 |
| (0.375, −0.375, −0.125) | 3.1650 | 3.2246 | 3.4426 | 5.1993 | 5.2591 | 5.5091 |
| (0.5, 0.375, 0.125) | 3.1707 | 3.2215 | 3.3838 | 5.1994 | 5.2569 | 5.4613 |
| (0.5, 0.375, −0.312) | 3.0662 | 3.1745 | 3.5702 | 5.1998 | 5.3415 | 5.3890 |
| (0.375, 0.5, 0.375) | 3.0743 | 3.2410 | 3.5771 | 5.2001 | 5.2811 | 5.4129 |
| (0.125, 0.125, 0.312) | 3.0225 | 3.1097 | 3.1908 | 5.2011 | 5.4561 | 5.5435 |
| (0.438, −0.375, 0.25) | 3.1480 | 3.1961 | 3.5541 | 5.2020 | 5.3467 | 5.3935 |
| (0.5, 0.375, 0) | 3.1973 | 3.2320 | 3.3354 | 5.2023 | 5.2982 | 5.3909 |
| (0.25, −0.375, 0.375) | 3.1608 | 3.2011 | 3.5082 | 5.2024 | 5.3435 | 5.4736 |
| (0.375, 0, 0.375) | 2.9288 | 3.1258 | 3.1803 | 5.2032 | 5.4314 | 5.5401 |
| (0.438, 0.5, 0.062) | 3.2061 | 3.2554 | 3.3846 | 5.2045 | 5.2239 | 5.4842 |
| (0.5, 0.375, −0.375) | 3.0025 | 3.1412 | 3.5960 | 5.2057 | 5.3014 | 5.4373 |
| (0.438, −0.438, 0.25) | 3.1428 | 3.2205 | 3.5701 | 5.2057 | 5.3251 | 5.3821 |
| (0.375, −0.375, −0.375) | 2.9931 | 3.0781 | 3.6243 | 5.2736 | 5.3432 | 5.3733 |
| (0.5, 0.375, −0.25) | 3.1169 | 3.1873 | 3.5343 | 5.2069 | 5.3233 | 5.4133 |
| (0.375, −0.375, 0.25) | 3.1595 | 3.2029 | 3.5436 | 5.2081 | 5.3345 | 5.4544 |
| (0.062, 0.188, 0.312) | 2.9806 | 3.1163 | 3.1547 | 5.2081 | 5.4669 | 5.5363 |
| (0.25, 0, 0.5) | 2.9403 | 3.1295 | 3.1968 | 5.2088 | 5.4226 | 5.4955 |
| (0.25, −0.375, 0.5) | 3.0499 | 3.1495 | 3.5397 | 5.2134 | 5.3921 | 5.4554 |
| (0.375, 0.5, −0.25) | 3.0194 | 3.1725 | 3.5372 | 5.2174 | 5.2863 | 5.4437 |
| (0.5, 0.375, 0.5) | 3.0044 | 3.0529 | 3.6122 | 5.2534 | 5.2574 | 5.4501 |
| (0.25, 0.25, 0.25) | 3.0360 | 3.0497 | 3.2062 | 5.2201 | 5.4520 | 5.5611 |
| (0.25, 0, 0.375) | 2.9425 | 3.2047 | 3.2470 | 5.2219 | 5.4215 | 5.4953 |
| (0.5, 0.375, −0.188) | 3.1458 | 3.1846 | 3.4903 | 5.2224 | 5.2893 | 5.4525 |
| (0.438, 0.375, −0.25) | 3.0752 | 3.1683 | 3.4855 | 5.2232 | 5.3115 | 5.4625 |
| (0.25, 0.5, 0.5) | 3.0313 | 3.2087 | 3.4359 | 5.2240 | 5.3958 | 5.4432 |
| (0.5, 0.375, −0.125) | 3.1313 | 3.1925 | 3.4401 | 5.2240 | 5.2926 | 5.4106 |
| (0, 0.375, 0.375) | 3.0965 | 3.1279 | 3.1596 | 5.2243 | 5.3489 | 5.4913 |
| (0.375, 0.5, 0.125) | 3.1650 | 3.2136 | 3.3924 | 5.2243 | 5.3132 | 5.4423 |
| (0.375, −0.438, 0.25) | 3.1683 | 3.2165 | 3.5361 | 5.2256 | 5.3170 | 5.3880 |
| (0.312, −0.375, 0.25) | 3.1424 | 3.2164 | 3.5049 | 5.2257 | 5.3326 | 5.4304 |
| (0, 0.25, 0.375) | 3.0058 | 3.1327 | 3.2254 | 5.2261 | 5.4377 | 5.4997 |
| (0.5, 0.375, 0.25) | 3.0799 | 3.2474 | 3.4968 | 5.2272 | 5.2937 | 5.3979 |
| (0.438, −0.375, 0.188) | 3.1487 | 3.1988 | 3.5080 | 5.2283 | 5.3221 | 5.4146 |
| (0.125, 0.125, 0.25) | 3.0206 | 3.0997 | 3.1189 | 5.2289 | 5.4529 | 5.5441 |
| (0.375, 0.5, −0.125) | 3.1292 | 3.1794 | 3.4375 | 5.2290 | 5.3069 | 5.3638 |
| (0, 0.375, 0.25) | 2.9247 | 3.0538 | 3.1218 | 5.2296 | 5.4059 | 5.5108 |
| (0.25, 0.25, 0.5) | 2.9453 | 3.0669 | 3.2142 | 5.2297 | 5.3697 | 5.5189 |
| (0.5, 0.5, 0.25) | 3.0956 | 3.2319 | 3.5812 | 5.2301 | 5.2851 | 5.3602 |
| (0.375, 0.5, 0) | 3.1834 | 3.2497 | 3.3266 | 5.2302 | 5.2596 | 5.4719 |
| (0.125, 0.25, 0.125) | 2.9044 | 2.9729 | 3.0573 | 5.2310 | 5.5148 | 5.5538 |
| (0.438, 0.375, −0.188) | 3.1175 | 3.1712 | 3.4457 | 5.2318 | 5.2863 | 5.4897 |
| (0.375, −0.375, −0.25) | 3.0963 | 3.1794 | 3.5534 | 5.2320 | 5.3015 | 5.4339 |
| (0.5, 0, 0.5) | 2.8820 | 2.9800 | 3.0007 | 5.2339 | 5.3350 | 5.5756 |
| (0.375, −0.375, 0) | 3.1774 | 3.2822 | 3.3530 | 5.2367 | 5.2671 | 5.4325 |
| (0.125, −0.375, 0.5) | 3.1366 | 3.1739 | 3.3553 | 5.2408 | 5.4112 | 5.4761 |
| (0.25, 0, −0.375) | 2.9178 | 2.9481 | 3.1771 | 5.2427 | 5.4051 | 5.4708 |
| (0.125, 0.125, −0.375) | 3.0150 | 3.1029 | 3.1256 | 5.2431 | 5.4297 | 5.4775 |
| (0.375, −0.312, 0.25) | 3.1321 | 3.2022 | 3.5202 | 5.2434 | 5.3493 | 5.4705 |
| (0.375, −0.375, 0.188) | 3.1278 | 3.2124 | 3.4975 | 5.2440 | 5.3609 | 5.4106 |
| (0.125, 0.062, 0.438) | 3.0530 | 3.1672 | 3.2623 | 5.2445 | 5.4398 | 5.5305 |
| (0, 0.25, 0.5) | 3.0304 | 3.2337 | 3.2545 | 5.2448 | 5.3853 | 5.4936 |
| (0.312, −0.312, 0.25) | 3.1105 | 3.2180 | 3.5039 | 5.2466 | 5.3427 | 5.4912 |
| (0.375, −0.25, −0.25) | 3.0941 | 3.1598 | 3.4356 | 5.2473 | 5.3163 | 5.4693 |
| (0.25, 0.5, −0.25) | 2.9505 | 3.0759 | 3.3780 | 5.2496 | 5.3891 | 5.4920 |
| (0.062, 0.125, 0.438) | 3.0377 | 3.1831 | 3.2545 | 5.2500 | 5.4552 | 5.5375 |
| (0, 0.25, 0.25) | 2.9379 | 2.9587 | 3.1999 | 5.2510 | 5.4677 | 5.5184 |
| (0.438, −0.312, 0.25) | 3.1371 | 3.1813 | 3.5087 | 5.2515 | 5.3692 | 5.4104 |
| (0.5, 0.375, 0.375) | 2.9703 | 3.1871 | 3.5777 | 5.2708 | 5.3212 | 5.3641 |
| (0.125, 0.062, 0.375) | 3.0518 | 3.1679 | 3.2487 | 5.2535 | 5.4372 | 5.5237 |
| (0.25, −0.375, 0.25) | 3.1053 | 3.2261 | 3.4433 | 5.2536 | 5.3481 | 5.4145 |
| (0, 0.375, 0.5) | 3.1196 | 3.1723 | 3.2375 | 5.2546 | 5.3351 | 5.4682 |
| (0.062, 0.125, 0.375) | 3.0405 | 3.1795 | 3.2085 | 5.2548 | 5.4531 | 5.5330 |
| (0.5, 0.25, 0) | 3.0937 | 3.1672 | 3.2402 | 5.2573 | 5.3993 | 5.4653 |
| (0.438, −0.312, 0.188) | 3.1204 | 3.1998 | 3.4682 | 5.2594 | 5.3459 | 5.4444 |
| (0.375, −0.312, 0.188) | 3.0973 | 3.2137 | 3.4789 | 5.2618 | 5.3901 | 5.4263 |
| (0.5, 0.312, −0.188) | 3.1274 | 3.1767 | 3.4328 | 5.2649 | 5.3201 | 5.4833 |
| (0.125, −0.375, −0.375) | 2.9744 | 3.0922 | 3.3421 | 5.2652 | 5.3810 | 5.4859 |
| (0.375, 0.5, 0.25) | 3.1630 | 3.2342 | 3.4983 | 5.2652 | 5.3000 | 5.3627 |
| (0.25, −0.375, −0.375) | 2.9662 | 3.0461 | 3.5292 | 5.2678 | 5.4024 | 5.4858 |
| (0, 0.375, 0.125) | 2.9210 | 2.9777 | 3.0937 | 5.2688 | 5.4851 | 5.5138 |
| (0.5, 0.312, −0.25) | 3.1198 | 3.1603 | 3.4702 | 5.2690 | 5.3530 | 5.4311 |
| (0.125, 0.375, 0.5) | 3.0665 | 3.1054 | 3.2602 | 5.2726 | 5.3779 | 5.4573 |
| (0.312, −0.312, 0.188) | 3.0777 | 3.2181 | 3.4638 | 5.2727 | 5.3850 | 5.4582 |
| (0.5, 0.25, 0.25) | 3.0304 | 3.2344 | 3.3093 | 5.2744 | 5.3505 | 5.4064 |
| (0.5, 0, 0.25) | 2.9939 | 3.0392 | 3.1757 | 5.2765 | 5.3971 | 5.5162 |
| (0.25, 0.5, 0.25) | 3.1489 | 3.2077 | 3.3396 | 5.2778 | 5.3635 | 5.4163 |
| (0.375, −0.375, 0.125) | 3.1548 | 3.2137 | 3.4473 | 5.2780 | 5.3316 | 5.3695 |
| (0.25, 0, 0.25) | 2.9602 | 3.1912 | 3.2287 | 5.2824 | 5.4301 | 5.5206 |
| (0.25, −0.375, −0.125) | 3.0932 | 3.1612 | 3.3858 | 5.2867 | 5.3647 | 5.5082 |
| (0, 0.25, −0.375) | 2.9813 | 3.2156 | 3.2426 | 5.2898 | 5.3848 | 5.4939 |
| (0.375, −0.125, 0.5) | 2.9143 | 2.9749 | 3.3248 | 5.2904 | 5.3636 | 5.4561 |
| (0.5, 0.25, 0.5) | 2.9546 | 2.9964 | 3.4200 | 5.2925 | 5.3787 | 5.4644 |
| (0.375, −0.25, 0.375) | 3.0833 | 3.1331 | 3.5200 | 5.2952 | 5.3606 | 5.4827 |
| (0.375, −0.25, 0.5) | 2.9513 | 3.0216 | 3.5345 | 5.3012 | 5.3744 | 5.4755 |
| (0.25, 0.25, 0) | 3.0036 | 3.0334 | 3.0616 | 5.2983 | 5.4467 | 5.5130 |
| (0.25, −0.25, 0.5) | 3.0372 | 3.0788 | 3.5301 | 5.3639 | 5.3914 | 5.4695 |
| (0.125, 0.5, 0.5) | 3.1217 | 3.2190 | 3.2449 | 5.3018 | 5.3902 | 5.4318 |
| (0.375, −0.125, −0.375) | 2.9246 | 2.9956 | 3.2898 | 5.3040 | 5.3595 | 5.3975 |
| (0, 0.5, 0.25) | 2.9749 | 3.0486 | 3.1268 | 5.3052 | 5.4062 | 5.4854 |
| (0, 0.5, 0.375) | 3.0749 | 3.1017 | 3.1988 | 5.3082 | 5.3840 | 5.4464 |
| (0.25, 0, −0.25) | 2.9586 | 2.9949 | 3.1556 | 5.3087 | 5.3928 | 5.4641 |
| (0.125, −0.375, −0.25) | 2.9505 | 2.9964 | 3.3003 | 5.3124 | 5.4060 | 5.4865 |
| (0.25, −0.25, −0.375) | 2.9690 | 3.0473 | 3.5171 | 5.3527 | 5.4521 | 5.4797 |
| (0.25, 0.5, 0) | 3.1066 | 3.1411 | 3.2145 | 5.3136 | 5.4247 | 5.4536 |
| (0, 0.375, −0.375) | 3.0358 | 3.1559 | 3.2362 | 5.3139 | 5.3635 | 5.4483 |
| (0.25, −0.25, 0.25) | 3.0431 | 3.2257 | 3.4536 | 5.3146 | 5.3685 | 5.5054 |
| (0, 0.25, 0.125) | 2.9190 | 2.9989 | 3.1700 | 5.3146 | 5.4425 | 5.4865 |
| (0.125, 0.375, −0.375) | 2.9790 | 3.0767 | 3.1834 | 5.3154 | 5.3947 | 5.4192 |
| (0.25, −0.25, −0.125) | 3.0755 | 3.2202 | 3.3708 | 5.3171 | 5.3678 | 5.4780 |
| (0.125, −0.25, 0.375) | 3.0486 | 3.2448 | 3.3903 | 5.3180 | 5.4519 | 5.5156 |
| (0.375, −0.25, −0.375) | 2.9967 | 3.0459 | 3.5061 | 5.3187 | 5.3350 | 5.4010 |
| (0, 0.5, 0.5) | 3.1145 | 3.1744 | 3.2117 | 5.3200 | 5.3793 | 5.4175 |
| (0.125, −0.25, 0.25) | 3.0281 | 3.2010 | 3.3478 | 5.3226 | 5.4563 | 5.5040 |

BoltzTraP2 returned 3.6857 eV for the valence band's top and 5.1444 eV for the conduction band's bottom. Their difference is a gap of 1.459 eV, against 1.545 eV in the run that relaxed the cell, which had rVV10 and other settings. A semilocal gap is too narrow, and a hybrid functional widens it by mixing in exact exchange. In separate runs in our DFT code, the dielectric-dependent hybrid of r²SCAN made this state's gap 0.951 eV wider than r²SCAN did, so for transport the two sides were moved that much further apart. That matters only for carriers that heat excites across it, and leaves the masses as they are.

A series can swing between its points, so 36 further k-points beside the edges were calculated and kept out of the fit:

| k | V1 calculated | V1 fitted | C1 calculated | C1 fitted |
| --- | --- | --- | --- | --- |
| (0.268, −0.007, −0.489) | 3.1965 | 3.1900 | 5.2079 | 5.2081 |
| (0.263, 0.039, 0.472) | 3.1704 | 3.1839 | 5.1711 | 5.1655 |
| (0.202, 0.024, −0.429) | 3.1751 | 3.1844 | 5.2323 | 5.2363 |
| (0.162, 0.102, 0.443) | 3.2608 | 3.2615 | 5.1714 | 5.1708 |
| (0.268, 0.243, 0.261) | 3.2285 | 3.2256 | 5.2239 | 5.2230 |
| (0.263, 0.289, 0.222) | 3.1818 | 3.1976 | 5.2573 | 5.2440 |
| (0.202, 0.274, 0.321) | 3.2396 | 3.2334 | 5.2008 | 5.2061 |
| (0.162, 0.352, 0.193) | 3.0997 | 3.0978 | 5.2561 | 5.2475 |
| (0.268, 0.493, −0.489) | 3.4566 | 3.4580 | 5.2176 | 5.2157 |
| (0.263, −0.461, 0.472) | 3.4946 | 3.4955 | 5.1953 | 5.1950 |
| (0.202, −0.476, −0.429) | 3.3833 | 3.3826 | 5.2255 | 5.2291 |
| (0.162, −0.398, 0.443) | 3.3889 | 3.3860 | 5.2288 | 5.2379 |
| (0.268, −0.257, 0.261) | 3.4705 | 3.4698 | 5.3043 | 5.3055 |
| (0.263, −0.211, 0.222) | 3.4245 | 3.4265 | 5.3581 | 5.3533 |
| (0.202, −0.226, 0.321) | 3.4462 | 3.4481 | 5.3467 | 5.3400 |
| (0.162, −0.148, 0.193) | 3.3440 | 3.3469 | 5.3893 | 5.3883 |
| (0.268, −0.257, −0.489) | 3.5440 | 3.5430 | 5.3578 | 5.3532 |
| (0.263, −0.211, 0.472) | 3.5023 | 3.5053 | 5.3627 | 5.3715 |
| (0.202, −0.226, −0.429) | 3.4847 | 3.4878 | 5.3805 | 5.3903 |
| (0.162, −0.148, 0.443) | 3.4054 | 3.4087 | 5.4014 | 5.4061 |
| (0.268, −0.257, −0.239) | 3.4650 | 3.4654 | 5.3138 | 5.3134 |
| (0.263, −0.211, −0.278) | 3.4475 | 3.4490 | 5.3365 | 5.3363 |
| (0.202, −0.226, −0.179) | 3.3862 | 3.3847 | 5.3474 | 5.3532 |
| (0.162, −0.148, −0.307) | 3.3817 | 3.3828 | 5.3966 | 5.4055 |
| (−0.482, 0.493, 0.011) | 3.3705 | 3.3702 | 5.1827 | 5.1830 |
| (−0.487, −0.461, −0.028) | 3.3637 | 3.3657 | 5.1860 | 5.1855 |
| (0.452, −0.476, 0.071) | 3.4100 | 3.4083 | 5.2059 | 5.2037 |
| (0.412, −0.398, −0.057) | 3.3821 | 3.3826 | 5.1931 | 5.1927 |
| (−0.482, 0.493, 0.261) | 3.5910 | 3.5911 | 5.2255 | 5.2250 |
| (−0.487, −0.461, 0.222) | 3.5567 | 3.5572 | 5.2136 | 5.2130 |
| (0.452, −0.476, 0.321) | 3.6204 | 3.6203 | 5.1842 | 5.1852 |
| (0.412, −0.398, 0.193) | 3.5160 | 3.5163 | 5.2330 | 5.2309 |
| (−0.482, 0.493, −0.489) | 3.6849 | 3.6849 | 5.1445 | 5.1445 |
| (−0.487, −0.461, 0.472) | 3.6737 | 3.6737 | 5.1535 | 5.1528 |
| (0.452, −0.476, −0.429) | 3.6737 | 3.6736 | 5.1592 | 5.1587 |
| (0.412, −0.398, 0.443) | 3.6540 | 3.6542 | 5.1738 | 5.1739 |

Over all the bands, weighted by how near each level is to its edge, the root mean square miss is 5.7 meV. The series doesn't overshoot the calculated edges.

#### Valleys and band edges

A valley is a minimum of a band's distance from the gap. Minima with a barrier of under 15 meV between them count as one valley, which is placed at a point of symmetry if it holds one, and its depth is that of its lowest point. These lie within 0.3 eV of their edge. Copies are those that symmetry makes, less any that are joined in that way, and more copies or bands hold more carriers at the same energy.

| Carriers | k | Depth (eV) | Copies | Bands |
| --- | --- | --- | --- | --- |
| holes | (0.5, 0.5, 0.5) | 0.000 | 1 | 1 |
| electrons | (0.5, 0.5, 0.5) | 0.000 | 1 | 1 |
| electrons | (0.194, 0.146, 0.417) | 0.001 | 2 | 1 |
| electrons | (0.5, 0.5, 0) | 0.035 | 1 | 1 |
| electrons | (0.5, 0.5, 0) | 0.060 | 1 | 1 |
| electrons | (0.5, 0.5, 0.5) | 0.098 | 1 | 1 |
| electrons | (0.028, 0.333, 0.5) | 0.188 | 2 | 1 |
| electrons | (0.5, 0, 0.5) | 0.191 | 1 | 1 |
| electrons | (0.472, 0.5, 0.25) | 0.210 | 2 | 1 |
| electrons | (−0.472, −0.479, −0.278) | 0.257 | 2 | 1 |
| electrons | (0, 0.5, 0.5) | 0.272 | 1 | 1 |

The highest valence band is 0.69 eV wide among the calculated points, and the lowest conduction band 0.30 eV.

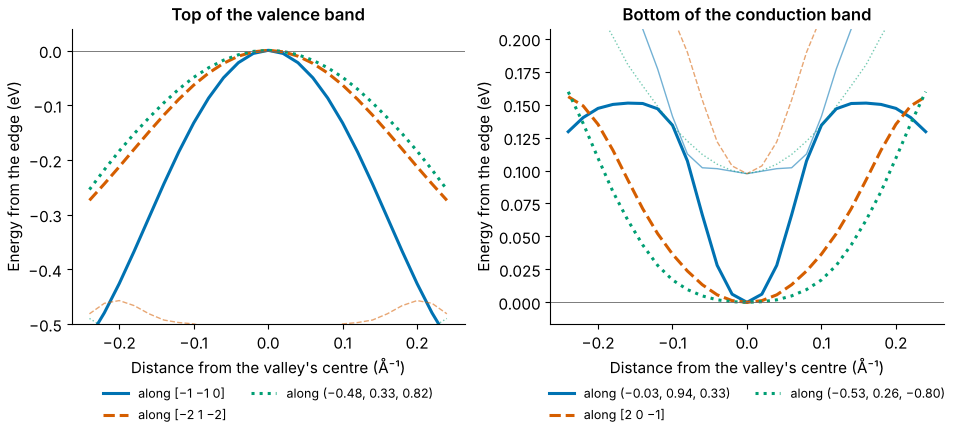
The interpolated bands of ordering F2-19 of Au5I4Cl (F2) near each edge, in r²SCAN, along the three principal axes of that side's conductivity. Thick lines are the band at the edge, and thin ones any of the next three that come into view. The two panels have their own scales.

The band at the holes' edge, in eV from that edge, through k = (0.5, 0.5, 0.5):

| Distance (Å⁻¹) | Along [−1 −1 0] | Along [−2 1 −2] | Along (−0.48, 0.33, 0.82) |
| --- | --- | --- | --- |
| −0.24 | −0.5247 | −0.2738 | −0.2541 |
| −0.22 | −0.4794 | −0.2437 | −0.2179 |
| −0.20 | −0.4260 | −0.2125 | −0.1837 |
| −0.18 | −0.3669 | −0.1803 | −0.1521 |
| −0.16 | −0.3051 | −0.1485 | −0.1228 |
| −0.14 | −0.2435 | −0.1178 | −0.0954 |
| −0.12 | −0.1852 | −0.0891 | −0.0705 |
| −0.10 | −0.1324 | −0.0632 | −0.0490 |
| −0.08 | −0.0869 | −0.0412 | −0.0315 |
| −0.06 | −0.0498 | −0.0234 | −0.0177 |
| −0.04 | −0.0222 | −0.0103 | −0.0077 |
| −0.02 | −0.0053 | −0.0023 | −0.0016 |
| 0.00 | 0.0004 | 0.0004 | 0.0004 |
| 0.02 | −0.0053 | −0.0023 | −0.0016 |
| 0.04 | −0.0222 | −0.0103 | −0.0077 |
| 0.06 | −0.0498 | −0.0234 | −0.0177 |
| 0.08 | −0.0869 | −0.0412 | −0.0315 |
| 0.10 | −0.1324 | −0.0632 | −0.0490 |
| 0.12 | −0.1852 | −0.0891 | −0.0705 |
| 0.14 | −0.2435 | −0.1178 | −0.0954 |
| 0.16 | −0.3051 | −0.1485 | −0.1228 |
| 0.18 | −0.3669 | −0.1803 | −0.1521 |
| 0.20 | −0.4260 | −0.2125 | −0.1837 |
| 0.22 | −0.4794 | −0.2437 | −0.2179 |
| 0.24 | −0.5247 | −0.2738 | −0.2541 |

Its rise is its mean move away from the gap at ±0.04 Å⁻¹, and a parabola has m/mₑ = 3.81 eV Å² × k² over that rise. These masses are the fitted series' at this one point, and the next section's average over all the warm carriers.

| Along | Rise (meV) | Mass (mₑ) |
| --- | --- | --- |
| [−1 −1 0] | 22.60 | 0.27 |
| [−2 1 −2] | 10.70 | 0.57 |
| (−0.48, 0.33, 0.82) | 8.10 | 0.75 |

The band at the electrons' edge, in eV from that edge, through k = (0.5, 0.5, 0.5):

| Distance (Å⁻¹) | Along (−0.03, 0.94, 0.33) | Along [2 0 −1] | Along (−0.53, 0.26, −0.80) |
| --- | --- | --- | --- |
| −0.24 | 0.1295 | 0.1561 | 0.1598 |
| −0.22 | 0.1402 | 0.1491 | 0.1358 |
| −0.20 | 0.1472 | 0.1351 | 0.1094 |
| −0.18 | 0.1502 | 0.1154 | 0.0840 |
| −0.16 | 0.1512 | 0.0929 | 0.0623 |
| −0.14 | 0.1509 | 0.0710 | 0.0435 |
| −0.12 | 0.1469 | 0.0521 | 0.0280 |
| −0.10 | 0.1344 | 0.0365 | 0.0169 |
| −0.08 | 0.1073 | 0.0237 | 0.0096 |
| −0.06 | 0.0664 | 0.0133 | 0.0048 |
| −0.04 | 0.0280 | 0.0056 | 0.0018 |
| −0.02 | 0.0061 | 0.0012 | 0.0004 |
| 0.00 | −0.0001 | −0.0001 | −0.0001 |
| 0.02 | 0.0061 | 0.0012 | 0.0004 |
| 0.04 | 0.0280 | 0.0056 | 0.0018 |
| 0.06 | 0.0664 | 0.0133 | 0.0048 |
| 0.08 | 0.1073 | 0.0237 | 0.0096 |
| 0.10 | 0.1344 | 0.0365 | 0.0169 |
| 0.12 | 0.1469 | 0.0521 | 0.0280 |
| 0.14 | 0.1509 | 0.0710 | 0.0435 |
| 0.16 | 0.1512 | 0.0929 | 0.0623 |
| 0.18 | 0.1502 | 0.1154 | 0.0840 |
| 0.20 | 0.1472 | 0.1351 | 0.1094 |
| 0.22 | 0.1402 | 0.1491 | 0.1358 |
| 0.24 | 0.1295 | 0.1561 | 0.1598 |

Its rises and masses are found in the same way. A rise that is smaller than the fit's miss gives only a rough mass.

| Along | Rise (meV) | Mass (mₑ) |
| --- | --- | --- |
| (−0.03, 0.94, 0.33) | 28.10 | 0.22 |
| [2 0 −1] | 5.70 | 1.1 |
| (−0.53, 0.26, −0.80) | 1.90 | 3.2 |

#### Effective masses

The mass that counts for conduction averages over every valley and band that the carriers occupy. With one time τ between collisions, σ = ne²τ/m, so the calculated σ/τ and n give the tensor 1/m without any knowledge of τ.

For holes at 300 K, BoltzTraP2 returned these densities and conductivities, with σ/τ in 10¹⁶ S/(m s):

| Fermi level into the band (eV) | Holes per cm³ | xx | xy | xz | yy | yz | zz |
| --- | --- | --- | --- | --- | --- | --- | --- |
| −0.170 | 1.26×10¹⁶ | 0.0725 | 0.0318 | 0.0035 | 0.1041 | −0.0049 | 0.0490 |
| −0.150 | 2.72×10¹⁶ | 0.1572 | 0.0689 | 0.0075 | 0.2254 | −0.0106 | 0.1062 |
| −0.130 | 5.90×10¹⁶ | 0.3402 | 0.1492 | 0.0162 | 0.4880 | −0.0231 | 0.2299 |
| −0.110 | 1.27×10¹⁷ | 0.7355 | 0.3224 | 0.0350 | 1.0549 | −0.0498 | 0.4970 |
| −0.090 | 2.75×10¹⁷ | 1.5848 | 0.6948 | 0.0754 | 2.2732 | −0.1073 | 1.0709 |
| −0.070 | 5.88×10¹⁷ | 3.3920 | 1.4870 | 0.1609 | 4.8659 | −0.2293 | 2.2919 |
| −0.050 | 1.24×10¹⁸ | 7.1613 | 3.1391 | 0.3378 | 10.2746 | −0.4828 | 4.8380 |
| −0.030 | 2.56×10¹⁸ | 14.7247 | 6.4533 | 0.6868 | 21.1319 | −0.9871 | 9.9444 |
| −0.010 | 5.06×10¹⁸ | 28.9154 | 12.6700 | 1.3201 | 41.5194 | −1.9185 | 19.5179 |
| +0.010 | 9.34×10¹⁸ | 53.0339 | 23.2384 | 2.3334 | 76.2217 | −3.4582 | 35.7730 |
| +0.030 | 1.59×10¹⁹ | 89.4708 | 39.2456 | 3.7225 | 128.7880 | −5.6826 | 60.3126 |
| +0.050 | 2.51×10¹⁹ | 138.6720 | 61.0388 | 5.3546 | 200.0870 | −8.4934 | 93.4552 |
| +0.070 | 3.69×10¹⁹ | 199.4830 | 88.4330 | 7.0250 | 288.7890 | −11.6659 | 134.4770 |
| +0.090 | 5.12×10¹⁹ | 270.2070 | 121.1050 | 8.5071 | 392.8100 | −14.9562 | 182.3160 |
| +0.110 | 6.80×10¹⁹ | 349.4080 | 158.7420 | 9.5440 | 510.3090 | −18.1612 | 236.0720 |
| +0.130 | 8.73×10¹⁹ | 436.2040 | 200.9650 | 9.8171 | 639.9800 | −21.1262 | 295.1250 |

Between those rows, the 1.0×10¹⁷ holes per cm³ of a net doping of 10¹⁷ have this σ/τ, in the same unit:

```
    0.5769     0.2529     0.0275
    0.2529     0.8275    -0.0391
    0.0275    -0.0391     0.3898
```

Dividing by ne²/mₑ = 0.2818, also in that unit, gives 1/m in 1/mₑ:

```
    2.047     0.898     0.098
    0.898     2.936    -0.139
    0.098    -0.139     1.383
```

Its principal masses are 0.29 along [1 1 0], 0.62 along [2 −1 2] and 0.79 along (−0.48, 0.33, 0.82). The conductivity mass of grains side by side is their harmonic mean, 0.471 mₑ. The Fermi level lies 0.116 eV from the edge, inside the gap, where one parabolic band of free electrons would hold 2.78×10¹⁷ per cm³. The density-of-states mass is therefore (1.00×10¹⁷/2.78×10¹⁷)^(2/3) = 0.506 mₑ.

With four different tenths of the k-points left out of the fit, though never the two at the edges, the conductivity mass is 0.4713, 0.4692, 0.4719 and 0.4709. Its largest change, 0.0020 mₑ, is taken as the error from the sampling.

For electrons at 300 K, BoltzTraP2 returned these densities and conductivities, with σ/τ in 10¹⁶ S/(m s):

| Fermi level into the band (eV) | Electrons per cm³ | xx | xy | xz | yy | yz | zz |
| --- | --- | --- | --- | --- | --- | --- | --- |
| −0.220 | 1.11×10¹⁶ | 0.0377 | 0.0019 | −0.0096 | 0.0787 | 0.0171 | 0.0343 |
| −0.200 | 2.41×10¹⁶ | 0.0817 | 0.0042 | −0.0209 | 0.1706 | 0.0371 | 0.0742 |
| −0.180 | 5.23×10¹⁶ | 0.1770 | 0.0090 | −0.0452 | 0.3698 | 0.0804 | 0.1609 |
| −0.160 | 1.13×10¹⁷ | 0.3836 | 0.0195 | −0.0980 | 0.8012 | 0.1742 | 0.3486 |
| −0.140 | 2.45×10¹⁷ | 0.8308 | 0.0422 | −0.2123 | 1.7350 | 0.3773 | 0.7551 |
| −0.120 | 5.31×10¹⁷ | 1.7978 | 0.0912 | −0.4592 | 3.7533 | 0.8161 | 1.6337 |
| −0.100 | 1.15×10¹⁸ | 3.8829 | 0.1964 | −0.9912 | 8.1000 | 1.7605 | 3.5271 |
| −0.080 | 2.47×10¹⁸ | 8.3515 | 0.4203 | −2.1291 | 17.3935 | 3.7774 | 7.5803 |
| −0.060 | 5.27×10¹⁸ | 17.8083 | 0.8863 | −4.5270 | 36.9622 | 8.0136 | 16.1367 |
| −0.040 | 1.11×10¹⁹ | 37.3216 | 1.8148 | −9.4324 | 76.9270 | 16.6203 | 33.7040 |
| −0.020 | 2.26×10¹⁹ | 75.7437 | 3.5160 | −18.9254 | 154.0640 | 33.0591 | 67.9582 |
| 0.000 | 4.39×10¹⁹ | 145.8240 | 6.2064 | −35.6878 | 289.9120 | 61.4338 | 129.3660 |
| +0.020 | 8.00×10¹⁹ | 260.8600 | 9.5666 | −61.7060 | 501.3320 | 104.0120 | 227.5380 |

Between those rows, the 1.0×10¹⁷ electrons per cm³ of a net doping of 10¹⁷ have this σ/τ, in the same unit:

```
    0.3386     0.0172    -0.0865
    0.0172     0.7073     0.1538
   -0.0865     0.1538     0.3078
```

Dividing by ne²/mₑ = 0.2818, also in that unit, gives 1/m in 1/mₑ:

```
    1.202     0.061    -0.307
    0.061     2.510     0.546
   -0.307     0.546     1.092
```

Its principal masses are 0.37 along (−0.03, 0.94, 0.33), 0.72 along [2 0 −1] and 1.4 along (0.53, −0.26, 0.80). The conductivity mass of grains side by side is their harmonic mean, 0.625 mₑ. The Fermi level lies 0.163 eV from the edge, inside the gap, where one parabolic band of free electrons would hold 4.59×10¹⁶ per cm³. The density-of-states mass is therefore (1.00×10¹⁷/4.59×10¹⁶)^(2/3) = 1.68 mₑ.

With four different tenths of the k-points left out of the fit, though never the two at the edges, the conductivity mass is 0.6326, 0.6395, 0.6302 and 0.6201. Its largest change, 0.015 mₑ, is taken as the error from the sampling. BoltzTraP2's four fits and sums, for both carriers, took 29 s on 4 CPUs (Intel Xeon @ 2.80GHz).

Hotter carriers reach further from the edge, where a band is no longer a parabola and other valleys begin:

| Carriers | T (K) | Lightest | Middle | Heaviest | Conductivity mass | Density-of-states mass |
| --- | --- | --- | --- | --- | --- | --- |
| holes | 300 | 0.286 | 0.625 | 0.787 | 0.471 | 0.506 |
| holes | 600 | 0.315 | 0.717 | 0.857 | 0.523 | 0.529 |
| holes | 900 | 0.368 | 0.836 | 1.01 | 0.611 | 0.575 |
| electrons | 300 | 0.371 | 0.716 | 1.41 | 0.625 | 1.68 |
| electrons | 600 | 0.639 | 1.05 | 1.90 | 0.985 | 2.00 |
| electrons | 900 | 0.993 | 1.45 | 2.61 | 1.44 | 2.20 |

#### The undoped crystal

A band holds carriers as N = 2(m kT/2πħ²)^(3/2) levels at its edge would, with m the density-of-states mass above. Heat then excites nᵢ = √(N_c N_v) exp(−E_g/2kT) of each kind. The gap is 1.459 + 0.951 = 2.410 eV, with the correction from the dielectric-dependent hybrid of r²SCAN, and is kept at its value for atoms at rest. Hybrids differ in how much exact exchange they mix in, and so in the gap. In the calculation of this polymorph's optics, HSE06 widens it by 2.146 − 1.532 = 0.614 eV. That would multiply nᵢ at 300 K by exp((0.951 − 0.614) eV/2kT), which is about 680, and shows how uncertain nᵢ is.

| T (K) | N_c (per cm³) | N_v (per cm³) | E_g/2kT | nᵢ (per cm³) | Fermi level above the valence top (eV) |
| --- | --- | --- | --- | --- | --- |
| 300 | 5.47×10¹⁹ | 9.03×10¹⁸ | 46.61 | 0.128 | 1.182 |
| 600 | 2.00×10²⁰ | 2.73×10¹⁹ | 23.30 | 5.61×10⁹ | 1.153 |
| 900 | 4.26×10²⁰ | 5.69×10¹⁹ | 15.54 | 2.79×10¹³ | 1.127 |

#### The Hall effect

With one kind of carrier alone, a Hall measurement gives n/r in place of the carriers' density n. With one time between collisions, the factor r is 1 for a single parabolic band, and departs from it where bands are warped or where light and heavy carriers conduct together. The sums were taken on a mesh of 49×55×45. For each carrier, S is the sum of v²(−∂f/∂E) along an axis, in 1/mₑ, and A is that of the slopes times the band's curvature in the plane of two axes, in 1/mₑ². For a field along axis 3, r₃ = A₁₂/(S₁S₂), and likewise for the others. None is given where the carriers would have to move along an axis with a mass over 3, since they would hop. A time that changes with energy would raise r. The fit and these sums took 7 s on 16 CPUs (AMD EPYC).

For holes, axes 1, 2 and 3 lie along [−1 −1 0], [−2 1 −2] and (−0.48, 0.33, 0.82).

| T (K) | Per cm³ | S₁ | S₂ | S₃ | A₂₃ | A₁₃ | A₁₂ | r₁ | r₂ | r₃ |
| --- | --- | --- | --- | --- | --- | --- | --- | --- | --- | --- |
| 300 | 10¹⁷ | 3.496 | 1.601 | 1.271 | 2.039 | 4.449 | 5.621 | 1.00 | 1.00 | 1.00 |
| 300 | 10¹⁹ | 3.440 | 1.565 | 1.257 | 1.973 | 4.332 | 5.413 | 1.00 | 1.00 | 1.01 |
| 300 | 10²⁰ | 3.063 | 1.291 | 1.135 | 1.469 | 3.475 | 3.979 | 1.00 | 1.00 | 1.01 |
| 600 | 10¹⁷ | 3.176 | 1.393 | 1.167 | 1.656 | 3.758 | 4.507 | 1.02 | 1.01 | 1.02 |
| 600 | 10¹⁹ | 3.138 | 1.369 | 1.155 | 1.611 | 3.677 | 4.377 | 1.02 | 1.01 | 1.02 |
| 600 | 10²⁰ | 2.844 | 1.188 | 1.050 | 1.277 | 3.053 | 3.431 | 1.02 | 1.02 | 1.02 |
| 900 | 10¹⁷ | 2.717 | 1.195 | 0.9949 | 1.263 | 2.923 | 3.380 | 1.06 | 1.08 | 1.04 |
| 900 | 10¹⁹ | 2.684 | 1.180 | 0.9830 | 1.233 | 2.862 | 3.294 | 1.06 | 1.08 | 1.04 |
| 900 | 10²⁰ | 2.415 | 1.064 | 0.8809 | 1.003 | 2.370 | 2.636 | 1.07 | 1.11 | 1.03 |

For electrons, axes 1, 2 and 3 lie along (−0.03, 0.94, 0.33), [2 0 −1] and (−0.53, 0.26, −0.80).

| T (K) | Per cm³ | S₁ | S₂ | S₃ | A₂₃ | A₁₃ | A₁₂ | r₁ | r₂ | r₃ |
| --- | --- | --- | --- | --- | --- | --- | --- | --- | --- | --- |
| 300 | 10¹⁷ | 2.697 | 1.397 | 0.7100 | 1.027 | 1.889 | 3.114 | 1.04 | 0.99 | 0.83 |
| 300 | 10¹⁹ | 2.654 | 1.388 | 0.7087 | 1.018 | 1.860 | 3.058 | 1.03 | 0.99 | 0.83 |
| 300 | 10²⁰ | 2.311 | 1.294 | 0.6879 | 0.9169 | 1.596 | 2.569 | 1.03 | 1.00 | 0.86 |
| 600 | 10¹⁷ | 1.564 | 0.9533 | 0.5291 | 0.5940 | 0.9654 | 1.540 | 1.18 | 1.17 | 1.03 |
| 600 | 10¹⁹ | 1.549 | 0.9473 | 0.5266 | 0.5882 | 0.9530 | 1.519 | 1.18 | 1.17 | 1.03 |
| 600 | 10²⁰ | 1.422 | 0.8957 | 0.5047 | 0.5381 | 0.8486 | 1.342 | 1.19 | 1.18 | 1.05 |
| 900 | 10¹⁷ | 1.007 | 0.6843 | 0.3871 | 0.3687 | 0.5494 | 0.8535 | 1.40 | 1.41 | 1.24 |
| 900 | 10¹⁹ | 1.000 | 0.6813 | 0.3856 | 0.3661 | 0.5443 | 0.8452 | 1.40 | 1.41 | 1.24 |
| 900 | 10²⁰ | 0.9442 | 0.6553 | 0.3725 | 0.3435 | 0.5013 | 0.7741 | 1.41 | 1.43 | 1.25 |

### Ordering F2-64

#### The bands

The cell, in Å, is the one relaxed in r²SCAN+rVV10, with 40 atoms. Tensors below are in its Cartesian frame, directions in square brackets are the nearest short multiples of its vectors, within 8°, and k-points are fractions of its reciprocal vectors.

```
   10.9574    -0.1544     0.1539
   -4.7717    10.0398    -0.1725
   -2.1724    -2.0769    11.3435
```

The density was found in r²SCAN without spin–orbit coupling, in VASP, with plane waves to 500 eV on a 3×3×3 mesh. rVV10, which serves the forces, is left out.

VASP printed these iterations, with the energy, its change and the residuals:

```
       N       E                     dE             d eps       ncg     rms          rms(c)
DAV:   1    -0.142022021607E+04   -0.14202E+04   -0.16078E+01 11600   0.135E+01    0.149E+01
DAV:   2    -0.141994148552E+04    0.27873E+00   -0.13357E+00 14632   0.885E+00    0.124E+01
DAV:   3    -0.142001078480E+04   -0.69299E-01   -0.10440E+00 15008   0.444E+00    0.182E+00
DAV:   4    -0.141994370036E+04    0.67084E-01   -0.28825E-01 14696   0.429E+00    0.114E+00
DAV:   5    -0.141994996681E+04   -0.62665E-02   -0.65989E-02 12448   0.967E-01    0.318E-01
DAV:   6    -0.141995014013E+04   -0.17331E-03   -0.28607E-03 12760   0.240E-01    0.161E-01
DAV:   7    -0.141995015038E+04   -0.10258E-04   -0.11827E-04  5040   0.127E-01    0.593E-02
DAV:   8    -0.141995017020E+04   -0.19815E-04   -0.15669E-04  4832   0.714E-02    0.612E-02
DAV:   9    -0.141995017752E+04   -0.73251E-05   -0.75288E-05  4480   0.684E-02
   1 F= -.14199502E+04 E0= -.14199502E+04  d E =-.112323E-64
```

Transport needs the bands' slopes within a few kT of each edge, which a uniform mesh smooths over where a valley is narrow. So the levels were found on a 4×4×4 mesh, and its spacing was then halved, up to three times, wherever a band bends sharply near an edge. That gave 142 distinct k-points, 36 of them on the uniform mesh. 13 valence and 16 conduction bands come within 1.2 eV of the edges, and BoltzTraP2 fitted each by a Fourier series that reaches 168 Å in real space. The density, the levels and the fit took 14710 s on 16 CPUs (Intel Xeon).

These are the levels in eV that VASP returned at those k-points, beginning with the nearest to either edge. V1 is the highest valence level and C1 the lowest conduction level.

| k | V3 | V2 | V1 | C1 | C2 | C3 |
| --- | --- | --- | --- | --- | --- | --- |
| (0.5, 0.5, 0.5) | 2.9601 | 3.0152 | 3.6305 | 5.1084 | 5.2390 | 5.4983 |
| (0.5, 0.5, 0.438) | 2.9286 | 3.0587 | 3.6240 | 5.1147 | 5.2478 | 5.4496 |
| (0.438, −0.438, −0.438) | 2.9273 | 3.0858 | 3.6124 | 5.1151 | 5.2487 | 5.5041 |
| (0.5, 0.438, 0.5) | 2.9333 | 3.0434 | 3.6113 | 5.1153 | 5.2498 | 5.4797 |
| (0.438, −0.438, 0.5) | 2.9260 | 3.0334 | 3.6205 | 5.1248 | 5.2503 | 5.4708 |
| (0.5, 0.5, 0) | 3.1413 | 3.2785 | 3.3188 | 5.1186 | 5.2283 | 5.4939 |
| (0.438, −0.438, −0.375) | 2.9771 | 3.1261 | 3.5922 | 5.1195 | 5.2633 | 5.4499 |
| (0.5, 0.438, −0.438) | 2.9537 | 3.0182 | 3.6085 | 5.1201 | 5.2694 | 5.4230 |
| (0.5, 0.438, 0.438) | 2.9239 | 3.1006 | 3.6014 | 5.1220 | 5.2478 | 5.4666 |
| (0.438, −0.438, 0.438) | 2.9499 | 3.0146 | 3.6158 | 5.1468 | 5.2681 | 5.3990 |
| (0.438, 0.5, −0.438) | 2.9225 | 3.0483 | 3.6072 | 5.1230 | 5.2537 | 5.4724 |
| (0.438, 0.5, −0.375) | 2.9390 | 3.0961 | 3.5904 | 5.1253 | 5.2787 | 5.4086 |
| (0.438, 0.5, 0.5) | 2.9553 | 3.0096 | 3.6115 | 5.1326 | 5.2455 | 5.4775 |
| (0.5, 0.5, 0.375) | 2.9331 | 3.1103 | 3.6046 | 5.1339 | 5.2715 | 5.3741 |
| (0.5, 0.375, 0.5) | 2.9079 | 3.0836 | 3.5569 | 5.1353 | 5.2812 | 5.4593 |
| (0.438, 0.5, 0.438) | 2.9266 | 3.0593 | 3.6030 | 5.1532 | 5.2541 | 5.4109 |
| (0.5, 0.438, −0.375) | 2.9234 | 3.0681 | 3.5930 | 5.1358 | 5.3021 | 5.3582 |
| (0.438, −0.438, −0.312) | 3.0324 | 3.1464 | 3.5610 | 5.1397 | 5.2889 | 5.3783 |
| (0.375, −0.375, −0.375) | 3.0279 | 3.1173 | 3.5619 | 5.1398 | 5.2745 | 5.5188 |
| (0.438, −0.438, 0.375) | 2.9519 | 3.0698 | 3.5982 | 5.1793 | 5.2961 | 5.3246 |
| (0.438, 0.5, −0.312) | 2.9904 | 3.1276 | 3.5623 | 5.1406 | 5.3077 | 5.3532 |
| (0.5, 0.438, 0.375) | 2.9687 | 3.1441 | 3.5792 | 5.1418 | 5.2601 | 5.3988 |
| (0.5, 0.5, 0.125) | 3.1177 | 3.1704 | 3.4255 | 5.1446 | 5.2560 | 5.3700 |
| (0.375, −0.375, 0.125) | 3.0973 | 3.1912 | 3.4025 | 5.1459 | 5.2714 | 5.5133 |
| (0.5, 0.375, −0.375) | 2.9387 | 3.0227 | 3.5451 | 5.1468 | 5.3428 | 5.3769 |
| (0.375, −0.375, 0.5) | 2.9113 | 3.0430 | 3.5909 | 5.1727 | 5.2815 | 5.4486 |
| (0.375, 0.5, 0.125) | 3.1138 | 3.1784 | 3.3386 | 5.1522 | 5.2633 | 5.4688 |
| (0.438, 0.5, 0.375) | 2.9458 | 3.1159 | 3.5819 | 5.1846 | 5.2717 | 5.3365 |
| (0.125, 0.25, 0.375) | 2.9033 | 2.9929 | 3.1968 | 5.1610 | 5.4498 | 5.4986 |
| (0.5, 0.438, −0.312) | 2.9675 | 3.1111 | 3.5655 | 5.1619 | 5.2868 | 5.3547 |
| (0.5, 0.375, 0.375) | 3.0110 | 3.1667 | 3.5218 | 5.1625 | 5.2658 | 5.4055 |
| (0.5, 0.375, 0) | 3.1154 | 3.2231 | 3.2843 | 5.1638 | 5.2825 | 5.4711 |
| (0.5, 0.5, 0.312) | 2.9831 | 3.1441 | 3.5735 | 5.1659 | 5.2909 | 5.3137 |
| (0.375, −0.375, 0.375) | 2.9743 | 3.0137 | 3.5729 | 5.2443 | 5.3106 | 5.3334 |
| (0.5, 0.375, 0.125) | 3.1328 | 3.1575 | 3.3457 | 5.1667 | 5.3181 | 5.4016 |
| (0.375, 0.5, −0.375) | 2.9439 | 3.0729 | 3.5421 | 5.1679 | 5.2926 | 5.4335 |
| (0.125, 0.25, 0.5) | 2.9085 | 2.9794 | 3.1087 | 5.1708 | 5.4050 | 5.4609 |
| (0.375, 0.5, 0.25) | 3.0553 | 3.1702 | 3.4471 | 5.1708 | 5.2946 | 5.3769 |
| (0.375, −0.25, −0.375) | 3.0891 | 3.1365 | 3.4559 | 5.1725 | 5.3298 | 5.5052 |
| (0.375, −0.375, −0.25) | 3.0856 | 3.1348 | 3.4950 | 5.1733 | 5.3175 | 5.4022 |
| (0.375, 0.5, 0) | 3.1284 | 3.2055 | 3.2939 | 5.1737 | 5.2893 | 5.3968 |
| (0.375, 0.5, −0.25) | 3.0478 | 3.1159 | 3.4852 | 5.1773 | 5.3090 | 5.4010 |
| (0.375, −0.375, 0) | 3.1087 | 3.2641 | 3.3061 | 5.1779 | 5.2825 | 5.4363 |
| (0.125, 0.125, 0.375) | 3.0065 | 3.0676 | 3.1803 | 5.1791 | 5.4191 | 5.5709 |
| (0.375, 0.5, 0.5) | 2.9412 | 2.9933 | 3.5566 | 5.1891 | 5.2722 | 5.4366 |
| (0.375, −0.375, 0.25) | 3.0697 | 3.1100 | 3.5072 | 5.1843 | 5.2999 | 5.3937 |
| (0.25, 0.125, 0.25) | 2.9460 | 2.9987 | 3.0198 | 5.1865 | 5.4656 | 5.5079 |
| (0.375, −0.25, 0.5) | 2.9858 | 3.0874 | 3.4865 | 5.1879 | 5.3809 | 5.4972 |
| (0.125, 0.125, 0.5) | 3.0036 | 3.0716 | 3.1837 | 5.1881 | 5.4202 | 5.5085 |
| (0.5, 0.375, −0.125) | 3.0828 | 3.1211 | 3.3955 | 5.1909 | 5.2917 | 5.3694 |
| (0.5, 0.375, −0.25) | 2.9921 | 3.1010 | 3.4882 | 5.1928 | 5.2711 | 5.4276 |
| (0.375, 0.5, −0.125) | 3.0795 | 3.1258 | 3.3973 | 5.1981 | 5.2817 | 5.4100 |
| (0, 0.25, 0.5) | 2.9148 | 3.0639 | 3.1617 | 5.2001 | 5.3802 | 5.5268 |
| (0.5, 0.5, 0.25) | 3.0396 | 3.1551 | 3.5319 | 5.2004 | 5.2477 | 5.3219 |
| (0, 0.375, 0.5) | 2.8325 | 2.9368 | 3.0657 | 5.2039 | 5.4118 | 5.4545 |
| (0.5, 0.25, 0.5) | 2.9672 | 3.1429 | 3.3784 | 5.2053 | 5.3723 | 5.4641 |
| (0.25, −0.375, 0.25) | 3.0592 | 3.0987 | 3.3923 | 5.2061 | 5.3184 | 5.4787 |
| (0, 0.375, 0.375) | 2.8656 | 3.0846 | 3.1178 | 5.2072 | 5.4216 | 5.5206 |
| (0, 0.25, 0.375) | 2.9143 | 3.1611 | 3.1874 | 5.2107 | 5.3750 | 5.5231 |
| (0.5, 0.375, 0.25) | 3.0988 | 3.1567 | 3.4470 | 5.2118 | 5.2639 | 5.3631 |
| (0.375, 0.5, 0.375) | 2.9479 | 3.1132 | 3.5237 | 5.2172 | 5.2920 | 5.3472 |
| (0.375, −0.25, −0.25) | 3.0315 | 3.1615 | 3.3945 | 5.2169 | 5.3207 | 5.4238 |
| (0.125, 0.125, 0.25) | 3.0020 | 3.0384 | 3.0741 | 5.2196 | 5.4075 | 5.5976 |
| (0.25, 0, 0.375) | 2.9568 | 3.0662 | 3.1817 | 5.2244 | 5.4051 | 5.4946 |
| (0.375, −0.25, 0.125) | 3.0305 | 3.1257 | 3.3482 | 5.2313 | 5.3652 | 5.5072 |
| (0.25, 0.125, 0.125) | 2.8762 | 2.9189 | 3.0158 | 5.2329 | 5.4655 | 5.5447 |
| (0, 0.25, −0.375) | 2.8814 | 2.9246 | 3.1430 | 5.2330 | 5.3794 | 5.5079 |
| (0.5, 0.25, −0.25) | 2.9028 | 3.0122 | 3.3276 | 5.2339 | 5.3904 | 5.4762 |
| (0.375, 0, 0.25) | 2.8863 | 3.0009 | 3.0745 | 5.2347 | 5.3840 | 5.4911 |
| (0.5, 0.25, 0.25) | 3.0757 | 3.1410 | 3.2881 | 5.2387 | 5.3214 | 5.4424 |
| (0.25, 0.5, 0) | 3.0572 | 3.0993 | 3.2048 | 5.2421 | 5.4099 | 5.4775 |
| (0.375, −0.25, 0.375) | 2.9325 | 2.9962 | 3.4783 | 5.2439 | 5.4111 | 5.4726 |
| (0.25, 0, 0.25) | 2.8979 | 2.9166 | 3.1595 | 5.2453 | 5.4254 | 5.5408 |
| (0.25, 0, 0.5) | 2.9735 | 3.1803 | 3.1976 | 5.2462 | 5.3528 | 5.5036 |
| (0.375, −0.375, −0.125) | 3.1316 | 3.1487 | 3.4035 | 5.2473 | 5.2830 | 5.3694 |
| (0.25, 0.5, 0.25) | 3.0060 | 3.1585 | 3.2604 | 5.2484 | 5.3281 | 5.4340 |
| (0.25, 0.25, 0.25) | 2.9785 | 2.9904 | 3.1352 | 5.2500 | 5.4442 | 5.4866 |
| (0.25, −0.375, −0.375) | 3.0113 | 3.0713 | 3.4701 | 5.2500 | 5.3443 | 5.4866 |
| (0.25, −0.375, 0.5) | 2.9003 | 2.9649 | 3.4841 | 5.2618 | 5.3487 | 5.4661 |
| (0.25, 0.5, 0.5) | 2.8929 | 2.9352 | 3.3656 | 5.2553 | 5.3648 | 5.4392 |
| (0.25, −0.375, 0.375) | 2.9573 | 2.9966 | 3.4581 | 5.2565 | 5.3280 | 5.4129 |
| (0.25, 0.25, 0.5) | 2.8963 | 3.0047 | 3.1468 | 5.2568 | 5.3673 | 5.4409 |
| (0.25, −0.25, 0.5) | 2.9809 | 3.0189 | 3.4817 | 5.3285 | 5.3750 | 5.4961 |
| (0.25, −0.25, 0.125) | 3.0096 | 3.1894 | 3.3387 | 5.2666 | 5.3716 | 5.5208 |
| (0.25, −0.25, 0.375) | 2.9334 | 3.0252 | 3.4718 | 5.3268 | 5.4186 | 5.4619 |
| (0, 0.5, 0.5) | 2.8093 | 2.9229 | 2.9630 | 5.2687 | 5.3492 | 5.5196 |
| (0, 0.25, 0.25) | 2.9359 | 3.1382 | 3.1783 | 5.2691 | 5.3775 | 5.5558 |
| (0.375, 0, 0.125) | 2.8745 | 2.9254 | 3.0517 | 5.2695 | 5.4546 | 5.5051 |
| (0.25, −0.25, 0.25) | 2.9733 | 3.1070 | 3.4231 | 5.2703 | 5.3670 | 5.5486 |
| (0.25, −0.25, −0.25) | 3.0082 | 3.1606 | 3.4083 | 5.2715 | 5.3561 | 5.5502 |
| (0.25, −0.25, −0.375) | 3.0184 | 3.1386 | 3.4575 | 5.2732 | 5.3478 | 5.5237 |
| (0.5, 0.25, 0) | 3.0390 | 3.1035 | 3.1788 | 5.2736 | 5.3992 | 5.4472 |
| (0.125, −0.375, 0.5) | 2.8548 | 2.9129 | 3.2796 | 5.2777 | 5.3241 | 5.4295 |
| (0.125, −0.375, 0.375) | 2.8982 | 2.9329 | 3.2459 | 5.2785 | 5.3344 | 5.4163 |
| (0.25, −0.375, −0.25) | 3.0188 | 3.1427 | 3.4230 | 5.2795 | 5.3457 | 5.4859 |
| (0.25, −0.125, −0.25) | 3.0120 | 3.1375 | 3.3039 | 5.2888 | 5.4505 | 5.5295 |
| (0, 0.5, 0.25) | 2.9376 | 3.0049 | 3.1100 | 5.2892 | 5.3976 | 5.4943 |
| (0.25, −0.125, −0.375) | 2.9833 | 3.1809 | 3.3435 | 5.2892 | 5.4576 | 5.5251 |
| (0.25, −0.375, −0.125) | 3.0508 | 3.1392 | 3.3529 | 5.2896 | 5.3902 | 5.4634 |
| (0, 0.25, −0.25) | 2.9126 | 2.9660 | 3.1236 | 5.2903 | 5.3880 | 5.4905 |
| (0.5, 0, 0.5) | 3.0416 | 3.1072 | 3.1511 | 5.2998 | 5.3674 | 5.4368 |
| (0.375, −0.25, 0.25) | 2.9946 | 3.0328 | 3.4303 | 5.3040 | 5.3372 | 5.4344 |
| (0.25, 0, 0.125) | 2.8869 | 2.9625 | 3.1363 | 5.3044 | 5.3970 | 5.4939 |
| (0.25, 0.25, 0) | 2.9679 | 2.9763 | 3.0064 | 5.3066 | 5.4055 | 5.5073 |
| (0.25, 0, −0.25) | 2.9807 | 3.0559 | 3.1532 | 5.3088 | 5.4281 | 5.5225 |
| (0.5, 0, 0.25) | 2.9402 | 2.9913 | 3.0734 | 5.3106 | 5.3939 | 5.4747 |
| (0.375, −0.125, 0.25) | 2.9051 | 2.9456 | 3.2545 | 5.3120 | 5.3689 | 5.4760 |
| (0.25, −0.25, −0.125) | 3.1046 | 3.1128 | 3.3433 | 5.3129 | 5.4303 | 5.4751 |
| (0.125, −0.25, 0.25) | 2.9383 | 3.0837 | 3.2960 | 5.3164 | 5.4455 | 5.5128 |
| (0.25, −0.125, 0.125) | 2.9222 | 3.1150 | 3.2702 | 5.3198 | 5.4272 | 5.5408 |
| (0.25, 0.25, −0.25) | 2.8634 | 2.9897 | 2.9998 | 5.3203 | 5.3817 | 5.4068 |
| (0.125, −0.25, 0.375) | 2.8955 | 3.0114 | 3.3391 | 5.3203 | 5.4197 | 5.4842 |
| (0.25, 0.5, −0.25) | 3.0226 | 3.0874 | 3.3406 | 5.3234 | 5.3759 | 5.4172 |
| (0, 0.125, 0.5) | 3.0368 | 3.1593 | 3.2039 | 5.3241 | 5.4052 | 5.5821 |
| (0.25, −0.25, 0) | 3.0103 | 3.2256 | 3.2714 | 5.3256 | 5.3776 | 5.5081 |
| (0, 0.125, 0.375) | 3.0347 | 3.1822 | 3.2048 | 5.3308 | 5.3923 | 5.5676 |
| (0.25, −0.125, 0.5) | 2.9935 | 3.1157 | 3.3634 | 5.3309 | 5.4596 | 5.5035 |
| (0.125, −0.25, −0.375) | 2.9393 | 3.1592 | 3.3469 | 5.3313 | 5.3836 | 5.4818 |
| (0.125, −0.25, 0.5) | 2.9448 | 3.0317 | 3.3557 | 5.3353 | 5.3738 | 5.4900 |
| (0.125, 0, 0.375) | 3.0313 | 3.0895 | 3.2121 | 5.3445 | 5.4281 | 5.5672 |
| (0.5, 0, 0) | 2.8780 | 2.9328 | 2.9848 | 5.3476 | 5.4694 | 5.5119 |
| (0.125, 0, 0.5) | 3.0221 | 3.1929 | 3.2161 | 5.3525 | 5.4332 | 5.5747 |
| (0.375, −0.125, 0.125) | 2.9406 | 2.9942 | 3.2018 | 5.3525 | 5.3673 | 5.4631 |
| (0.125, −0.25, −0.25) | 2.9778 | 3.1611 | 3.3177 | 5.3533 | 5.4304 | 5.5011 |
| (0.25, 0, 0) | 2.8739 | 3.0264 | 3.1087 | 5.3548 | 5.4098 | 5.4595 |
| (0, 0.125, −0.375) | 2.9934 | 3.0508 | 3.1987 | 5.3601 | 5.4258 | 5.5809 |
| (0.25, −0.125, 0.25) | 2.9028 | 3.0432 | 3.3260 | 5.3684 | 5.4458 | 5.4873 |
| (0.125, 0, 0.25) | 2.9847 | 3.0549 | 3.2024 | 5.3700 | 5.4288 | 5.5352 |
| (0, 0.5, 0) | 2.9864 | 3.0420 | 3.0499 | 5.3723 | 5.3850 | 5.4082 |
| (0.125, −0.125, −0.125) | 2.9977 | 3.1090 | 3.2608 | 5.3775 | 5.5143 | 5.5318 |
| (0.25, −0.125, 0.375) | 2.9446 | 2.9751 | 3.3579 | 5.3887 | 5.4280 | 5.5217 |
| (0.125, −0.125, −0.25) | 3.0482 | 3.1104 | 3.2927 | 5.3812 | 5.4899 | 5.5563 |
| (0, 0.25, 0) | 2.9151 | 3.0419 | 3.0969 | 5.3843 | 5.4325 | 5.5079 |
| (0.125, −0.125, 0.25) | 2.9709 | 3.1129 | 3.2995 | 5.3872 | 5.4933 | 5.6172 |
| (0.125, −0.125, 0.375) | 2.9664 | 3.0568 | 3.3243 | 5.3879 | 5.5384 | 5.6188 |
| (0.125, −0.25, −0.125) | 3.0494 | 3.0817 | 3.2731 | 5.3885 | 5.4815 | 5.5556 |
| (0.125, −0.125, −0.375) | 3.0118 | 3.1833 | 3.3168 | 5.3907 | 5.4893 | 5.5709 |
| (0.125, −0.125, 0.5) | 3.0125 | 3.1351 | 3.3288 | 5.3923 | 5.5298 | 5.5805 |
| (0, 0, 0) | 3.0695 | 3.1161 | 3.2092 | 5.4004 | 5.4708 | 5.5607 |
| (0, 0, 0.25) | 3.0489 | 3.1107 | 3.2030 | 5.4128 | 5.5536 | 5.5741 |
| (0, 0, 0.375) | 3.1073 | 3.1191 | 3.1991 | 5.4162 | 5.5407 | 5.5735 |
| (0, 0, 0.5) | 3.1061 | 3.1961 | 3.1977 | 5.4163 | 5.5289 | 5.5720 |

BoltzTraP2 returned 3.6301 eV for the valence band's top and 5.1085 eV for the conduction band's bottom. Their difference is a gap of 1.478 eV, against 1.598 eV in the run that relaxed the cell, which had rVV10 and other settings. A semilocal gap is too narrow, and a hybrid functional widens it by mixing in exact exchange. In separate runs in our DFT code, the dielectric-dependent hybrid of r²SCAN made this state's gap 0.952 eV wider than r²SCAN did, so for transport the two sides were moved that much further apart. That matters only for carriers that heat excites across it, and leaves the masses as they are.

A series can swing between its points, so 32 further k-points beside the edges were calculated and kept out of the fit:

| k | V1 calculated | V1 fitted | C1 calculated | C1 fitted |
| --- | --- | --- | --- | --- |
| (0.007, 0.232, 0.489) | 3.1616 | 3.1685 | 5.2016 | 5.2020 |
| (−0.039, 0.237, −0.472) | 3.2281 | 3.2144 | 5.2549 | 5.2602 |
| (−0.024, 0.298, 0.429) | 3.1795 | 3.1783 | 5.2056 | 5.2075 |
| (−0.102, 0.338, −0.443) | 3.2607 | 3.2574 | 5.2692 | 5.2731 |
| (0.257, −0.268, 0.239) | 3.4256 | 3.4260 | 5.2513 | 5.2494 |
| (0.211, −0.263, 0.278) | 3.4083 | 3.4100 | 5.2794 | 5.2788 |
| (0.226, −0.202, 0.179) | 3.3533 | 3.3532 | 5.3003 | 5.2974 |
| (0.148, −0.162, 0.307) | 3.3462 | 3.3482 | 5.3652 | 5.3695 |
| (0.257, −0.268, 0.489) | 3.4952 | 3.4941 | 5.3221 | 5.3185 |
| (0.211, −0.263, −0.472) | 3.4551 | 3.4573 | 5.3261 | 5.3342 |
| (0.226, −0.202, 0.429) | 3.4392 | 3.4431 | 5.3634 | 5.3715 |
| (0.148, −0.162, −0.443) | 3.3618 | 3.3664 | 5.3790 | 5.3813 |
| (0.257, −0.268, −0.261) | 3.4245 | 3.4235 | 5.2592 | 5.2606 |
| (0.211, −0.263, −0.222) | 3.3811 | 3.3826 | 5.3227 | 5.3136 |
| (0.226, −0.202, −0.321) | 3.4002 | 3.4020 | 5.3017 | 5.2969 |
| (0.148, −0.162, −0.193) | 3.3042 | 3.3063 | 5.3681 | 5.3663 |
| (−0.493, 0.232, 0.489) | 3.3576 | 3.3587 | 5.2131 | 5.2132 |
| (0.461, 0.237, −0.472) | 3.3076 | 3.3140 | 5.2517 | 5.2342 |
| (0.476, 0.298, 0.429) | 3.4112 | 3.4143 | 5.2169 | 5.2043 |
| (0.398, 0.338, −0.443) | 3.3821 | 3.3804 | 5.2556 | 5.2201 |
| (−0.493, 0.482, −0.011) | 3.3220 | 3.3202 | 5.1192 | 5.1190 |
| (0.461, 0.487, 0.028) | 3.3148 | 3.3178 | 5.1252 | 5.1237 |
| (0.476, −0.452, −0.071) | 3.3662 | 3.3556 | 5.1388 | 5.1385 |
| (0.398, −0.412, 0.057) | 3.3403 | 3.3349 | 5.1381 | 5.1368 |
| (−0.493, 0.482, 0.239) | 3.5206 | 3.5214 | 5.2041 | 5.2017 |
| (0.461, 0.487, 0.278) | 3.5334 | 3.5332 | 5.2108 | 5.1992 |
| (0.476, −0.452, 0.179) | 3.4767 | 3.4814 | 5.1603 | 5.1712 |
| (0.398, −0.412, 0.307) | 3.5528 | 3.5519 | 5.2177 | 5.2093 |
| (−0.493, 0.482, 0.489) | 3.6293 | 3.6293 | 5.1086 | 5.1087 |
| (0.461, 0.487, −0.472) | 3.6181 | 3.6180 | 5.1171 | 5.1171 |
| (0.476, −0.452, 0.429) | 3.6188 | 3.6188 | 5.1262 | 5.1256 |
| (0.398, −0.412, −0.443) | 3.5997 | 3.5999 | 5.1343 | 5.1342 |

Over all the bands, weighted by how near each level is to its edge, the root mean square miss is 6.9 meV. The series doesn't overshoot the calculated edges.

#### Valleys and band edges

A valley is a minimum of a band's distance from the gap. Minima with a barrier of under 15 meV between them count as one valley, which is placed at a point of symmetry if it holds one, and its depth is that of its lowest point. These lie within 0.3 eV of their edge. Copies are those that symmetry makes, less any that are joined in that way, and more copies or bands hold more carriers at the same energy.

| Carriers | k | Depth (eV) | Copies | Bands |
| --- | --- | --- | --- | --- |
| holes | (0.5, 0.5, 0.5) | 0.000 | 1 | 1 |
| electrons | (0.5, 0.5, 0.5) | 0.000 | 1 | 1 |
| electrons | (0.5, 0.5, 0) | 0.010 | 1 | 1 |
| electrons | (−0.125, −0.194, −0.417) | 0.035 | 2 | 1 |
| electrons | (0.5, 0.5, 0) | 0.120 | 1 | 1 |
| electrons | (0.5, 0.5, 0.5) | 0.131 | 1 | 1 |
| electrons | (0.312, 0.028, 0.5) | 0.229 | 2 | 1 |

The highest valence band is 0.67 eV wide among the calculated points, and the lowest conduction band 0.31 eV.

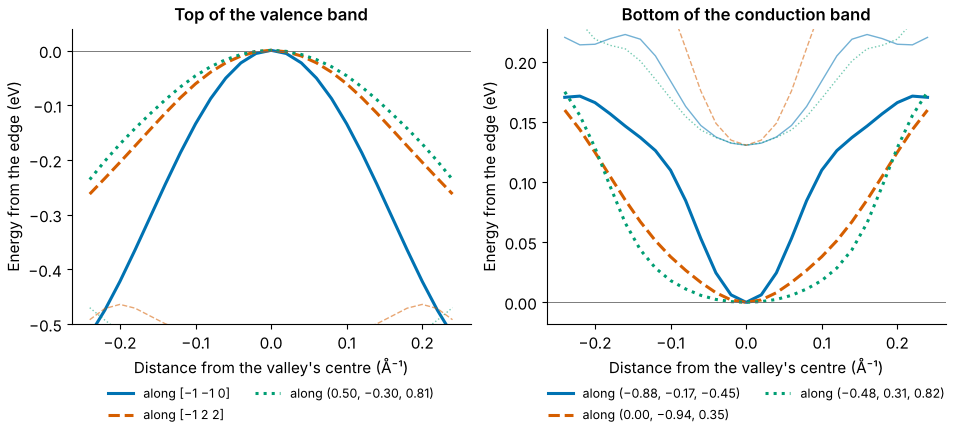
The interpolated bands of ordering F2-64 of Au5I4Cl (F2) near each edge, in r²SCAN, along the three principal axes of that side's conductivity. Thick lines are the band at the edge, and thin ones any of the next three that come into view. The two panels have their own scales.

The band at the holes' edge, in eV from that edge, through k = (0.5, 0.5, 0.5):

| Distance (Å⁻¹) | Along [−1 −1 0] | Along [−1 2 2] | Along (0.50, −0.30, 0.81) |
| --- | --- | --- | --- |
| −0.24 | −0.5198 | −0.2623 | −0.2358 |
| −0.22 | −0.4745 | −0.2336 | −0.2021 |
| −0.20 | −0.4220 | −0.2043 | −0.1709 |
| −0.18 | −0.3644 | −0.1744 | −0.1423 |
| −0.16 | −0.3044 | −0.1442 | −0.1155 |
| −0.14 | −0.2444 | −0.1145 | −0.0900 |
| −0.12 | −0.1868 | −0.0862 | −0.0665 |
| −0.10 | −0.1340 | −0.0608 | −0.0461 |
| −0.08 | −0.0879 | −0.0395 | −0.0295 |
| −0.06 | −0.0504 | −0.0225 | −0.0166 |
| −0.04 | −0.0226 | −0.0100 | −0.0072 |
| −0.02 | −0.0054 | −0.0022 | −0.0015 |
| 0.00 | 0.0004 | 0.0004 | 0.0004 |
| 0.02 | −0.0054 | −0.0022 | −0.0015 |
| 0.04 | −0.0226 | −0.0100 | −0.0072 |
| 0.06 | −0.0504 | −0.0225 | −0.0166 |
| 0.08 | −0.0879 | −0.0395 | −0.0295 |
| 0.10 | −0.1340 | −0.0608 | −0.0461 |
| 0.12 | −0.1868 | −0.0862 | −0.0665 |
| 0.14 | −0.2444 | −0.1145 | −0.0900 |
| 0.16 | −0.3044 | −0.1442 | −0.1155 |
| 0.18 | −0.3644 | −0.1744 | −0.1423 |
| 0.20 | −0.4220 | −0.2043 | −0.1709 |
| 0.22 | −0.4745 | −0.2336 | −0.2021 |
| 0.24 | −0.5198 | −0.2623 | −0.2358 |

Its rise is its mean move away from the gap at ±0.04 Å⁻¹, and a parabola has m/mₑ = 3.81 eV Å² × k² over that rise. These masses are the fitted series' at this one point, and the next section's average over all the warm carriers.

| Along | Rise (meV) | Mass (mₑ) |
| --- | --- | --- |
| [−1 −1 0] | 23.00 | 0.27 |
| [−1 2 2] | 10.40 | 0.59 |
| (0.50, −0.30, 0.81) | 7.60 | 0.80 |

The band at the electrons' edge, in eV from that edge, through k = (0.5, 0.5, 0.5):

| Distance (Å⁻¹) | Along (−0.88, −0.17, −0.45) | Along (0.00, −0.94, 0.35) | Along (−0.48, 0.31, 0.82) |
| --- | --- | --- | --- |
| −0.24 | 0.1703 | 0.1597 | 0.1749 |
| −0.22 | 0.1713 | 0.1435 | 0.1552 |
| −0.20 | 0.1659 | 0.1246 | 0.1284 |
| −0.18 | 0.1566 | 0.1046 | 0.0964 |
| −0.16 | 0.1464 | 0.0850 | 0.0659 |
| −0.14 | 0.1369 | 0.0669 | 0.0436 |
| −0.12 | 0.1260 | 0.0511 | 0.0284 |
| −0.10 | 0.1097 | 0.0378 | 0.0180 |
| −0.08 | 0.0844 | 0.0265 | 0.0110 |
| −0.06 | 0.0530 | 0.0165 | 0.0057 |
| −0.04 | 0.0244 | 0.0079 | 0.0023 |
| −0.02 | 0.0061 | 0.0019 | 0.0005 |
| 0.00 | −0.0001 | −0.0001 | −0.0001 |
| 0.02 | 0.0061 | 0.0019 | 0.0005 |
| 0.04 | 0.0244 | 0.0079 | 0.0023 |
| 0.06 | 0.0530 | 0.0165 | 0.0057 |
| 0.08 | 0.0844 | 0.0265 | 0.0110 |
| 0.10 | 0.1097 | 0.0378 | 0.0180 |
| 0.12 | 0.1260 | 0.0511 | 0.0284 |
| 0.14 | 0.1369 | 0.0669 | 0.0436 |
| 0.16 | 0.1464 | 0.0850 | 0.0659 |
| 0.18 | 0.1566 | 0.1046 | 0.0964 |
| 0.20 | 0.1659 | 0.1246 | 0.1284 |
| 0.22 | 0.1713 | 0.1435 | 0.1552 |
| 0.24 | 0.1703 | 0.1597 | 0.1749 |

Its rises and masses are found in the same way. A rise that is smaller than the fit's miss gives only a rough mass.

| Along | Rise (meV) | Mass (mₑ) |
| --- | --- | --- |
| (−0.88, −0.17, −0.45) | 24.50 | 0.25 |
| (0.00, −0.94, 0.35) | 8.00 | 0.76 |
| (−0.48, 0.31, 0.82) | 2.40 | 2.5 |

#### Effective masses

The mass that counts for conduction averages over every valley and band that the carriers occupy. With one time τ between collisions, σ = ne²τ/m, so the calculated σ/τ and n give the tensor 1/m without any knowledge of τ.

For holes at 300 K, BoltzTraP2 returned these densities and conductivities, with σ/τ in 10¹⁶ S/(m s):

| Fermi level into the band (eV) | Holes per cm³ | xx | xy | xz | yy | yz | zz |
| --- | --- | --- | --- | --- | --- | --- | --- |
| −0.170 | 1.32×10¹⁶ | 0.0753 | 0.0357 | −0.0059 | 0.1085 | 0.0021 | 0.0485 |
| −0.150 | 2.86×10¹⁶ | 0.1631 | 0.0772 | −0.0127 | 0.2350 | 0.0045 | 0.1050 |
| −0.130 | 6.19×10¹⁶ | 0.3532 | 0.1672 | −0.0275 | 0.5086 | 0.0097 | 0.2273 |
| −0.110 | 1.34×10¹⁷ | 0.7635 | 0.3615 | −0.0595 | 1.0995 | 0.0209 | 0.4913 |
| −0.090 | 2.89×10¹⁷ | 1.6452 | 0.7789 | −0.1280 | 2.3694 | 0.0449 | 1.0587 |
| −0.070 | 6.18×10¹⁷ | 3.5217 | 1.6674 | −0.2735 | 5.0718 | 0.0958 | 2.2658 |
| −0.050 | 1.31×10¹⁸ | 7.4367 | 3.5209 | −0.5754 | 10.7098 | 0.2013 | 4.7829 |
| −0.030 | 2.69×10¹⁸ | 15.2967 | 7.2422 | −1.1747 | 22.0294 | 0.4096 | 9.8316 |
| −0.010 | 5.31×10¹⁸ | 30.0586 | 14.2326 | −2.2760 | 43.2932 | 0.7889 | 19.2961 |
| +0.010 | 9.82×10¹⁸ | 55.1831 | 26.1427 | −4.0800 | 79.5159 | 1.3998 | 35.3567 |
| +0.030 | 1.68×10¹⁹ | 93.1978 | 44.2295 | −6.6479 | 134.4560 | 2.2443 | 59.5545 |
| +0.050 | 2.64×10¹⁹ | 144.5810 | 68.9047 | −9.8248 | 209.0960 | 3.2334 | 92.0941 |
| +0.070 | 3.89×10¹⁹ | 208.0970 | 99.9378 | −13.3060 | 302.1340 | 4.2003 | 132.1290 |
| +0.090 | 5.40×10¹⁹ | 281.9410 | 136.9190 | −16.7579 | 411.4790 | 4.9209 | 178.6550 |
| +0.110 | 7.18×10¹⁹ | 364.6080 | 179.4680 | −19.9122 | 535.2140 | 5.1282 | 231.2470 |
| +0.130 | 9.23×10¹⁹ | 455.1600 | 227.1390 | −22.6251 | 671.7150 | 4.5368 | 290.1280 |

Between those rows, the 1.0×10¹⁷ holes per cm³ of a net doping of 10¹⁷ have this σ/τ, in the same unit:

```
    0.5703     0.2700    -0.0444
    0.2700     0.8213     0.0156
   -0.0444     0.0156     0.3670
```

Dividing by ne²/mₑ = 0.2818, also in that unit, gives 1/m in 1/mₑ:

```
    2.024     0.958    -0.158
    0.958     2.915     0.055
   -0.158     0.055     1.302
```

Its principal masses are 0.28 along [1 1 0], 0.65 along [1 −2 −2] and 0.84 along (0.50, −0.30, 0.81). The conductivity mass of grains side by side is their harmonic mean, 0.481 mₑ. The Fermi level lies 0.118 eV from the edge, inside the gap, where one parabolic band of free electrons would hold 2.65×10¹⁷ per cm³. The density-of-states mass is therefore (1.00×10¹⁷/2.65×10¹⁷)^(2/3) = 0.523 mₑ.

With four different tenths of the k-points left out of the fit, though never the two at the edges, the conductivity mass is 0.4794, 0.4810, 0.4803 and 0.4814. Its largest change, 0.0013 mₑ, is taken as the error from the sampling.

For electrons at 300 K, BoltzTraP2 returned these densities and conductivities, with σ/τ in 10¹⁶ S/(m s):

| Fermi level into the band (eV) | Electrons per cm³ | xx | xy | xz | yy | yz | zz |
| --- | --- | --- | --- | --- | --- | --- | --- |
| −0.200 | 1.45×10¹⁶ | 0.0947 | 0.0126 | 0.0339 | 0.0555 | −0.0030 | 0.0486 |
| −0.180 | 3.13×10¹⁶ | 0.2052 | 0.0273 | 0.0735 | 0.1202 | −0.0065 | 0.1054 |
| −0.160 | 6.79×10¹⁶ | 0.4446 | 0.0591 | 0.1592 | 0.2605 | −0.0140 | 0.2284 |
| −0.140 | 1.47×10¹⁷ | 0.9629 | 0.1281 | 0.3446 | 0.5643 | −0.0304 | 0.4947 |
| −0.120 | 3.18×10¹⁷ | 2.0835 | 0.2771 | 0.7455 | 1.2216 | −0.0658 | 1.0704 |
| −0.100 | 6.88×10¹⁷ | 4.4997 | 0.5985 | 1.6086 | 2.6403 | −0.1422 | 2.3115 |
| −0.080 | 1.48×10¹⁸ | 9.6765 | 1.2871 | 3.4530 | 5.6879 | −0.3058 | 4.9706 |
| −0.060 | 3.17×10¹⁸ | 20.6261 | 2.7436 | 7.3320 | 12.1688 | −0.6518 | 10.5934 |
| −0.040 | 6.69×10¹⁸ | 43.1917 | 5.7464 | 15.2293 | 25.6744 | −1.3651 | 22.1723 |
| −0.020 | 1.37×10¹⁹ | 87.4946 | 11.6496 | 30.3454 | 52.7700 | −2.7685 | 44.8506 |
| 0.000 | 2.71×10¹⁹ | 167.7820 | 22.3911 | 56.3730 | 103.8020 | −5.3278 | 85.6530 |
| +0.020 | 5.02×10¹⁹ | 297.9690 | 39.9650 | 94.6514 | 191.6830 | −9.5179 | 150.5670 |
| +0.040 | 8.69×10¹⁹ | 483.7930 | 65.3326 | 140.5960 | 327.5480 | −15.4569 | 239.5360 |

Between those rows, the 1.0×10¹⁷ electrons per cm³ of a net doping of 10¹⁷ have this σ/τ, in the same unit:

```
    0.6545     0.0871     0.2343
    0.0871     0.3835    -0.0207
    0.2343    -0.0207     0.3362
```

Dividing by ne²/mₑ = 0.2818, also in that unit, gives 1/m in 1/mₑ:

```
    2.323     0.309     0.831
    0.309     1.361    -0.073
    0.831    -0.073     1.193
```

Its principal masses are 0.36 along (0.88, 0.17, 0.45), 0.72 along (0.00, 0.94, −0.35) and 1.5 along (−0.48, 0.31, 0.82). The conductivity mass of grains side by side is their harmonic mean, 0.615 mₑ. The Fermi level lies 0.150 eV from the edge, inside the gap, where one parabolic band of free electrons would hold 7.45×10¹⁶ per cm³. The density-of-states mass is therefore (1.00×10¹⁷/7.45×10¹⁶)^(2/3) = 1.22 mₑ.

With four different tenths of the k-points left out of the fit, though never the two at the edges, the conductivity mass is 0.6167, 0.6200, 0.6139 and 0.6208. Its largest change, 0.0057 mₑ, is taken as the error from the sampling. BoltzTraP2's four fits and sums, for both carriers, took 18 s on 4 CPUs (AMD EPYC).

Hotter carriers reach further from the edge, where a band is no longer a parabola and other valleys begin:

| Carriers | T (K) | Lightest | Middle | Heaviest | Conductivity mass | Density-of-states mass |
| --- | --- | --- | --- | --- | --- | --- |
| holes | 300 | 0.284 | 0.654 | 0.844 | 0.481 | 0.523 |
| holes | 600 | 0.313 | 0.757 | 0.923 | 0.535 | 0.549 |
| holes | 900 | 0.366 | 0.901 | 1.09 | 0.630 | 0.596 |
| electrons | 300 | 0.357 | 0.720 | 1.46 | 0.615 | 1.22 |
| electrons | 600 | 0.652 | 1.03 | 2.00 | 0.998 | 1.59 |
| electrons | 900 | 1.05 | 1.47 | 2.82 | 1.51 | 1.86 |

#### The undoped crystal

A band holds carriers as N = 2(m kT/2πħ²)^(3/2) levels at its edge would, with m the density-of-states mass above. Heat then excites nᵢ = √(N_c N_v) exp(−E_g/2kT) of each kind. The gap is 1.478 + 0.952 = 2.430 eV, with the correction from the dielectric-dependent hybrid of r²SCAN, and is kept at its value for atoms at rest. Hybrids differ in how much exact exchange they mix in, and so in the gap. In the calculation of this polymorph's optics, HSE06 widens it by 2.146 − 1.532 = 0.614 eV. That would multiply nᵢ at 300 K by exp((0.952 − 0.614) eV/2kT), which is about 690, and shows how uncertain nᵢ is.

| T (K) | N_c (per cm³) | N_v (per cm³) | E_g/2kT | nᵢ (per cm³) | Fermi level above the valence top (eV) |
| --- | --- | --- | --- | --- | --- |
| 300 | 3.37×10¹⁹ | 9.48×10¹⁸ | 47.01 | 0.0688 | 1.199 |
| 600 | 1.42×10²⁰ | 2.88×10¹⁹ | 23.50 | 3.97×10⁹ | 1.174 |
| 900 | 3.30×10²⁰ | 6.00×10¹⁹ | 15.67 | 2.20×10¹³ | 1.149 |

#### The Hall effect

With one kind of carrier alone, a Hall measurement gives n/r in place of the carriers' density n. With one time between collisions, the factor r is 1 for a single parabolic band, and departs from it where bands are warped or where light and heavy carriers conduct together. The sums were taken on a mesh of 55×49×45. For each carrier, S is the sum of v²(−∂f/∂E) along an axis, in 1/mₑ, and A is that of the slopes times the band's curvature in the plane of two axes, in 1/mₑ². For a field along axis 3, r₃ = A₁₂/(S₁S₂), and likewise for the others. None is given where the carriers would have to move along an axis with a mass over 3, since they would hop. A time that changes with energy would raise r. The fit and these sums took 9 s on 16 CPUs (AMD EPYC).

For holes, axes 1, 2 and 3 lie along [−1 −1 0], [−1 2 2] and (0.50, −0.30, 0.81).

| T (K) | Per cm³ | S₁ | S₂ | S₃ | A₂₃ | A₁₃ | A₁₂ | r₁ | r₂ | r₃ |
| --- | --- | --- | --- | --- | --- | --- | --- | --- | --- | --- |
| 300 | 10¹⁷ | 3.526 | 1.529 | 1.185 | 1.817 | 4.185 | 5.415 | 1.00 | 1.00 | 1.00 |
| 300 | 10¹⁹ | 3.475 | 1.496 | 1.172 | 1.759 | 4.080 | 5.223 | 1.00 | 1.00 | 1.00 |
| 300 | 10²⁰ | 3.110 | 1.232 | 1.059 | 1.303 | 3.287 | 3.857 | 1.00 | 1.00 | 1.01 |
| 600 | 10¹⁷ | 3.199 | 1.321 | 1.084 | 1.461 | 3.520 | 4.320 | 1.02 | 1.01 | 1.02 |
| 600 | 10¹⁹ | 3.162 | 1.298 | 1.073 | 1.421 | 3.446 | 4.198 | 1.02 | 1.02 | 1.02 |
| 600 | 10²⁰ | 2.869 | 1.124 | 0.9800 | 1.131 | 2.878 | 3.312 | 1.03 | 1.02 | 1.03 |
| 900 | 10¹⁷ | 2.732 | 1.108 | 0.9213 | 1.105 | 2.734 | 3.226 | 1.08 | 1.09 | 1.07 |
| 900 | 10¹⁹ | 2.701 | 1.093 | 0.9106 | 1.079 | 2.679 | 3.146 | 1.08 | 1.09 | 1.07 |
| 900 | 10²⁰ | 2.439 | 0.9736 | 0.8185 | 0.8801 | 2.236 | 2.535 | 1.10 | 1.12 | 1.07 |

For electrons, axes 1, 2 and 3 lie along (−0.88, −0.17, −0.45), (0.00, −0.94, 0.35) and (−0.48, 0.31, 0.82).

| T (K) | Per cm³ | S₁ | S₂ | S₃ | A₂₃ | A₁₃ | A₁₂ | r₁ | r₂ | r₃ |
| --- | --- | --- | --- | --- | --- | --- | --- | --- | --- | --- |
| 300 | 10¹⁷ | 2.803 | 1.388 | 0.6851 | 0.9654 | 1.846 | 3.604 | 1.01 | 0.96 | 0.93 |
| 300 | 10¹⁹ | 2.733 | 1.386 | 0.6874 | 0.9680 | 1.811 | 3.506 | 1.02 | 0.96 | 0.93 |
| 300 | 10²⁰ | 2.215 | 1.323 | 0.6736 | 0.9193 | 1.458 | 2.754 | 1.03 | 0.98 | 0.94 |
| 600 | 10¹⁷ | 1.522 | 0.9743 | 0.5110 | 0.5889 | 0.8881 | 1.673 | 1.19 | 1.15 | 1.13 |
| 600 | 10¹⁹ | 1.501 | 0.9674 | 0.5081 | 0.5827 | 0.8725 | 1.642 | 1.19 | 1.15 | 1.13 |
| 600 | 10²⁰ | 1.335 | 0.9075 | 0.4820 | 0.5273 | 0.7448 | 1.390 | 1.21 | 1.17 | 1.15 |
| 900 | 10¹⁷ | 0.9435 | 0.6806 | 0.3659 | 0.3484 | 0.4782 | 0.8599 | 1.41 | 1.40 | 1.34 |
| 900 | 10¹⁹ | 0.9359 | 0.6771 | 0.3642 | 0.3454 | 0.4726 | 0.8487 | 1.41 | 1.40 | 1.34 |
| 900 | 10²⁰ | 0.8713 | 0.6464 | 0.3494 | 0.3193 | 0.4256 | 0.7557 | 1.43 | 1.41 | 1.35 |

### The polymorph's means

Each ordering counts by the share that it stands for at 300 K, among those that have the value.

| Ordering | Share | Holes' mass | Electrons' mass |
| --- | --- | --- | --- |
| F2-1 | 0.238 | 0.464 | 0.579 |
| F2-19 | 0.339 | 0.471 | 0.625 |
| F2-64 | 0.293 | 0.481 | 0.615 |
| Mean | 0.870 | 0.473 | 0.609 |

#### Limits

A mass's error bar is its largest change when a tenth of the k-points is left out of the fit. That covers the sampling alone, and not the functional or the model. Spin–orbit coupling is left out of F2-1, F2-19 and F2-64, though heavy elements make up much of a band edge in the run that relaxed the cell, so that side's mass is uncertain. No Boltzmann mobility of F2-1 is given. It would need the static permittivity and the elastic constants of this cell from DFT. Whether the crystal can be doped is a question for its defects.

## Thermoelectric transport

The bands are VASP's, in r²SCAN, with a Hubbard U where the polymorph has one.

### Thermoelectric transport in Au5I4Cl (F2)

The values are means over the orderings F2-1 (24%), F2-19 (34%) and F2-64 (29%), by the shares that they stand for at 300 K. The other 13% of the polymorph is left out, and may differ. Each is treated as a perfect crystal, so the scattering by disorder among them is left out. The bands, and any rates of scattering, are those of the calculation of the carriers.

### Ordering F2-1

#### From the bands alone

The Seebeck coefficient S is the mean entropy that a carrier takes with it, over its charge. It depends on how the time between collisions changes with energy, and not on its size, so with few carriers, all of one kind, the bands nearly settle it. Rigid bands are filled to each doping. Two simple models show how much it hangs on the scattering: one time for all carriers, and a rate in proportion to the density of states, as sound waves give. σ/τ is the conductivity for each second of that one time. A mean S is tr(σS)/tr σ, in which each direction counts by its conductivity, so off-diagonal terms can put it outside the three entries shown. The second model's rate can turn the sign of S, which is that model's doing and no prediction. Where heat excites about as many carriers as the doping gives, electrons and holes cancel in S, which then hangs on the gap and on the ratio of their times.

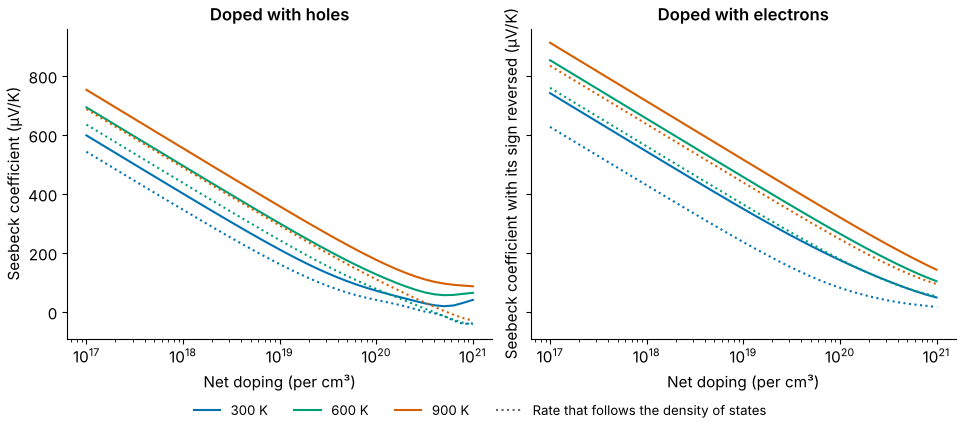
The Seebeck coefficient of ordering F2-1 of Au5I4Cl (F2) from its bands alone, for grains side by side. Solid lines give every carrier the same time between collisions, and dotted ones a rate of scattering in proportion to the density of states.

With holes, BoltzTraP2's sums give the following, with S in μV/K:

| T (K) | Net doping per cm³ | Fermi level into the band (eV) | S xx | S yy | S zz | Mean S | Mean S in the second model | σ/τ (S/(m s)) |
| --- | --- | --- | --- | --- | --- | --- | --- | --- |
| 300 | 10¹⁷ | −0.116 | +598 | +599 | +597 | +599 | +543 | 6.07×10¹⁵ |
| 300 | 3×10¹⁷ | −0.087 | +503 | +505 | +503 | +504 | +449 | 1.82×10¹⁶ |
| 300 | 10¹⁸ | −0.055 | +400 | +402 | +400 | +401 | +346 | 6.06×10¹⁶ |
| 300 | 3×10¹⁸ | −0.025 | +308 | +309 | +307 | +308 | +255 | 1.81×10¹⁷ |
| 300 | 10¹⁹ | +0.013 | +210 | +212 | +210 | +211 | +162 | 5.96×10¹⁷ |
| 300 | 3×10¹⁹ | +0.060 | +132 | +135 | +133 | +134 | +91 | 1.73×10¹⁸ |
| 300 | 10²⁰ | +0.143 | +69 | +72 | +73 | +72 | +40 | 5.33×10¹⁸ |
| 300 | 3×10²⁰ | +0.279 | +10 | +36 | +35 | +31 | +3 | 1.34×10¹⁹ |
| 300 | 10²¹ | +0.477 | +95 | +18 | +31 | +41 | −39 | 2.56×10¹⁹ |
| 600 | 10¹⁷ | −0.289 | +688 | +695 | +694 | +694 | +635 | 5.54×10¹⁵ |
| 600 | 3×10¹⁷ | −0.232 | +593 | +601 | +600 | +599 | +541 | 1.66×10¹⁶ |
| 600 | 10¹⁸ | −0.169 | +490 | +497 | +496 | +495 | +437 | 5.53×10¹⁶ |
| 600 | 3×10¹⁸ | −0.111 | +396 | +403 | +402 | +402 | +344 | 1.66×10¹⁷ |
| 600 | 10¹⁹ | −0.045 | +294 | +302 | +301 | +300 | +243 | 5.47×10¹⁷ |
| 600 | 3×10¹⁹ | +0.024 | +205 | +214 | +213 | +212 | +158 | 1.61×10¹⁸ |
| 600 | 10²⁰ | +0.124 | +118 | +130 | +130 | +127 | +78 | 5.00×10¹⁸ |
| 600 | 3×10²⁰ | +0.262 | +59 | +71 | +68 | +68 | +15 | 1.24×10¹⁹ |
| 600 | 10²¹ | +0.451 | +114 | +40 | +54 | +65 | −43 | 2.57×10¹⁹ |
| 900 | 10¹⁷ | −0.488 | +749 | +754 | +754 | +753 | +687 | 4.89×10¹⁵ |
| 900 | 3×10¹⁷ | −0.403 | +655 | +659 | +660 | +658 | +593 | 1.47×10¹⁶ |
| 900 | 10¹⁸ | −0.310 | +551 | +556 | +556 | +555 | +489 | 4.89×10¹⁶ |
| 900 | 3×10¹⁸ | −0.223 | +457 | +461 | +462 | +461 | +395 | 1.46×10¹⁷ |
| 900 | 10¹⁹ | −0.127 | +355 | +359 | +360 | +358 | +293 | 4.84×10¹⁷ |
| 900 | 3×10¹⁹ | −0.033 | +264 | +268 | +269 | +268 | +202 | 1.42×10¹⁸ |
| 900 | 10²⁰ | +0.086 | +175 | +176 | +178 | +176 | +110 | 4.43×10¹⁸ |
| 900 | 3×10²⁰ | +0.229 | +126 | +108 | +111 | +113 | +35 | 1.11×10¹⁹ |
| 900 | 10²¹ | +0.418 | +125 | +64 | +79 | +87 | −30 | 2.46×10¹⁹ |

With four different tenths of the k-points left out of the fit, the mean S at 300 K and 10¹⁹ holes per cm³ is +211.4, +212.1, +211.4 and +211.4.

With electrons, BoltzTraP2's sums give the following, with S in μV/K:

| T (K) | Net doping per cm³ | Fermi level into the band (eV) | S xx | S yy | S zz | Mean S | Mean S in the second model | σ/τ (S/(m s)) |
| --- | --- | --- | --- | --- | --- | --- | --- | --- |
| 300 | 10¹⁷ | −0.151 | −745 | −729 | −774 | −742 | −627 | 4.87×10¹⁵ |
| 300 | 3×10¹⁷ | −0.123 | −651 | −634 | −679 | −647 | −533 | 1.46×10¹⁶ |
| 300 | 10¹⁸ | −0.092 | −547 | −531 | −576 | −544 | −429 | 4.86×10¹⁶ |
| 300 | 3×10¹⁸ | −0.063 | −453 | −437 | −482 | −450 | −336 | 1.45×10¹⁷ |
| 300 | 10¹⁹ | −0.031 | −352 | −337 | −381 | −349 | −237 | 4.76×10¹⁷ |
| 300 | 3×10¹⁹ | 0.000 | −264 | −250 | −293 | −262 | −154 | 1.38×10¹⁸ |
| 300 | 10²⁰ | +0.040 | −176 | −163 | −203 | −176 | −82 | 4.14×10¹⁸ |
| 300 | 3×10²⁰ | +0.085 | −107 | −95 | −130 | −107 | −40 | 1.02×10¹⁹ |
| 300 | 10²¹ | +0.162 | −50 | −43 | −56 | −49 | −16 | 2.27×10¹⁹ |
| 600 | 10¹⁷ | −0.384 | −853 | −844 | −872 | −854 | −760 | 3.10×10¹⁵ |
| 600 | 3×10¹⁷ | −0.327 | −758 | −749 | −778 | −759 | −665 | 9.31×10¹⁵ |
| 600 | 10¹⁸ | −0.265 | −655 | −646 | −674 | −655 | −561 | 3.10×10¹⁶ |
| 600 | 3×10¹⁸ | −0.208 | −560 | −551 | −579 | −561 | −467 | 9.30×10¹⁶ |
| 600 | 10¹⁹ | −0.145 | −457 | −448 | −476 | −457 | −364 | 3.08×10¹⁷ |
| 600 | 3×10¹⁹ | −0.087 | −363 | −355 | −382 | −364 | −273 | 9.13×10¹⁷ |
| 600 | 10²⁰ | −0.021 | −264 | −257 | −281 | −265 | −179 | 2.91×10¹⁸ |
| 600 | 3×10²⁰ | +0.047 | −179 | −175 | −192 | −181 | −106 | 7.87×10¹⁸ |
| 600 | 10²¹ | +0.144 | −100 | −109 | −100 | −104 | −53 | 2.03×10¹⁹ |
| 900 | 10¹⁷ | −0.641 | −908 | −913 | −916 | −913 | −835 | 2.36×10¹⁵ |
| 900 | 3×10¹⁷ | −0.556 | −814 | −818 | −821 | −818 | −740 | 7.08×10¹⁵ |
| 900 | 10¹⁸ | −0.463 | −710 | −714 | −718 | −714 | −637 | 2.36×10¹⁶ |
| 900 | 3×10¹⁸ | −0.377 | −615 | −620 | −623 | −620 | −542 | 7.07×10¹⁶ |
| 900 | 10¹⁹ | −0.284 | −512 | −516 | −519 | −516 | −439 | 2.35×10¹⁷ |
| 900 | 3×10¹⁹ | −0.198 | −418 | −422 | −425 | −422 | −346 | 7.01×10¹⁷ |
| 900 | 10²⁰ | −0.101 | −316 | −322 | −322 | −320 | −246 | 2.28×10¹⁸ |
| 900 | 3×10²⁰ | −0.007 | −226 | −235 | −229 | −231 | −164 | 6.45×10¹⁸ |
| 900 | 10²¹ | +0.115 | −135 | −153 | −132 | −143 | −95 | 1.83×10¹⁹ |

With four different tenths of the k-points left out of the fit, the mean S at 300 K and 10¹⁹ electrons per cm³ is −349.8, −364.0, −352.3 and −350.3.

### Ordering F2-19

#### From the bands alone

The Seebeck coefficient S is the mean entropy that a carrier takes with it, over its charge. It depends on how the time between collisions changes with energy, and not on its size, so with few carriers, all of one kind, the bands nearly settle it. Rigid bands are filled to each doping. Two simple models show how much it hangs on the scattering: one time for all carriers, and a rate in proportion to the density of states, as sound waves give. σ/τ is the conductivity for each second of that one time. A mean S is tr(σS)/tr σ, in which each direction counts by its conductivity, so off-diagonal terms can put it outside the three entries shown. The second model's rate can turn the sign of S, which is that model's doing and no prediction. Where heat excites about as many carriers as the doping gives, electrons and holes cancel in S, which then hangs on the gap and on the ratio of their times.

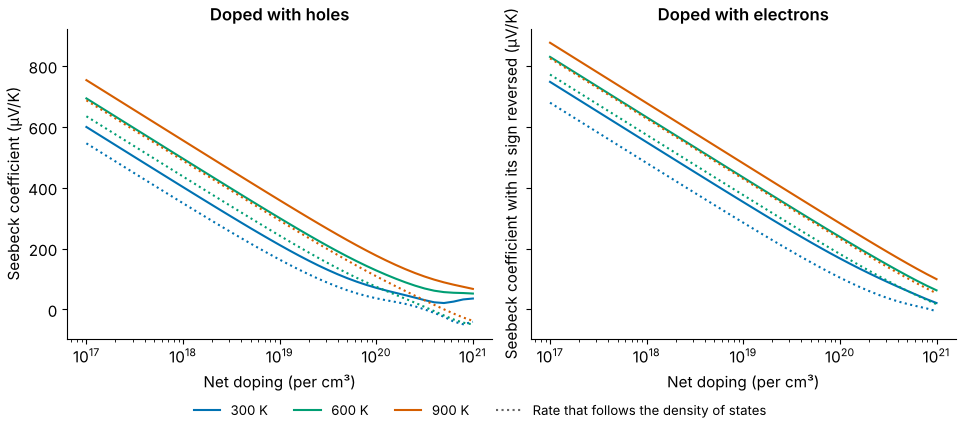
The Seebeck coefficient of ordering F2-19 of Au5I4Cl (F2) from its bands alone, for grains side by side. Solid lines give every carrier the same time between collisions, and dotted ones a rate of scattering in proportion to the density of states.

With holes, BoltzTraP2's sums give the following, with S in μV/K:

| T (K) | Net doping per cm³ | Fermi level into the band (eV) | S xx | S yy | S zz | Mean S | Mean S in the second model | σ/τ (S/(m s)) |
| --- | --- | --- | --- | --- | --- | --- | --- | --- |
| 300 | 10¹⁷ | −0.116 | +599 | +600 | +599 | +600 | +546 | 5.98×10¹⁵ |
| 300 | 3×10¹⁷ | −0.088 | +505 | +506 | +505 | +505 | +452 | 1.79×10¹⁶ |
| 300 | 10¹⁸ | −0.056 | +402 | +403 | +401 | +402 | +349 | 5.97×10¹⁶ |
| 300 | 3×10¹⁸ | −0.025 | +309 | +310 | +309 | +309 | +258 | 1.79×10¹⁷ |
| 300 | 10¹⁹ | +0.012 | +211 | +212 | +211 | +212 | +164 | 5.88×10¹⁷ |
| 300 | 3×10¹⁹ | +0.059 | +132 | +133 | +133 | +133 | +90 | 1.71×10¹⁸ |
| 300 | 10²⁰ | +0.142 | +70 | +71 | +70 | +71 | +36 | 5.16×10¹⁸ |
| 300 | 3×10²⁰ | +0.273 | +36 | +36 | +19 | +32 | +2 | 1.28×10¹⁹ |
| 300 | 10²¹ | +0.446 | +22 | +15 | +69 | +36 | −41 | 2.35×10¹⁹ |
| 600 | 10¹⁷ | −0.290 | +693 | +695 | +691 | +694 | +635 | 5.39×10¹⁵ |
| 600 | 3×10¹⁷ | −0.233 | +599 | +600 | +597 | +599 | +540 | 1.62×10¹⁶ |
| 600 | 10¹⁸ | −0.170 | +495 | +497 | +493 | +495 | +437 | 5.38×10¹⁶ |
| 600 | 3×10¹⁸ | −0.112 | +401 | +403 | +399 | +401 | +343 | 1.61×10¹⁷ |
| 600 | 10¹⁹ | −0.046 | +300 | +301 | +298 | +300 | +242 | 5.32×10¹⁷ |
| 600 | 3×10¹⁹ | +0.023 | +212 | +213 | +209 | +212 | +156 | 1.55×10¹⁸ |
| 600 | 10²⁰ | +0.121 | +129 | +129 | +124 | +128 | +74 | 4.77×10¹⁸ |
| 600 | 3×10²⁰ | +0.253 | +75 | +71 | +69 | +71 | +11 | 1.15×10¹⁹ |
| 600 | 10²¹ | +0.424 | +44 | +31 | +83 | +52 | −50 | 2.25×10¹⁹ |
| 900 | 10¹⁷ | −0.492 | +755 | +753 | +754 | +754 | +687 | 4.61×10¹⁵ |
| 900 | 3×10¹⁷ | −0.407 | +661 | +659 | +660 | +659 | +593 | 1.38×10¹⁶ |
| 900 | 10¹⁸ | −0.313 | +557 | +555 | +556 | +555 | +489 | 4.60×10¹⁶ |
| 900 | 3×10¹⁸ | −0.227 | +463 | +461 | +462 | +461 | +395 | 1.38×10¹⁷ |
| 900 | 10¹⁹ | −0.131 | +361 | +358 | +360 | +359 | +292 | 4.55×10¹⁷ |
| 900 | 3×10¹⁹ | −0.038 | +270 | +267 | +269 | +268 | +202 | 1.33×10¹⁸ |
| 900 | 10²⁰ | +0.080 | +180 | +175 | +180 | +177 | +109 | 4.09×10¹⁸ |
| 900 | 3×10²⁰ | +0.215 | +115 | +105 | +122 | +111 | +33 | 9.97×10¹⁸ |
| 900 | 10²¹ | +0.393 | +63 | +48 | +93 | +67 | −38 | 2.05×10¹⁹ |

With four different tenths of the k-points left out of the fit, the mean S at 300 K and 10¹⁹ holes per cm³ is +211.4, +211.5, +211.8 and +212.3.

With electrons, BoltzTraP2's sums give the following, with S in μV/K:

| T (K) | Net doping per cm³ | Fermi level into the band (eV) | S xx | S yy | S zz | Mean S | Mean S in the second model | σ/τ (S/(m s)) |
| --- | --- | --- | --- | --- | --- | --- | --- | --- |
| 300 | 10¹⁷ | −0.163 | −767 | −741 | −756 | −748 | −679 | 4.51×10¹⁵ |
| 300 | 3×10¹⁷ | −0.135 | −672 | −647 | −661 | −653 | −585 | 1.35×10¹⁶ |
| 300 | 10¹⁸ | −0.103 | −568 | −543 | −558 | −550 | −481 | 4.51×10¹⁶ |
| 300 | 3×10¹⁸ | −0.075 | −474 | −449 | −463 | −455 | −387 | 1.35×10¹⁷ |
| 300 | 10¹⁹ | −0.042 | −371 | −346 | −361 | −353 | −285 | 4.46×10¹⁷ |
| 300 | 3×10¹⁹ | −0.011 | −279 | −255 | −269 | −261 | −195 | 1.31×10¹⁸ |
| 300 | 10²⁰ | +0.028 | −183 | −161 | −175 | −167 | −104 | 4.03×10¹⁸ |
| 300 | 3×10²⁰ | +0.076 | −106 | −86 | −98 | −92 | −39 | 9.83×10¹⁸ |
| 300 | 10²¹ | +0.158 | −36 | −8 | −25 | −21 | +6 | 1.84×10¹⁹ |
| 600 | 10¹⁷ | −0.393 | −847 | −820 | −838 | −830 | −772 | 2.86×10¹⁵ |
| 600 | 3×10¹⁷ | −0.336 | −752 | −725 | −744 | −735 | −677 | 8.58×10¹⁵ |
| 600 | 10¹⁸ | −0.274 | −648 | −622 | −640 | −632 | −574 | 2.86×10¹⁶ |
| 600 | 3×10¹⁸ | −0.217 | −554 | −527 | −545 | −537 | −479 | 8.56×10¹⁶ |
| 600 | 10¹⁹ | −0.154 | −450 | −424 | −442 | −434 | −376 | 2.84×10¹⁷ |
| 600 | 3×10¹⁹ | −0.096 | −356 | −330 | −348 | −340 | −282 | 8.39×10¹⁷ |
| 600 | 10²⁰ | −0.029 | −254 | −228 | −246 | −238 | −182 | 2.65×10¹⁸ |
| 600 | 3×10²⁰ | +0.040 | −165 | −138 | −158 | −150 | −97 | 6.90×10¹⁸ |
| 600 | 10²¹ | +0.140 | −75 | −48 | −73 | −63 | −17 | 1.51×10¹⁹ |
| 900 | 10¹⁷ | −0.648 | −890 | −866 | −885 | −877 | −825 | 1.95×10¹⁵ |
| 900 | 3×10¹⁷ | −0.563 | −796 | −771 | −790 | −782 | −731 | 5.86×10¹⁵ |
| 900 | 10¹⁸ | −0.470 | −692 | −667 | −686 | −678 | −627 | 1.95×10¹⁶ |
| 900 | 3×10¹⁸ | −0.384 | −597 | −572 | −592 | −584 | −532 | 5.85×10¹⁶ |
| 900 | 10¹⁹ | −0.291 | −494 | −469 | −488 | −480 | −429 | 1.94×10¹⁷ |
| 900 | 3×10¹⁹ | −0.204 | −399 | −374 | −394 | −386 | −335 | 5.76×10¹⁷ |
| 900 | 10²⁰ | −0.108 | −296 | −272 | −291 | −283 | −232 | 1.85×10¹⁸ |
| 900 | 3×10²⁰ | −0.013 | −204 | −180 | −200 | −192 | −142 | 5.03×10¹⁸ |
| 900 | 10²¹ | +0.111 | −109 | −87 | −108 | −99 | −53 | 1.24×10¹⁹ |

With four different tenths of the k-points left out of the fit, the mean S at 300 K and 10¹⁹ electrons per cm³ is −351.2, −353.7, −351.6 and −352.6.

### Ordering F2-64

#### From the bands alone

The Seebeck coefficient S is the mean entropy that a carrier takes with it, over its charge. It depends on how the time between collisions changes with energy, and not on its size, so with few carriers, all of one kind, the bands nearly settle it. Rigid bands are filled to each doping. Two simple models show how much it hangs on the scattering: one time for all carriers, and a rate in proportion to the density of states, as sound waves give. σ/τ is the conductivity for each second of that one time. A mean S is tr(σS)/tr σ, in which each direction counts by its conductivity, so off-diagonal terms can put it outside the three entries shown. The second model's rate can turn the sign of S, which is that model's doing and no prediction. Where heat excites about as many carriers as the doping gives, electrons and holes cancel in S, which then hangs on the gap and on the ratio of their times.

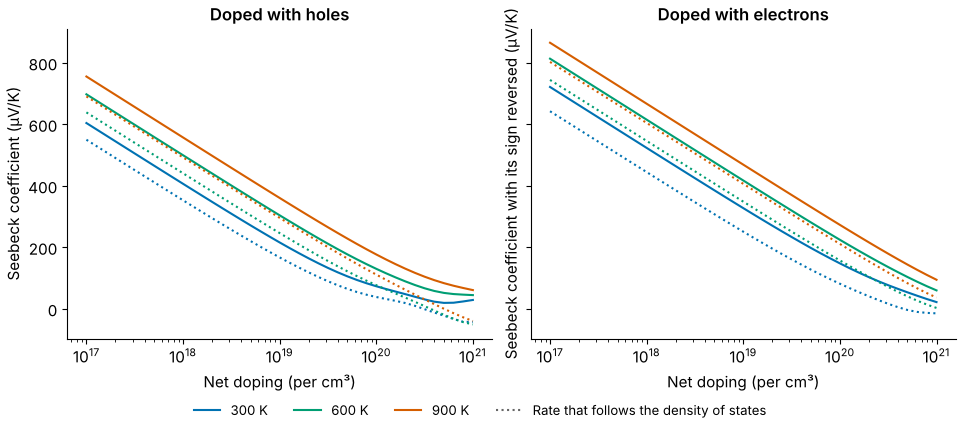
The Seebeck coefficient of ordering F2-64 of Au5I4Cl (F2) from its bands alone, for grains side by side. Solid lines give every carrier the same time between collisions, and dotted ones a rate of scattering in proportion to the density of states.

With holes, BoltzTraP2's sums give the following, with S in μV/K:

| T (K) | Net doping per cm³ | Fermi level into the band (eV) | S xx | S yy | S zz | Mean S | Mean S in the second model | σ/τ (S/(m s)) |
| --- | --- | --- | --- | --- | --- | --- | --- | --- |
| 300 | 10¹⁷ | −0.118 | +604 | +605 | +603 | +604 | +550 | 5.86×10¹⁵ |
| 300 | 3×10¹⁷ | −0.089 | +510 | +510 | +508 | +510 | +456 | 1.76×10¹⁶ |
| 300 | 10¹⁸ | −0.057 | +406 | +407 | +405 | +407 | +353 | 5.85×10¹⁶ |
| 300 | 3×10¹⁸ | −0.027 | +313 | +314 | +312 | +314 | +261 | 1.75×10¹⁷ |
| 300 | 10¹⁹ | +0.011 | +215 | +217 | +214 | +216 | +167 | 5.77×10¹⁷ |
| 300 | 3×10¹⁹ | +0.056 | +135 | +137 | +135 | +136 | +93 | 1.68×10¹⁸ |
| 300 | 10²⁰ | +0.137 | +72 | +73 | +75 | +73 | +38 | 5.07×10¹⁸ |
| 300 | 3×10²⁰ | +0.264 | +38 | +35 | +17 | +32 | +1 | 1.25×10¹⁹ |
| 300 | 10²¹ | +0.442 | +12 | +16 | +69 | +29 | −43 | 2.15×10¹⁹ |
| 600 | 10¹⁷ | −0.293 | +697 | +698 | +695 | +698 | +639 | 5.26×10¹⁵ |
| 600 | 3×10¹⁷ | −0.236 | +603 | +604 | +601 | +603 | +544 | 1.58×10¹⁶ |
| 600 | 10¹⁸ | −0.173 | +499 | +500 | +497 | +500 | +441 | 5.26×10¹⁶ |
| 600 | 3×10¹⁸ | −0.115 | +405 | +406 | +403 | +406 | +347 | 1.57×10¹⁷ |
| 600 | 10¹⁹ | −0.049 | +304 | +305 | +302 | +304 | +246 | 5.20×10¹⁷ |
| 600 | 3×10¹⁹ | +0.019 | +215 | +216 | +213 | +216 | +159 | 1.52×10¹⁸ |
| 600 | 10²⁰ | +0.116 | +131 | +130 | +126 | +130 | +77 | 4.67×10¹⁸ |
| 600 | 3×10²⁰ | +0.245 | +71 | +70 | +62 | +69 | +12 | 1.12×10¹⁹ |
| 600 | 10²¹ | +0.419 | +33 | +31 | +81 | +44 | −51 | 2.08×10¹⁹ |
| 900 | 10¹⁷ | −0.496 | +756 | +755 | +755 | +756 | +691 | 4.47×10¹⁵ |
| 900 | 3×10¹⁷ | −0.411 | +661 | +661 | +661 | +661 | +596 | 1.34×10¹⁶ |
| 900 | 10¹⁸ | −0.317 | +558 | +557 | +557 | +557 | +493 | 4.47×10¹⁶ |
| 900 | 3×10¹⁸ | −0.231 | +463 | +463 | +463 | +463 | +398 | 1.34×10¹⁷ |
| 900 | 10¹⁹ | −0.135 | +361 | +360 | +360 | +360 | +296 | 4.42×10¹⁷ |
| 900 | 3×10¹⁹ | −0.043 | +270 | +269 | +269 | +269 | +205 | 1.29×10¹⁸ |
| 900 | 10²⁰ | +0.074 | +178 | +176 | +178 | +177 | +111 | 3.97×10¹⁸ |
| 900 | 3×10²⁰ | +0.208 | +107 | +105 | +115 | +107 | +34 | 9.62×10¹⁸ |
| 900 | 10²¹ | +0.387 | +54 | +49 | +91 | +61 | −40 | 1.90×10¹⁹ |

With four different tenths of the k-points left out of the fit, the mean S at 300 K and 10¹⁹ holes per cm³ is +214.9, +216.0, +216.1 and +215.4.

With electrons, BoltzTraP2's sums give the following, with S in μV/K:

| T (K) | Net doping per cm³ | Fermi level into the band (eV) | S xx | S yy | S zz | Mean S | Mean S in the second model | σ/τ (S/(m s)) |
| --- | --- | --- | --- | --- | --- | --- | --- | --- |
| 300 | 10¹⁷ | −0.150 | −728 | −748 | −719 | −721 | −643 | 4.58×10¹⁵ |
| 300 | 3×10¹⁷ | −0.122 | −633 | −653 | −624 | −627 | −548 | 1.37×10¹⁶ |
| 300 | 10¹⁸ | −0.091 | −530 | −549 | −520 | −523 | −445 | 4.57×10¹⁶ |
| 300 | 3×10¹⁸ | −0.062 | −436 | −455 | −426 | −429 | −351 | 1.37×10¹⁷ |
| 300 | 10¹⁹ | −0.029 | −334 | −353 | −324 | −327 | −251 | 4.51×10¹⁷ |
| 300 | 3×10¹⁹ | +0.003 | −244 | −262 | −232 | −238 | −165 | 1.31×10¹⁸ |
| 300 | 10²⁰ | +0.045 | −152 | −168 | −140 | −148 | −81 | 3.95×10¹⁸ |
| 300 | 3×10²⁰ | +0.097 | −79 | −90 | −78 | −80 | −19 | 9.14×10¹⁸ |
| 300 | 10²¹ | +0.180 | −12 | −27 | −33 | −22 | +15 | 1.61×10¹⁹ |
| 600 | 10¹⁷ | −0.375 | −812 | −830 | −814 | −814 | −744 | 2.82×10¹⁵ |
| 600 | 3×10¹⁷ | −0.319 | −717 | −735 | −719 | −719 | −650 | 8.47×10¹⁵ |
| 600 | 10¹⁸ | −0.256 | −614 | −631 | −616 | −615 | −546 | 2.82×10¹⁶ |
| 600 | 3×10¹⁸ | −0.199 | −519 | −537 | −521 | −521 | −452 | 8.45×10¹⁶ |
| 600 | 10¹⁹ | −0.136 | −416 | −433 | −418 | −417 | −348 | 2.80×10¹⁷ |
| 600 | 3×10¹⁹ | −0.078 | −322 | −340 | −325 | −324 | −256 | 8.22×10¹⁷ |
| 600 | 10²⁰ | −0.010 | −221 | −238 | −226 | −224 | −157 | 2.56×10¹⁸ |
| 600 | 3×10²⁰ | +0.061 | −134 | −150 | −145 | −140 | −75 | 6.44×10¹⁸ |
| 600 | 10²¹ | +0.162 | −49 | −66 | −72 | −60 | −3 | 1.35×10¹⁹ |
| 900 | 10¹⁷ | −0.628 | −860 | −877 | −870 | −865 | −803 | 1.87×10¹⁵ |
| 900 | 3×10¹⁷ | −0.543 | −765 | −782 | −776 | −771 | −708 | 5.61×10¹⁵ |
| 900 | 10¹⁸ | −0.450 | −661 | −679 | −672 | −667 | −605 | 1.87×10¹⁶ |
| 900 | 3×10¹⁸ | −0.364 | −567 | −584 | −577 | −572 | −510 | 5.60×10¹⁶ |
| 900 | 10¹⁹ | −0.271 | −463 | −480 | −474 | −469 | −406 | 1.86×10¹⁷ |
| 900 | 3×10¹⁹ | −0.184 | −369 | −386 | −380 | −375 | −312 | 5.50×10¹⁷ |
| 900 | 10²⁰ | −0.087 | −267 | −284 | −279 | −273 | −211 | 1.75×10¹⁸ |
| 900 | 3×10²⁰ | +0.008 | −176 | −193 | −190 | −183 | −122 | 4.68×10¹⁸ |
| 900 | 10²¹ | +0.134 | −85 | −101 | −103 | −94 | −37 | 1.11×10¹⁹ |

With four different tenths of the k-points left out of the fit, the mean S at 300 K and 10¹⁹ electrons per cm³ is −325.7, −324.0, −326.7 and −327.1.

#### Limits

The error bar on a Seebeck coefficient from the bands alone is its largest change when a tenth of the k-points is left out of the fit. That covers the sampling alone, and not the functional or the model. Spin–orbit coupling is left out of F2-1, F2-19 and F2-64, though heavy elements make up much of a band edge in the run that relaxed the cell, so that side's mass is uncertain. No power factor of F2-1 is given. It would need the static permittivity and the elastic constants of this cell from DFT. The bands are taken as rigid, and as they are at 0 K. Whether the crystal can be doped so far, or survives these temperatures, isn't decided here.
